# Simulated properties of Na3Hg2HN6O19, polymorph F1 (part 2 of 3)

The nominal charges in Na3Hg2HN6O19 are Na +1, Hg +2, H +1, N +5 and O -2. A structure search gave the polymorphs and their orderings their names. “The learned potential” is the interatomic potential of that search. PET-MAD and PET-OMat are open learned potentials, and are named wherever they're used. Our DFT code, like VASP, is a plane-wave DFT code. These logs supplement a report on the compound, whose other calculations supply the inputs that aren't derived here.

## Optical properties of Na3Hg2HN6O19 in polymorph F1

Values are for ordering F1-1 (P21) alone. It stands for 98% of this polymorph's weight at 300 K, which includes any orderings that have no DFT of their own.

#### Set-up

The cell has 62 atoms, and these vectors in Å, which fix the axes x, y and z and all fractional coordinates: a₁ = (7.9218, 0.0000, -0.0111); a₂ = (0.0000, 8.0529, 0.0000); a₃ = (-0.2673, 0.0000, 11.7199). The ground state is that of r²SCAN+rVV10 in VASP, at 600 eV on a 2×2×2 mesh, with 412 valence electrons.

```
       N       E                     dE             d eps       ncg     rms          rms(c)
DAV:   1    -0.593521029236E+03   -0.59352E+03   -0.97143E+00  5264   0.214E+01    0.355E+00
DAV:   2    -0.593395078283E+03    0.12595E+00   -0.85462E-01  6264   0.534E+00    0.178E+00
DAV:   3    -0.593399564754E+03   -0.44865E-02   -0.15750E-01  6624   0.158E+00    0.970E-01
DAV:   4    -0.593398891452E+03    0.67330E-03   -0.34926E-02  6488   0.936E-01    0.455E-01
DAV:   5    -0.593395983251E+03    0.29082E-02   -0.56216E-03  5936   0.407E-01    0.112E-01
DAV:   6    -0.593395951250E+03    0.32001E-04   -0.20070E-03  6496   0.174E-01    0.443E-02
DAV:   7    -0.593395918760E+03    0.32490E-04   -0.11400E-04  4424   0.473E-02    0.290E-02
DAV:   8    -0.593395866344E+03    0.52416E-04   -0.21349E-05  3104   0.323E-02    0.682E-03
DAV:   9    -0.593395862163E+03    0.41810E-05   -0.13311E-05  2880   0.243E-02
   1 F= -.59339586E+03 E0= -.59339586E+03  d E =-.630485E-40
```

Its density was then held while many empty bands were found on other meshes. ε₂ is the sum of the squared dipoles of all the vertical transitions at each energy, integrated by tetrahedra, and ε₁ follows from it by the Kramers–Kronig relation. This treats electrons and holes as independent, so it has no excitons, no local fields and no transitions that need a phonon. These are the optical run's main settings.

```
ENCUT = 600
NBANDS = 420
ISMEAR = -5
SIGMA = 0.03
METAGGA = R2SCAN
LUSE_VDW = True
BPARAM = 11.95
CPARAM = 0.0093
ICHARG = 11
LOPTICS = True
OMEGAMAX = 120
NEDOS = 12001
CSHIFT = 1e-06
```

#### Convergence

On the 3×2×2 mesh VASP's real part begins with the static tensor:

```
  frequency dependent      REAL DIELECTRIC FUNCTION (independent particle, no local field effects) density-density
     E(ev)        X           Y           Z          XY          YZ          ZX
    0.000000    2.840522    3.022598    3.159348    0.000000    0.000000   -0.084604
```

On the 4×3×3 mesh VASP's real part begins with the static tensor:

```
  frequency dependent      REAL DIELECTRIC FUNCTION (independent particle, no local field effects) density-density
     E(ev)        X           Y           Z          XY          YZ          ZX
    0.000000    2.867056    3.055353    3.191396    0.000000    0.000000   -0.082162
```

| Mesh | Distinct points | Bands | Complete to (eV) | Least direct gap (eV) | ε₁(0) along x | Along y | Along z | Mean |
| --- | --- | --- | --- | --- | --- | --- | --- | --- |
| 3×2×2 | 8 | 432 | 26.21 | 3.007 | 2.841 | 3.023 | 3.159 | 3.007 |
| 4×3×3 | 14 | 432 | 26.2 | 3.007 | 2.867 | 3.055 | 3.191 | 3.038 |

A run is complete up to its top band's lowest level, measured from the valence top. VASP rounds the number of bands up to suit its processors, so two meshes can have unlike numbers. The finer mesh is the one used from here on. As a check, the static limit was also summed directly from the dipoles at the mesh's points, as ε = 1 + (8π e²/V) Σ w r²/ΔE, where r² is the squared dipole as a mean over x, y and z, with e² = 14.400 eV Å, V = 747.62 Å³ and w each point's weight with its spins. That gives 3.006, against 3.038 from VASP. Up to 24 eV, where both runs are complete, this sum is 2.912 on the coarser mesh and 2.912 on the finer. The table shows how this sum and the oscillator strengths build up with the transitions' energy.

| Up to (eV) | ε₁(0) so far | Electrons' worth of strength |
| --- | --- | --- |
| 4 | 1.036 | 0.26 |
| 5 | 1.174 | 1.84 |
| 6 | 1.770 | 11.84 |
| 7 | 1.969 | 16.18 |
| 8 | 2.007 | 17.34 |
| 9 | 2.050 | 19.03 |
| 10 | 2.120 | 22.51 |
| 11 | 2.183 | 26.27 |
| 12 | 2.249 | 30.98 |
| 14 | 2.377 | 42.85 |
| 16 | 2.534 | 61.86 |
| 18 | 2.694 | 86.93 |
| 20 | 2.800 | 107.39 |
| 22 | 2.865 | 122.81 |
| 24 | 2.912 | 136.33 |
| 26 | 2.945 | 147.40 |
| 28 | 2.966 | 155.80 |
| 30 | 2.978 | 161.42 |
| all | 3.006 | 182.71 |

A complete set of bands would give about the cell's 412 electrons, so 229 are missing, all in transitions above 26.2 eV. One electron's strength at the energy ΔE adds (4π e² ħ²/mV)/ΔE² = 1.84 eV²/ΔE² to the static permittivity. So the permittivity here is too low, by at most 229 × 1.84/26.2² = 0.62, and by less as far as those transitions lie higher.

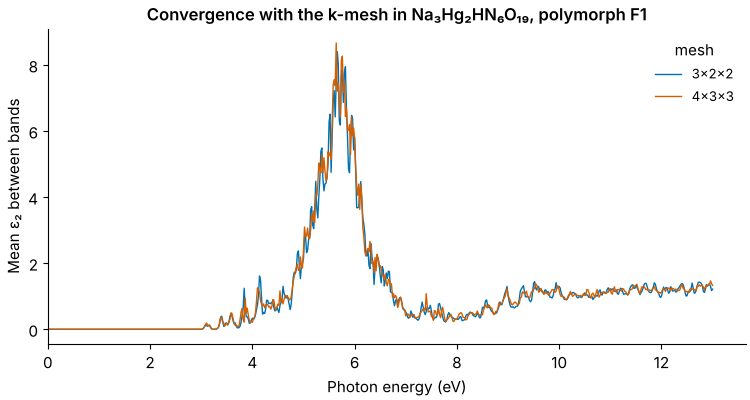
The mean ε₂ of transitions between bands on each k-mesh, as calculated, with no shift and no further smoothing.

#### The gap

The band edges were sought on the finer mesh and in a further run at the held density, at Γ and at the band edges' own points. These are VASP's levels in eV round the gap, where the edges and the least direct gap lie.

```
 k-point     3 :       0.5000    0.0000    0.0000
  band No.  band energies     occupation
    205       0.7485      2.00000
    206       0.7905      2.00000
    207       3.8099      0.00000
    208       3.8690      0.00000
 k-point     1 :       0.0000    0.0000    0.0000
  band No.  band energies     occupation
    205       0.7500      2.00000
    206       0.7644      2.00000
    207       3.7713      0.00000
    208       3.8822      0.00000
```

So r²SCAN+rVV10 has the valence top at (0.5, 0, 0) and the conduction bottom at Γ, and its gap is 3.7713 − 0.7905 = 2.981 eV. The least direct gap is 3.007 eV, at Γ.

A semilocal functional tends to make gaps too narrow, so the levels were calculated again in the hybrid HSE06. A gap needs fewer k-points than a spectrum does. It was run at 500 eV on a 2×2×2 mesh, with the band edges' own points added at no weight where the mesh lacks them. r²SCAN was run first with the same settings and no rVV10, to give the starting orbitals and a gap to compare with.

```
 k-point     2 :       0.5000    0.0000    0.0000
  band No.  band energies     occupation
    205       0.7593      2.00000
    206       0.8005      2.00000
    207       3.8385      0.00000
    208       3.8861      0.00000
 k-point     1 :       0.0000    0.0000    0.0000
  band No.  band energies     occupation
    205       0.7610      2.00000
    206       0.7747      2.00000
    207       3.8028      0.00000
    208       3.8991      0.00000
```

Its gap is 3.8028 − 0.8005 = 3.002 eV, and its least direct gap among these few points 3.028 eV. The hybrid then took these settings and cycles.

```
ENCUT = 500
NBANDS = 240
GGA = PE
LHFCALC = True
HFSCREEN = 0.20787
PRECFOCK = Fast
```

```
       N       E                     dE             d eps       ncg     rms          rms(c)
DAV:   1    -0.447818352027E+03   -0.44782E+03   -0.42553E+00  5856   0.916E+00    0.191E+00
DAV:   2    -0.447911607112E+03   -0.93255E-01   -0.55530E-01  6144   0.292E+00    0.196E+00
DAV:   3    -0.447906738292E+03    0.48688E-02   -0.45387E-02  6624   0.779E-01    0.146E+00
DAV:   4    -0.447904224888E+03    0.25134E-02   -0.80260E-03  5728   0.364E-01    0.110E+00
DAV:   5    -0.447902742482E+03    0.14824E-02   -0.91006E-04  3024   0.175E-01    0.814E-01
DAV:   6    -0.447901849749E+03    0.89273E-03   -0.74027E-04  3008   0.116E-01    0.604E-01
DAV:   7    -0.447901406483E+03    0.44327E-03   -0.50486E-04  2592   0.944E-02
   1 F= -.44790141E+03 E0= -.44790141E+03  d E =-.151167E-72
```

These are its levels at every point that was run.

```
 k-point     1 :       0.0000    0.0000    0.0000
  band No.  band energies     occupation
    205      -0.1822      2.00000
    206      -0.1650      2.00000
    207       4.2687      0.00000
    208       4.3781      0.00000
 k-point     2 :       0.5000    0.0000    0.0000
  band No.  band energies     occupation
    205      -0.1834      2.00000
    206      -0.1375      2.00000
    207       4.3079      0.00000
    208       4.3639      0.00000
 k-point     3 :       0.0000    0.5000    0.0000
  band No.  band energies     occupation
    205      -0.1683      2.00000
    206      -0.1683      2.00000
    207       4.3209      0.00000
    208       4.3209      0.00000
 k-point     4 :       0.5000    0.5000    0.0000
  band No.  band energies     occupation
    205      -0.1660      2.00000
    206      -0.1660      2.00000
    207       4.3309      0.00000
    208       4.3309      0.00000
 k-point     5 :       0.0000    0.0000    0.5000
  band No.  band energies     occupation
    205      -0.1899      2.00000
    206      -0.1554      2.00000
    207       4.3619      0.00000
    208       4.4031      0.00000
 k-point     6 :       0.5000    0.0000    0.5000
  band No.  band energies     occupation
    205      -0.1673      2.00000
    206      -0.1437      2.00000
    207       4.3540      0.00000
    208       4.4194      0.00000
 k-point     7 :       0.0000    0.5000    0.5000
  band No.  band energies     occupation
    205      -0.1689      2.00000
    206      -0.1689      2.00000
    207       4.3563      0.00000
    208       4.3563      0.00000
 k-point     8 :       0.5000    0.5000    0.5000
  band No.  band energies     occupation
    205      -0.1574      2.00000
    206      -0.1574      2.00000
    207       4.3625      0.00000
    208       4.3625      0.00000
 k-point     9 :       0.3333    0.0000    0.0000
  band No.  band energies     occupation
    205      -0.1858      2.00000
    206      -0.1449      2.00000
    207       4.2975      0.00000
    208       4.3678      0.00000
```

The valence top lies at (0.5, 0, 0) and the conduction bottom at Γ, so the gap is 4.2687 − (-0.1375) = 4.406 eV. Among these points the least direct gap is 4.434 eV, at Γ. At the same settings the hybrid thus changes the gap by +1.404 eV. Those settings, with no rVV10, a lower cutoff and fewer points, take the gap from r²SCAN+rVV10's 2.981 to 3.002 eV, which no error bar here covers. Against the gap of the spectrum's own bands, HSE06's lies 4.4062 − 2.9808 = 1.4254 eV higher. Moving all their empty levels up by that puts their least direct gap at 3.007 + 1.425 = 4.43 eV.

For an error bar both were run again on a 2×2×1 mesh. First r²SCAN, then HSE06:

```
 k-point     2 :       0.5000    0.0000    0.0000
  band No.  band energies     occupation
    205       0.7593      2.00000
    206       0.8007      2.00000
    207       3.8386      0.00000
    208       3.8864      0.00000
 k-point     1 :       0.0000    0.0000    0.0000
  band No.  band energies     occupation
    205       0.7610      2.00000
    206       0.7748      2.00000
    207       3.8029      0.00000
    208       3.8994      0.00000
```

```
 k-point     2 :       0.5000    0.0000    0.0000
  band No.  band energies     occupation
    205      -0.1837      2.00000
    206      -0.1376      2.00000
    207       4.3091      0.00000
    208       4.3651      0.00000
 k-point     1 :       0.0000    0.0000    0.0000
  band No.  band energies     occupation
    205      -0.1825      2.00000
    206      -0.1652      2.00000
    207       4.2699      0.00000
    208       4.3793      0.00000
```

Here the gaps are 3.8029 − 0.8007 = 3.002 eV and 4.2699 − (-0.1376) = 4.407 eV, so the hybrid's change is +1.405 eV. HSE06's gaps on the two meshes differ by |4.4062 − 4.4075| = 0.0013 eV.

Spin–orbit coupling was left out, since no p, d or f shell of arsenic or a heavier element makes up 5% of either band edge.

#### Which transitions are allowed

A transition's oscillator strength along an axis is f = ΔE |r|² / (ħ²/2m), with r the dipole between its two states, read from VASP's file WAVEDER. It is added up over degenerate levels, for one spin. ħ²/2m is 3.810 eV Å². Here and below, physical constants are CODATA's. V1 is the highest filled band and C1 the lowest empty one. Here a transition counts as allowed if f reaches 0.05 along some axis, as forbidden if it stays under 0.001, and as weak in between. These are the lowest at the points of the further run, among those from at most the 11 highest filled bands to at most the 7 lowest empty ones, with r²SCAN+rVV10's own energies.

At Γ:

| ΔE (eV) | From | To | r² along x, y, z (Å²) | f along x | f along y | f along z | Kind |
| --- | --- | --- | --- | --- | --- | --- | --- |
| 3.007 | V1 (O p 96%) | C1 (Hg s 41%, O p 34% and O s 12%) | 0.0000, 0.0004, 0.0000 | 0.0000 | 0.0003 | 0.0000 | forbidden |
| 3.021 | V2 (O p 97%) | C1 (Hg s 41%, O p 34% and O s 12%) | 0.0042, 0.0000, 0.0004 | 0.0034 | 0.0000 | 0.0003 | weak |
| 3.064 | V3 (O p 97%) | C1 (Hg s 41%, O p 34% and O s 12%) | 0.0000, 0.0000, 0.0000 | 0.0000 | 0.0000 | 0.0000 | forbidden |
| 3.068 | V4 (O p 96%) | C1 (Hg s 41%, O p 34% and O s 12%) | 0.0003, 0.0000, 0.0003 | 0.0002 | 0.0000 | 0.0002 | forbidden |
| 3.118 | V1 (O p 96%) | C2 (O p 41%, Hg s 30% and N p 19%) | 0.0006, 0.0000, 0.0177 | 0.0005 | 0.0000 | 0.0145 | weak |
| 3.132 | V2 (O p 97%) | C2 (O p 41%, Hg s 30% and N p 19%) | 0.0000, 0.0010, 0.0000 | 0.0000 | 0.0008 | 0.0000 | forbidden |
| 3.175 | V3 (O p 97%) | C2 (O p 41%, Hg s 30% and N p 19%) | 0.0048, 0.0000, 0.0010 | 0.0040 | 0.0000 | 0.0009 | weak |
| 3.179 | V4 (O p 96%) | C2 (O p 41%, Hg s 30% and N p 19%) | 0.0000, 0.0014, 0.0000 | 0.0000 | 0.0012 | 0.0000 | weak |
| 3.284 | V5 (O p 93%) | C1 (Hg s 41%, O p 34% and O s 12%) | 0.0000, 0.0010, 0.0000 | 0.0000 | 0.0009 | 0.0000 | forbidden |
| 3.288 | V6 (O p 87% and Hg d 10%) | C1 (Hg s 41%, O p 34% and O s 12%) | 0.0030, 0.0000, 0.0162 | 0.0026 | 0.0000 | 0.0139 | weak |
| 3.395 | V5 (O p 93%) | C2 (O p 41%, Hg s 30% and N p 19%) | 0.0140, 0.0000, 0.0191 | 0.0125 | 0.0000 | 0.0170 | weak |
| 3.399 | V6 (O p 87% and Hg d 10%) | C2 (O p 41%, Hg s 30% and N p 19%) | 0.0000, 0.0120, 0.0000 | 0.0000 | 0.0107 | 0.0000 | weak |

At (0.333, 0, 0):

| ΔE (eV) | From | To | r² along x, y, z (Å²) | f along x | f along y | f along z | Kind |
| --- | --- | --- | --- | --- | --- | --- | --- |
| 3.016 | V1 (O p 96%) | C1 (Hg s 38%, O p 35% and O s 10%) | 0.0079, 0.0001, 0.0002 | 0.0063 | 0.0000 | 0.0002 | weak |
| 3.053 | V2 (O p 97%) | C1 (Hg s 38%, O p 35% and O s 10%) | 0.0006, 0.0010, 0.0001 | 0.0005 | 0.0008 | 0.0001 | forbidden |
| 3.084 | V3 (O p 96%) | C1 (Hg s 38%, O p 35% and O s 10%) | 0.0000, 0.0000, 0.0002 | 0.0000 | 0.0000 | 0.0001 | forbidden |
| 3.089 | V1 (O p 96%) | C2 (O p 41%, Hg s 29% and N p 20%) | 0.0001, 0.0010, 0.0041 | 0.0001 | 0.0008 | 0.0033 | weak |
| 3.107 | V4 (O p 97%) | C1 (Hg s 38%, O p 35% and O s 10%) | 0.0005, 0.0002, 0.0000 | 0.0004 | 0.0001 | 0.0000 | forbidden |
| 3.126 | V2 (O p 97%) | C2 (O p 41%, Hg s 29% and N p 20%) | 0.0019, 0.0001, 0.0005 | 0.0016 | 0.0001 | 0.0004 | weak |
| 3.157 | V3 (O p 96%) | C2 (O p 41%, Hg s 29% and N p 20%) | 0.0013, 0.0000, 0.0089 | 0.0010 | 0.0000 | 0.0073 | weak |
| 3.180 | V4 (O p 97%) | C2 (O p 41%, Hg s 29% and N p 20%) | 0.0004, 0.0008, 0.0051 | 0.0004 | 0.0007 | 0.0043 | weak |
| 3.281 | V5 (O p 92%) | C1 (Hg s 38%, O p 35% and O s 10%) | 0.0003, 0.0003, 0.0003 | 0.0003 | 0.0003 | 0.0002 | forbidden |
| 3.351 | V6 (O p 90%) | C1 (Hg s 38%, O p 35% and O s 10%) | 0.0093, 0.0000, 0.0245 | 0.0082 | 0.0000 | 0.0215 | weak |
| 3.353 | V5 (O p 92%) | C2 (O p 41%, Hg s 29% and N p 20%) | 0.0255, 0.0001, 0.0133 | 0.0225 | 0.0001 | 0.0117 | weak |
| 3.424 | V6 (O p 90%) | C2 (O p 41%, Hg s 29% and N p 20%) | 0.0003, 0.0036, 0.0004 | 0.0003 | 0.0033 | 0.0003 | weak |

The lowest transition, at Γ, goes from O p 96% to Hg s 41%, O p 34% and O s 12%. It is forbidden. None of the transitions listed is allowed.

#### The spectrum

These are rows of VASP's imaginary part, every 0.1 eV and then every 0.5, on the 4×3×3 mesh, from just under the gap, before any shift.

```
  frequency dependent IMAGINARY DIELECTRIC FUNCTION (independent particle, no local field effects) density-density
     E(ev)      X         Y         Z        XY        YZ        ZX
    2.800000    0.000000    0.000000    0.000000    0.000000    0.000000    0.000000
    2.900000    0.000000    0.000000    0.000000    0.000000    0.000000    0.000000
    3.000000    0.000000    0.000000    0.000000    0.000000    0.000000    0.000000
    3.100000    0.232426    0.051680    0.217893    0.000000    0.000000   -0.067298
    3.200000    0.013456    0.011548    0.012658    0.000000    0.000000   -0.000797
    3.300000    0.014356    0.004212    0.008381    0.000000    0.000000   -0.008467
    3.400000    0.382589    0.242911    0.446964    0.000000    0.000000   -0.261023
    3.500000    0.267821    0.153167    0.145662    0.000000    0.000000    0.066731
    3.600000    0.281072    0.282109    0.703012    0.000000    0.000000    0.113337
    3.700000    0.100692    0.034051    0.209884    0.000000    0.000000   -0.032288
    3.800000    0.442763    0.278441    1.377553    0.000000    0.000000    0.341608
    3.900000    0.331183    0.314781    1.251552    0.000000    0.000000    0.193669
    4.000000    0.262644    0.199965    0.161777    0.000000    0.000000    0.034371
    4.100000    0.788318    0.698039    2.022544    0.000000    0.000000    0.989306
    4.200000    0.510029    0.334703    1.361967    0.000000    0.000000    0.569244
    4.300000    0.690406    0.905641    0.402436    0.000000    0.000000    0.069658
    4.400000    1.006409    0.965056    0.876554    0.000000    0.000000   -0.129962
    4.500000    0.461192    1.002846    0.512432    0.000000    0.000000   -0.064685
    4.600000    0.646982    0.658877    0.795549    0.000000    0.000000   -0.232443
    4.700000    1.109102    0.626241    1.144421    0.000000    0.000000   -0.409928
    4.800000    2.085824    1.131770    1.476558    0.000000    0.000000   -0.215210
    4.900000    1.550101    1.931478    1.664811    0.000000    0.000000   -0.094099
    5.000000    2.479070    2.434194    1.496414    0.000000    0.000000   -0.178894
    5.100000    2.459433    3.614198    2.569346    0.000000    0.000000   -0.095595
    5.200000    2.869929    4.442407    2.876055    0.000000    0.000000   -0.058728
    5.300000    4.239245    3.751715    5.401231    0.000000    0.000000   -0.574773
    5.400000    4.601053    6.036480    6.377458    0.000000    0.000000   -1.330690
    5.500000    3.681513    6.111137    7.178509    0.000000    0.000000   -0.148957
    5.600000    5.711831    7.685844   11.017024    0.000000    0.000000   -1.281984
    5.700000    5.660409    7.523720    7.179251    0.000000    0.000000   -1.607821
    5.800000    6.393388    9.048550    7.233372    0.000000    0.000000   -0.863884
    5.900000    6.033335    8.129554    6.841707    0.000000    0.000000   -1.374413
    6.000000    4.526264    5.553060    5.509852    0.000000    0.000000   -0.202021
    6.100000    2.229212    3.052247    4.838975    0.000000    0.000000    0.340730
    6.200000    1.752595    2.280105    2.754381    0.000000    0.000000   -0.309310
    6.300000    2.353206    2.191903    3.386435    0.000000    0.000000    0.431799
    6.400000    2.867904    2.071850    2.505504    0.000000    0.000000   -0.090376
    6.500000    1.389370    1.610255    2.547163    0.000000    0.000000   -0.431278
    6.600000    1.439785    2.091321    1.836589    0.000000    0.000000    0.207609
    6.700000    1.300154    1.307781    1.228469    0.000000    0.000000    0.432636
    6.800000    0.781373    1.503215    0.773912    0.000000    0.000000    0.014506
    6.900000    1.521086    0.804299    0.738516    0.000000    0.000000   -0.434640
    7.000000    0.271170    0.445540    0.431878    0.000000    0.000000   -0.081676
    7.100000    0.221664    0.605566    0.431493    0.000000    0.000000   -0.008117
    7.200000    0.320794    0.349160    0.362499    0.000000    0.000000    0.124470
    7.300000    0.296448    0.941534    0.249965    0.000000    0.000000    0.030352
    7.400000    0.870343    0.626370    2.477930    0.000000    0.000000   -0.084917
    7.500000    0.183036    0.635588    0.194925    0.000000    0.000000    0.008941
    7.600000    0.227851    0.410443    0.621292    0.000000    0.000000    0.064656
    7.700000    0.147072    0.403189    1.095120    0.000000    0.000000    0.081081
    7.800000    0.173910    0.330660    0.324230    0.000000    0.000000   -0.001034
    7.900000    0.353089    0.288556    0.520589    0.000000    0.000000   -0.081584
    8.000000    0.280525    0.328980    0.326399    0.000000    0.000000    0.020482
    8.100000    0.298342    0.416072    0.529806    0.000000    0.000000    0.007245
    8.200000    0.233188    0.250364    0.429478    0.000000    0.000000   -0.039727
    8.300000    0.491478    0.465095    0.631474    0.000000    0.000000   -0.046287
    8.400000    0.493054    0.603489    0.641183    0.000000    0.000000    0.167954
    8.500000    0.414586    0.336205    0.528452    0.000000    0.000000   -0.047803
    8.600000    0.646167    0.591310    0.662967    0.000000    0.000000   -0.041300
    8.700000    0.567329    0.508252    0.476725    0.000000    0.000000   -0.010652
    8.800000    0.606946    0.489701    0.891612    0.000000    0.000000    0.002381
    8.900000    0.897483    0.610043    0.989164    0.000000    0.000000   -0.137792
    9.000000    0.787679    0.959138    1.221862    0.000000    0.000000    0.030886
    9.100000    0.674002    0.722013    0.867722    0.000000    0.000000   -0.073188
    9.200000    0.785832    0.653698    0.799687    0.000000    0.000000   -0.125722
    9.300000    0.952742    1.151557    1.061954    0.000000    0.000000   -0.192771
    9.400000    0.801059    0.893425    1.171309    0.000000    0.000000   -0.222444
    9.500000    1.024860    1.055235    1.465598    0.000000    0.000000   -0.275109
    9.600000    1.100547    0.980622    1.207822    0.000000    0.000000   -0.324041
    9.700000    0.858323    1.043442    1.176747    0.000000    0.000000   -0.190100
    9.800000    0.893820    0.867000    1.218656    0.000000    0.000000   -0.170578
    9.900000    1.186802    1.114241    1.284653    0.000000    0.000000   -0.008075
   10.000000    1.222926    0.999870    1.331762    0.000000    0.000000   -0.064818
   10.100000    0.873071    0.958446    1.031770    0.000000    0.000000    0.003296
   10.200000    1.152126    1.033183    1.019170    0.000000    0.000000   -0.057375
   10.300000    1.152452    0.935586    1.069299    0.000000    0.000000    0.039434
   10.400000    0.937826    0.861245    1.095230    0.000000    0.000000   -0.049020
   10.500000    0.933512    0.960234    1.081963    0.000000    0.000000   -0.062545
   10.600000    0.980931    1.090151    1.013565    0.000000    0.000000   -0.221458
   10.700000    0.896098    0.963959    0.955478    0.000000    0.000000   -0.096841
   10.800000    0.988214    1.017064    1.100980    0.000000    0.000000   -0.152875
   10.900000    1.002769    1.089675    1.279158    0.000000    0.000000   -0.051264
   11.000000    1.214064    1.132894    1.321760    0.000000    0.000000   -0.085642
   11.100000    0.993989    1.253526    1.046348    0.000000    0.000000   -0.106061
   11.200000    1.046320    1.456106    1.037546    0.000000    0.000000   -0.075689
   11.300000    0.957411    1.287445    1.185369    0.000000    0.000000   -0.100228
   11.400000    1.008607    1.432718    1.125757    0.000000    0.000000   -0.031658
   11.500000    1.399568    1.440484    1.197765    0.000000    0.000000   -0.044969
   11.600000    1.315239    1.185002    1.182583    0.000000    0.000000   -0.028009
   11.700000    1.335888    0.999870    1.186225    0.000000    0.000000    0.011332
   11.800000    1.190889    1.146012    1.190327    0.000000    0.000000   -0.049193
   11.900000    1.167718    1.126072    1.244981    0.000000    0.000000    0.044781
   12.000000    1.062173    1.186747    1.166626    0.000000    0.000000   -0.060401
   12.100000    1.279851    1.219192    1.183054    0.000000    0.000000    0.055968
   12.200000    1.421614    1.186002    1.214835    0.000000    0.000000   -0.105019
   12.300000    1.257474    1.074517    1.167595    0.000000    0.000000   -0.120942
   12.400000    1.466510    1.427085    1.387484    0.000000    0.000000    0.024976
   12.500000    1.229399    1.046447    1.152052    0.000000    0.000000    0.038687
   12.600000    1.372270    1.349749    1.051210    0.000000    0.000000    0.070740
   12.700000    1.482970    1.432160    1.260287    0.000000    0.000000    0.229512
   12.800000    1.565960    1.247277    1.165938    0.000000    0.000000    0.085292
   12.900000    1.419423    1.242931    1.188143    0.000000    0.000000    0.066786
   13.000000    1.748321    1.212795    1.140081    0.000000    0.000000   -0.047984
   13.500000    1.263987    1.340443    1.217833    0.000000    0.000000   -0.060164
   14.000000    1.696208    1.580645    1.541603    0.000000    0.000000   -0.065087
   14.500000    1.799585    1.821248    1.583096    0.000000    0.000000   -0.219943
   15.000000    1.709308    2.215980    1.822798    0.000000    0.000000   -0.120349
   15.500000    1.822633    1.861856    1.591768    0.000000    0.000000   -0.196798
   16.000000    1.651195    1.661921    1.628515    0.000000    0.000000    0.004322
   16.500000    1.996295    2.073291    2.281776    0.000000    0.000000   -0.165666
   17.000000    2.041856    2.251112    2.717718    0.000000    0.000000   -0.125203
   17.500000    2.233731    2.190518    2.559992    0.000000    0.000000   -0.137204
   18.000000    2.060305    2.073625    2.459560    0.000000    0.000000   -0.364780
   18.500000    1.659898    1.801728    1.714914    0.000000    0.000000    0.036964
   19.000000    1.509412    1.544239    1.637737    0.000000    0.000000   -0.063363
   19.500000    1.316437    1.232959    1.358004    0.000000    0.000000    0.046354
   20.000000    1.205775    1.335512    1.215228    0.000000    0.000000   -0.010183
   20.500000    1.044717    1.192130    1.208173    0.000000    0.000000    0.009618
   21.000000    1.011025    1.071250    1.111370    0.000000    0.000000   -0.019452
   21.500000    0.905342    0.911030    0.920118    0.000000    0.000000   -0.033530
   22.000000    0.928155    0.968152    1.022056    0.000000    0.000000   -0.005724
   22.500000    0.913001    0.909172    0.946830    0.000000    0.000000   -0.112081
   23.000000    0.825932    0.885956    0.880394    0.000000    0.000000   -0.031782
   23.500000    0.811215    0.787535    0.783153    0.000000    0.000000   -0.008509
```

Every transition under 30 eV was moved up by the 1.425 eV that brings the gap to HSE06's, with its dipole kept, and ε₁ was found again. That takes the mean static permittivity from 3.04 to 2.74, with principal values from 2.58 to 2.88.

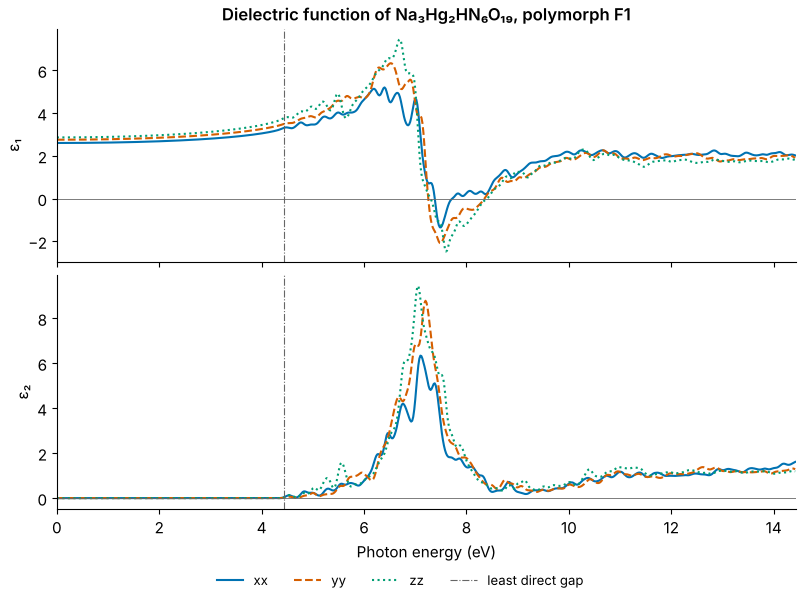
The real (top) and imaginary (bottom) diagonal parts of the dielectric tensor from independent transitions in r²SCAN+rVV10, moved up by 1.43 eV to HSE06's gap, smoothed by 0.05 eV.

The table gives the tensor that results, in the axes above, each value as a mean over 0.02 eV. The complex index is n + ik = √ε, the absorption coefficient is α = 4πk/λ, and the reflectance face on is |(√ε − 1)/(√ε + 1)|². In the table n, k and α are those of the mean of the tensor's diagonal, and R is the mean over its three principal polarisations.

| Energy (eV) | ε₁ xx | ε₁ yy | ε₁ zz | ε₁ xz | ε₂ xx | ε₂ yy | ε₂ zz | ε₂ xz | n | k | α (1/µm) | R (%) |
| --- | --- | --- | --- | --- | --- | --- | --- | --- | --- | --- | --- | --- |
| 0.0 | 2.60 | 2.75 | 2.86 | -0.07 | 0.00 | 0.00 | 0.00 | 0.00 | 1.655 | 0.000 | 0.00 | 6.1 |
| 0.5 | 2.61 | 2.76 | 2.87 | -0.07 | 0.00 | 0.00 | 0.00 | 0.00 | 1.656 | 0.000 | 0.00 | 6.1 |
| 1.0 | 2.62 | 2.77 | 2.88 | -0.07 | 0.00 | 0.00 | 0.00 | 0.00 | 1.661 | 0.000 | 0.00 | 6.2 |
| 1.5 | 2.64 | 2.80 | 2.92 | -0.07 | 0.00 | 0.00 | 0.00 | 0.00 | 1.670 | 0.000 | 0.00 | 6.3 |
| 2.0 | 2.68 | 2.84 | 2.96 | -0.07 | 0.00 | 0.00 | 0.00 | 0.00 | 1.682 | 0.000 | 0.00 | 6.5 |
| 2.5 | 2.73 | 2.90 | 3.03 | -0.08 | 0.00 | 0.00 | 0.00 | 0.00 | 1.699 | 0.000 | 0.00 | 6.7 |
| 3.0 | 2.80 | 2.98 | 3.12 | -0.08 | 0.00 | 0.00 | 0.00 | 0.00 | 1.723 | 0.000 | 0.00 | 7.0 |
| 3.5 | 2.90 | 3.09 | 3.25 | -0.08 | 0.00 | 0.00 | 0.00 | 0.00 | 1.755 | 0.000 | 0.00 | 7.5 |
| 3.6 | 2.93 | 3.12 | 3.28 | -0.08 | 0.00 | 0.00 | 0.00 | 0.00 | 1.763 | 0.000 | 0.00 | 7.6 |
| 3.7 | 2.95 | 3.15 | 3.32 | -0.08 | 0.00 | 0.00 | 0.00 | 0.00 | 1.772 | 0.000 | 0.00 | 7.7 |
| 3.8 | 2.98 | 3.18 | 3.35 | -0.08 | 0.00 | 0.00 | 0.00 | 0.00 | 1.781 | 0.000 | 0.00 | 7.9 |
| 3.9 | 3.01 | 3.22 | 3.39 | -0.08 | 0.00 | 0.00 | 0.00 | 0.00 | 1.791 | 0.000 | 0.00 | 8.0 |
| 4.0 | 3.05 | 3.25 | 3.44 | -0.09 | 0.00 | 0.00 | 0.00 | 0.00 | 1.802 | 0.000 | 0.00 | 8.2 |
| 4.1 | 3.09 | 3.30 | 3.49 | -0.09 | 0.00 | 0.00 | 0.00 | 0.00 | 1.814 | 0.000 | 0.00 | 8.4 |
| 4.2 | 3.13 | 3.34 | 3.55 | -0.09 | 0.00 | 0.00 | 0.00 | 0.00 | 1.828 | 0.000 | 0.00 | 8.6 |
| 4.3 | 3.19 | 3.39 | 3.62 | -0.09 | 0.00 | 0.00 | 0.00 | 0.00 | 1.844 | 0.000 | 0.00 | 8.8 |
| 4.4 | 3.27 | 3.46 | 3.71 | -0.10 | 0.00 | 0.00 | 0.00 | 0.00 | 1.865 | 0.000 | 0.00 | 9.1 |
| 4.5 | 3.37 | 3.55 | 3.89 | -0.13 | 0.13 | 0.06 | 0.12 | -0.01 | 1.899 | 0.026 | 1.20 | 9.6 |
| 4.6 | 3.25 | 3.51 | 3.73 | -0.06 | 0.09 | 0.05 | 0.14 | -0.05 | 1.870 | 0.026 | 1.19 | 9.2 |
| 4.7 | 3.45 | 3.64 | 3.95 | -0.12 | 0.00 | 0.00 | 0.00 | 0.00 | 1.919 | 0.000 | 0.01 | 9.9 |
| 4.8 | 3.62 | 3.81 | 4.16 | -0.11 | 0.46 | 0.08 | 0.41 | -0.36 | 1.967 | 0.081 | 3.95 | 10.7 |
| 4.9 | 3.42 | 3.82 | 4.16 | 0.13 | 0.15 | 0.13 | 0.10 | 0.04 | 1.950 | 0.033 | 1.62 | 10.4 |
| 5.0 | 3.51 | 3.89 | 4.48 | 0.08 | 0.31 | 0.43 | 0.59 | 0.18 | 1.993 | 0.111 | 5.65 | 11.1 |
| 5.1 | 3.54 | 3.85 | 4.17 | -0.05 | 0.11 | 0.03 | 0.23 | 0.00 | 1.964 | 0.031 | 1.60 | 10.6 |
| 5.2 | 3.94 | 4.11 | 4.79 | 0.13 | 0.19 | 0.25 | 0.94 | 0.11 | 2.072 | 0.111 | 5.84 | 12.3 |
| 5.3 | 3.60 | 4.24 | 4.21 | -0.14 | 0.48 | 0.20 | 1.17 | 0.29 | 2.010 | 0.153 | 8.23 | 11.6 |
| 5.4 | 3.82 | 4.40 | 4.30 | -0.01 | 0.27 | 0.16 | 0.25 | 0.06 | 2.044 | 0.056 | 3.07 | 11.8 |
| 5.5 | 4.20 | 4.68 | 5.57 | 0.48 | 0.50 | 0.53 | 1.18 | 0.38 | 2.201 | 0.167 | 9.31 | 14.2 |
| 5.6 | 3.84 | 4.49 | 3.76 | -0.57 | 0.56 | 0.32 | 1.47 | 0.61 | 2.017 | 0.194 | 11.02 | 12.2 |
| 5.7 | 4.10 | 4.75 | 3.96 | -0.62 | 0.73 | 1.16 | 0.39 | 0.17 | 2.074 | 0.183 | 10.56 | 12.5 |
| 5.8 | 4.15 | 4.75 | 4.59 | -0.65 | 0.58 | 0.88 | 0.52 | -0.07 | 2.126 | 0.155 | 9.13 | 13.1 |
| 5.9 | 4.28 | 4.90 | 4.71 | -0.38 | 0.43 | 0.95 | 0.53 | -0.02 | 2.157 | 0.147 | 8.80 | 13.6 |
| 6.0 | 4.55 | 4.49 | 5.10 | -0.54 | 0.88 | 1.01 | 0.78 | -0.20 | 2.180 | 0.204 | 12.39 | 14.1 |
| 6.1 | 4.86 | 4.72 | 5.34 | -0.44 | 1.13 | 0.90 | 0.92 | -0.31 | 2.240 | 0.219 | 13.54 | 15.0 |
| 6.2 | 5.39 | 5.82 | 5.81 | -0.34 | 1.60 | 0.81 | 1.02 | -0.16 | 2.393 | 0.239 | 15.03 | 17.3 |
| 6.3 | 4.51 | 6.17 | 5.99 | -0.27 | 1.98 | 2.22 | 1.61 | -0.32 | 2.392 | 0.405 | 25.85 | 18.0 |
| 6.4 | 5.75 | 5.98 | 6.09 | -0.25 | 1.84 | 2.01 | 1.77 | -0.25 | 2.466 | 0.380 | 24.63 | 18.9 |
| 6.5 | 4.12 | 6.46 | 6.40 | -0.05 | 3.01 | 2.83 | 3.15 | 0.24 | 2.456 | 0.611 | 40.23 | 20.3 |
| 6.6 | 4.83 | 6.19 | 6.54 | -0.30 | 3.03 | 3.90 | 3.04 | -0.05 | 2.508 | 0.663 | 44.32 | 21.3 |
| 6.7 | 5.30 | 4.82 | 8.11 | -0.87 | 3.76 | 4.90 | 4.22 | -0.06 | 2.600 | 0.825 | 56.04 | 24.0 |
| 6.8 | 3.65 | 5.86 | 5.25 | -0.45 | 3.80 | 4.06 | 6.84 | -0.36 | 2.436 | 1.005 | 69.30 | 23.9 |
| 6.9 | 3.43 | 6.12 | 6.00 | 0.45 | 3.49 | 4.69 | 7.27 | -0.57 | 2.499 | 1.031 | 72.08 | 24.5 |
| 7.0 | 5.42 | 4.35 | 6.53 | -1.31 | 4.05 | 8.08 | 9.07 | 1.16 | 2.678 | 1.319 | 93.55 | 29.9 |
| 7.1 | 2.72 | 3.99 | 0.41 | 0.33 | 7.71 | 5.69 | 8.78 | -0.85 | 2.252 | 1.642 | 118.17 | 32.4 |
| 7.2 | 1.29 | 0.61 | 0.53 | 0.20 | 6.23 | 8.63 | 7.54 | -0.66 | 2.039 | 1.830 | 133.56 | 34.9 |
| 7.3 | 1.00 | -1.15 | 0.07 | 0.11 | 4.03 | 7.47 | 6.58 | -0.90 | 1.732 | 1.739 | 128.70 | 32.9 |
| 7.4 | -0.41 | -1.17 | -1.17 | 1.25 | 6.07 | 5.45 | 6.57 | -0.37 | 1.610 | 1.873 | 140.46 | 37.8 |
| 7.5 | -1.68 | -2.18 | -0.45 | 0.45 | 3.25 | 4.29 | 5.37 | 0.56 | 1.245 | 1.728 | 131.35 | 39.6 |
| 7.6 | -0.71 | -1.58 | -3.45 | -0.10 | 1.82 | 3.19 | 3.60 | -0.22 | 0.876 | 1.638 | 126.14 | 41.5 |
| 7.7 | 0.18 | -1.02 | -1.44 | 0.18 | 1.82 | 2.20 | 3.10 | 0.12 | 0.930 | 1.275 | 99.52 | 29.8 |
| 7.8 | 0.45 | -1.14 | -1.17 | -0.06 | 1.34 | 2.38 | 1.69 | -0.03 | 0.802 | 1.124 | 88.85 | 28.7 |
| 7.9 | 0.00 | -0.54 | -1.25 | -0.08 | 1.95 | 1.63 | 2.33 | -0.29 | 0.856 | 1.152 | 92.25 | 28.2 |
| 8.0 | 0.23 | -0.42 | -1.12 | 0.31 | 1.38 | 1.85 | 1.43 | 0.02 | 0.768 | 1.012 | 82.03 | 27.0 |
| 8.1 | 0.38 | -0.53 | -0.83 | 0.24 | 1.62 | 1.70 | 1.21 | 0.24 | 0.780 | 0.967 | 79.35 | 26.9 |
| 8.2 | 0.16 | -0.28 | -0.57 | -0.13 | 1.10 | 0.97 | 0.88 | 0.07 | 0.624 | 0.789 | 65.56 | 24.6 |
| 8.3 | 0.67 | -0.12 | -0.14 | -0.20 | 1.12 | 0.85 | 0.67 | -0.20 | 0.714 | 0.613 | 51.60 | 18.5 |
| 8.4 | 0.11 | 0.19 | -0.08 | 0.17 | 0.55 | 0.59 | 0.61 | -0.13 | 0.577 | 0.507 | 43.16 | 15.9 |
| 8.5 | 0.72 | 0.32 | 0.35 | 0.13 | 0.20 | 0.60 | 0.33 | 0.00 | 0.730 | 0.260 | 22.37 | 5.8 |
| 8.6 | 0.94 | 0.67 | 0.46 | 0.10 | 0.35 | 0.27 | 0.45 | 0.15 | 0.857 | 0.210 | 18.30 | 2.3 |
| 8.7 | 1.22 | 1.20 | 0.74 | -0.08 | 0.34 | 0.69 | 0.33 | 0.09 | 1.048 | 0.217 | 19.10 | 1.5 |
| 8.8 | 1.39 | 0.62 | 1.50 | -0.08 | 0.78 | 0.63 | 0.37 | 0.02 | 1.114 | 0.267 | 23.78 | 2.9 |
| 8.9 | 0.85 | 0.88 | 0.97 | 0.00 | 0.52 | 0.88 | 0.23 | 0.00 | 0.986 | 0.277 | 24.94 | 2.2 |
| 9.0 | 1.21 | 1.05 | 1.19 | 0.01 | 0.29 | 0.33 | 1.03 | 0.08 | 1.099 | 0.250 | 22.81 | 1.9 |
| 9.1 | 1.29 | 0.81 | 1.47 | -0.02 | 0.20 | 0.49 | 0.44 | 0.00 | 1.104 | 0.171 | 15.73 | 1.4 |
| 9.2 | 1.58 | 1.11 | 0.80 | -0.15 | 0.14 | 0.32 | 0.29 | 0.02 | 1.084 | 0.116 | 10.81 | 1.0 |
| 9.3 | 1.69 | 1.16 | 1.25 | -0.06 | 0.45 | 0.39 | 0.49 | -0.16 | 1.185 | 0.188 | 17.72 | 1.5 |
| 9.4 | 1.69 | 1.45 | 1.49 | 0.01 | 0.35 | 0.27 | 0.29 | 0.00 | 1.249 | 0.121 | 11.50 | 1.5 |
| 9.5 | 1.71 | 1.55 | 1.50 | -0.06 | 0.44 | 0.46 | 0.59 | 0.07 | 1.273 | 0.196 | 18.86 | 2.2 |
| 9.6 | 1.83 | 1.55 | 1.62 | -0.11 | 0.23 | 0.29 | 0.38 | -0.02 | 1.296 | 0.115 | 11.20 | 1.9 |
| 9.7 | 2.00 | 1.68 | 1.66 | 0.00 | 0.42 | 0.42 | 0.66 | -0.06 | 1.348 | 0.185 | 18.18 | 2.9 |
| 9.8 | 2.02 | 1.77 | 1.78 | 0.03 | 0.48 | 0.39 | 0.54 | 0.04 | 1.374 | 0.171 | 17.01 | 3.0 |
| 9.9 | 2.13 | 1.85 | 1.86 | -0.10 | 0.42 | 0.35 | 0.55 | -0.05 | 1.404 | 0.157 | 15.79 | 3.3 |
| 10.0 | 2.17 | 1.83 | 1.85 | -0.09 | 0.65 | 0.70 | 0.74 | -0.07 | 1.417 | 0.246 | 24.92 | 4.0 |
| 10.1 | 1.99 | 1.80 | 1.77 | -0.11 | 0.73 | 0.58 | 0.62 | -0.05 | 1.381 | 0.232 | 23.79 | 3.5 |
| 10.2 | 2.27 | 1.96 | 2.27 | -0.09 | 0.59 | 0.48 | 0.55 | -0.06 | 1.483 | 0.181 | 18.71 | 4.3 |
| 10.3 | 2.23 | 2.14 | 2.30 | -0.03 | 0.77 | 0.66 | 0.91 | -0.18 | 1.514 | 0.258 | 26.96 | 5.2 |
| 10.4 | 2.01 | 2.11 | 2.00 | -0.18 | 1.00 | 0.92 | 1.66 | 0.26 | 1.484 | 0.403 | 42.44 | 6.5 |
| 10.5 | 2.06 | 1.94 | 1.80 | -0.20 | 0.70 | 0.68 | 0.86 | -0.06 | 1.415 | 0.264 | 28.14 | 4.1 |
| 10.6 | 2.21 | 2.14 | 1.86 | -0.23 | 0.80 | 0.61 | 0.89 | -0.14 | 1.462 | 0.262 | 28.11 | 4.6 |
| 10.7 | 2.28 | 2.35 | 2.11 | -0.17 | 1.09 | 1.04 | 1.13 | -0.22 | 1.540 | 0.354 | 38.35 | 6.3 |
| 10.8 | 2.02 | 1.96 | 1.97 | -0.12 | 0.91 | 1.02 | 1.21 | -0.22 | 1.454 | 0.361 | 39.47 | 5.5 |
| 10.9 | 2.23 | 2.06 | 2.19 | -0.18 | 0.98 | 1.20 | 1.22 | -0.20 | 1.516 | 0.373 | 41.24 | 6.3 |
| 11.0 | 2.07 | 1.72 | 1.77 | -0.03 | 1.31 | 1.19 | 1.34 | -0.27 | 1.433 | 0.447 | 49.83 | 6.3 |
| 11.1 | 1.83 | 1.90 | 1.72 | 0.15 | 1.00 | 1.11 | 1.33 | -0.24 | 1.407 | 0.407 | 45.76 | 5.7 |
| 11.2 | 2.05 | 1.78 | 1.77 | 0.13 | 0.94 | 0.99 | 1.27 | -0.18 | 1.418 | 0.376 | 42.72 | 5.4 |
| 11.3 | 2.17 | 1.92 | 1.61 | 0.13 | 1.07 | 1.15 | 1.39 | -0.12 | 1.440 | 0.418 | 47.84 | 6.2 |
| 11.4 | 1.99 | 1.76 | 1.55 | 0.05 | 1.23 | 1.16 | 1.53 | 0.02 | 1.408 | 0.464 | 53.60 | 6.5 |
| 11.5 | 1.91 | 1.84 | 1.51 | 0.09 | 0.91 | 0.96 | 1.09 | -0.02 | 1.372 | 0.359 | 41.86 | 4.8 |
| 11.6 | 2.19 | 1.95 | 1.73 | -0.01 | 0.97 | 0.96 | 0.94 | -0.02 | 1.439 | 0.333 | 39.12 | 5.0 |
| 11.7 | 2.03 | 1.89 | 1.74 | 0.07 | 1.08 | 0.94 | 1.03 | -0.02 | 1.419 | 0.358 | 42.43 | 5.1 |
| 11.8 | 1.84 | 2.00 | 1.77 | 0.00 | 1.10 | 0.87 | 1.08 | -0.03 | 1.415 | 0.360 | 43.06 | 5.1 |
| 11.9 | 1.96 | 2.03 | 1.84 | -0.03 | 0.98 | 1.06 | 1.16 | -0.04 | 1.442 | 0.368 | 44.43 | 5.5 |
| 12.0 | 1.94 | 1.94 | 1.56 | -0.20 | 1.02 | 1.21 | 1.19 | -0.06 | 1.406 | 0.405 | 49.30 | 5.6 |
| 12.1 | 1.98 | 1.97 | 1.72 | -0.02 | 1.01 | 1.01 | 1.12 | -0.14 | 1.423 | 0.368 | 45.13 | 5.3 |
| 12.2 | 2.02 | 1.92 | 1.74 | 0.05 | 0.90 | 1.02 | 1.08 | -0.13 | 1.421 | 0.352 | 43.50 | 5.1 |
| 12.3 | 2.01 | 2.03 | 1.82 | 0.02 | 1.01 | 1.03 | 1.29 | -0.11 | 1.449 | 0.382 | 47.64 | 5.7 |
| 12.4 | 2.19 | 2.05 | 1.75 | 0.04 | 1.10 | 1.11 | 1.34 | -0.02 | 1.470 | 0.402 | 50.56 | 6.2 |
| 12.5 | 2.06 | 2.15 | 1.66 | -0.03 | 1.21 | 1.32 | 1.26 | -0.11 | 1.464 | 0.432 | 54.70 | 6.5 |
| 12.6 | 2.06 | 2.00 | 1.67 | 0.02 | 1.03 | 1.46 | 1.09 | -0.13 | 1.443 | 0.413 | 52.74 | 6.0 |
| 12.7 | 2.01 | 1.82 | 1.71 | 0.03 | 1.01 | 1.29 | 1.20 | -0.11 | 1.420 | 0.411 | 52.94 | 5.8 |
| 12.8 | 2.23 | 2.02 | 1.85 | 0.10 | 1.08 | 1.31 | 1.09 | -0.11 | 1.478 | 0.391 | 50.78 | 6.1 |
| 12.9 | 2.20 | 1.81 | 1.81 | 0.10 | 1.32 | 1.39 | 1.21 | -0.04 | 1.463 | 0.447 | 58.43 | 6.7 |
| 13.0 | 2.10 | 1.79 | 1.75 | 0.05 | 1.12 | 1.06 | 1.10 | 0.01 | 1.424 | 0.384 | 50.62 | 5.5 |
| 13.1 | 2.08 | 1.67 | 1.71 | 0.09 | 1.37 | 1.17 | 1.22 | -0.05 | 1.420 | 0.442 | 58.72 | 6.2 |
| 13.2 | 2.00 | 1.81 | 1.77 | 0.01 | 1.26 | 1.17 | 1.12 | -0.01 | 1.426 | 0.415 | 55.59 | 5.8 |
| 13.3 | 1.92 | 1.73 | 1.71 | 0.03 | 1.20 | 1.24 | 1.23 | 0.06 | 1.407 | 0.435 | 58.67 | 5.9 |
| 13.4 | 2.06 | 1.84 | 1.76 | -0.02 | 1.07 | 1.11 | 1.12 | -0.02 | 1.427 | 0.386 | 52.45 | 5.5 |
| 13.5 | 2.11 | 1.83 | 1.80 | 0.03 | 1.30 | 1.07 | 1.10 | 0.02 | 1.441 | 0.402 | 54.99 | 5.8 |
| 13.6 | 2.03 | 1.88 | 1.73 | -0.06 | 1.29 | 1.12 | 1.15 | -0.05 | 1.433 | 0.414 | 57.11 | 5.9 |
| 13.7 | 2.04 | 1.86 | 1.74 | -0.02 | 1.31 | 1.15 | 1.17 | -0.10 | 1.434 | 0.422 | 58.57 | 6.0 |
| 13.8 | 2.16 | 1.95 | 1.82 | 0.12 | 1.37 | 1.21 | 1.22 | -0.02 | 1.469 | 0.430 | 60.21 | 6.5 |
| 13.9 | 2.04 | 1.82 | 1.70 | 0.07 | 1.19 | 1.06 | 1.19 | 0.04 | 1.419 | 0.405 | 57.01 | 5.7 |
| 14.0 | 2.08 | 2.05 | 1.74 | 0.01 | 1.37 | 1.13 | 1.09 | 0.08 | 1.458 | 0.410 | 58.20 | 6.1 |
| 14.1 | 2.19 | 2.04 | 1.87 | 0.03 | 1.31 | 1.10 | 1.10 | 0.08 | 1.479 | 0.395 | 56.50 | 6.1 |
| 14.2 | 2.04 | 2.00 | 1.84 | -0.10 | 1.59 | 1.21 | 1.16 | 0.11 | 1.470 | 0.449 | 64.68 | 6.7 |
| 14.3 | 2.06 | 2.07 | 1.91 | -0.11 | 1.48 | 1.30 | 1.18 | 0.12 | 1.486 | 0.443 | 64.24 | 6.8 |
| 14.4 | 2.04 | 1.86 | 1.78 | -0.18 | 1.62 | 1.36 | 1.23 | -0.06 | 1.458 | 0.482 | 70.32 | 7.0 |
| 14.5 | 1.89 | 1.95 | 1.86 | -0.14 | 1.57 | 1.20 | 1.09 | -0.01 | 1.448 | 0.444 | 65.19 | 6.4 |
| 15.0 | 2.16 | 1.88 | 2.02 | -0.07 | 1.47 | 1.55 | 1.35 | -0.22 | 1.502 | 0.484 | 73.61 | 7.5 |
| 15.5 | 2.90 | 2.47 | 2.68 | 0.47 | 2.30 | 1.93 | 1.94 | 0.04 | 1.741 | 0.590 | 92.72 | 11.5 |
| 16.0 | 1.26 | 1.57 | 1.72 | -0.05 | 1.69 | 1.63 | 1.69 | -0.25 | 1.374 | 0.609 | 98.73 | 8.5 |
| 16.5 | 1.31 | 1.60 | 1.35 | -0.03 | 1.70 | 2.00 | 1.66 | -0.04 | 1.360 | 0.658 | 110.00 | 9.4 |
| 17.0 | 1.33 | 1.50 | 1.58 | 0.00 | 1.84 | 1.91 | 1.70 | -0.20 | 1.380 | 0.658 | 113.39 | 9.5 |
| 17.5 | 1.34 | 1.39 | 1.86 | -0.10 | 1.94 | 1.79 | 1.83 | -0.08 | 1.402 | 0.661 | 117.32 | 9.8 |
| 18.0 | 1.36 | 1.27 | 1.63 | 0.00 | 1.91 | 2.16 | 2.27 | -0.05 | 1.409 | 0.750 | 136.90 | 11.5 |
| 18.5 | 1.01 | 0.93 | 1.06 | -0.06 | 1.84 | 2.16 | 2.26 | -0.04 | 1.288 | 0.810 | 151.90 | 12.5 |
| 19.0 | 0.91 | 0.91 | 0.66 | -0.01 | 2.35 | 2.29 | 2.59 | -0.15 | 1.299 | 0.927 | 178.56 | 15.4 |
| 19.5 | 0.38 | 0.26 | -0.05 | 0.39 | 2.01 | 2.20 | 2.15 | -0.15 | 1.078 | 0.985 | 194.62 | 18.7 |
| 20.0 | 0.19 | 0.14 | 0.06 | 0.10 | 1.76 | 1.64 | 1.79 | -0.01 | 0.965 | 0.896 | 181.58 | 17.3 |
| 20.5 | 0.11 | 0.02 | 0.02 | 0.04 | 1.39 | 1.44 | 1.65 | 0.02 | 0.879 | 0.851 | 176.81 | 17.4 |
| 21.0 | 0.21 | 0.19 | 0.08 | 0.11 | 1.28 | 1.28 | 1.24 | -0.01 | 0.848 | 0.748 | 159.17 | 14.8 |
| 21.5 | 0.15 | 0.26 | 0.22 | 0.00 | 1.17 | 1.17 | 1.22 | -0.01 | 0.842 | 0.706 | 153.85 | 13.5 |
| 22.0 | 0.27 | 0.25 | 0.17 | 0.00 | 1.09 | 1.08 | 1.13 | -0.01 | 0.823 | 0.668 | 148.87 | 12.7 |
| 22.5 | 0.30 | 0.23 | 0.16 | 0.01 | 1.10 | 1.17 | 1.09 | -0.01 | 0.829 | 0.674 | 153.79 | 12.8 |
| 23.0 | 0.23 | 0.23 | 0.23 | -0.01 | 0.99 | 1.03 | 0.91 | -0.05 | 0.785 | 0.622 | 145.10 | 12.2 |
| 23.5 | 0.30 | 0.23 | 0.18 | 0.03 | 0.93 | 0.95 | 0.97 | -0.03 | 0.779 | 0.609 | 145.15 | 11.9 |
| 24.0 | 0.26 | 0.23 | 0.15 | 0.04 | 0.88 | 0.89 | 0.97 | -0.09 | 0.759 | 0.601 | 146.25 | 12.1 |
| 24.5 | 0.33 | 0.21 | 0.19 | 0.07 | 0.90 | 0.88 | 0.84 | -0.03 | 0.758 | 0.575 | 142.84 | 11.5 |
| 25.0 | 0.26 | 0.20 | 0.16 | 0.02 | 0.76 | 0.85 | 0.74 | -0.01 | 0.714 | 0.549 | 139.22 | 11.9 |

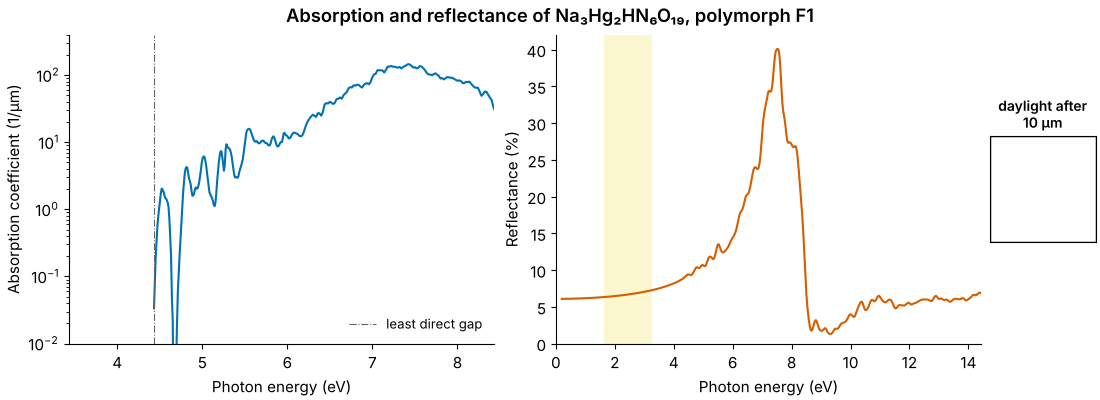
The absorption coefficient of the mean permittivity (left), and the reflectance face on as a mean over polarisations, smoothed by 0.05 eV (middle), moved up by 1.43 eV to HSE06's gap. Yellow marks the visible range. The square is the colour of daylight after 10 µm of the crystal, with no loss to reflection.

Daylight that has passed 10 µm of the crystal has the CIELAB coordinates L* 100, a* 0, b* 0, which is colourless. With no shift it has L* 100, a* -1, b* 1, which is colourless. Daylight and the eye are the CIE's standards, D65 and the observer of 1931. Excitons, which are left out, absorb below the gap, and so could colour it.

These are the most prominent peaks of the mean ε₂ between bands below 14 eV, after smoothing by 0.1 eV. The shares are those of the transitions within 0.25 eV of each, by the shells on which they start and end.

| Energy (eV) | ε₂ | Largest shares |
| --- | --- | --- |
| 7.14 | 7.13 | O p → O p 44% and O p → N p 33% |
| 8.82 | 0.57 | O p → O p 37%, O p → N p 19% and O p → Hg s 13% |

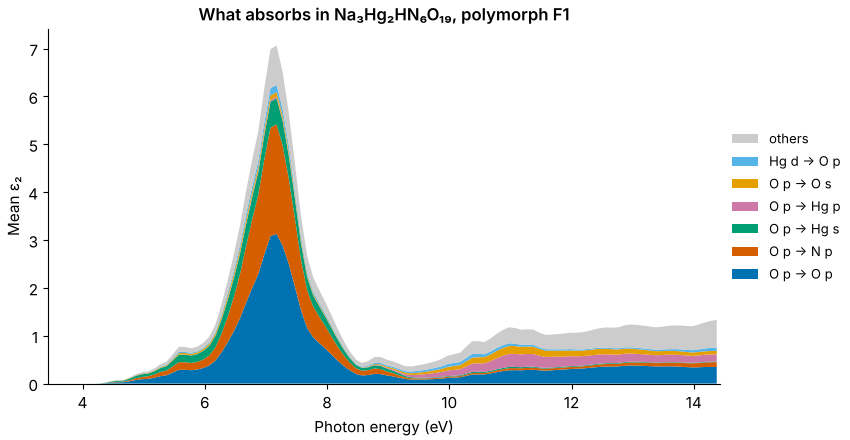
The mean ε₂, moved up by 1.43 eV to HSE06's gap, smoothed by 0.1 eV and split by the shells on which its transitions start and end. The shares are those at the coarser mesh's points, by the states' weights in the atoms' spheres.

#### Energy loss and films

A fast electron loses energy in proportion to −Im(1/ε), which peaks at a plasmon, where ε₁ passes through zero. A peak at which ε₁ stays far from zero comes from transitions between bands, and the main plasmon can lie above the range shown. Local fields, which are left out, move such peaks, and transitions above 30 eV count here only by their static part.

A free-standing film of thickness d passes the share |(1 − r²) e^(iδ) / (1 − r² e^(2iδ))|² of the light, with r = (√ε − 1)/(√ε + 1) and δ = 2π √ε d/λ. The table gives it in %, for the mean permittivity.

| Wavelength (nm) | 50 nm | 200 nm | 1000 nm |
| --- | --- | --- | --- |
| 193 | 13.5 | 0.1 | 0.0 |
| 248 | 64.5 | 26.1 | 0.3 |
| 355 | 74.0 | 99.8 | 95.9 |
| 405 | 76.2 | 82.6 | 75.4 |
| 486 | 80.2 | 78.1 | 100.0 |
| 589 | 84.6 | 94.6 | 85.1 |
| 656 | 86.8 | 99.8 | 96.3 |
| 1064 | 94.1 | 80.6 | 95.9 |
| 1550 | 97.1 | 79.1 | 95.2 |
| 2500 | 98.8 | 86.8 | 83.2 |

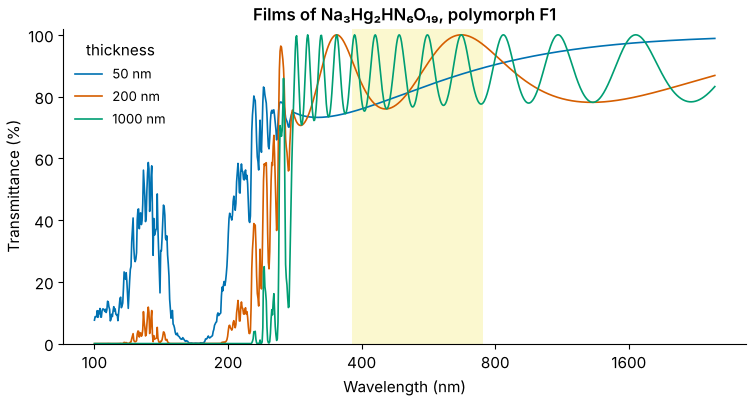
The transmittance of free-standing films of fine grains, with their interference fringes, moved up by 1.43 eV to HSE06's gap. Yellow marks the visible range.

#### Refractive index

Under the gap the principal indices are the roots of the tensor's eigenvalues, and the birefringence is the greatest less the least. The lattice's part, which lowers the index in the infrared, is left out.

| Wavelength (nm) | Least | Middle | Greatest | Mean | Birefringence |
| --- | --- | --- | --- | --- | --- |
| 355 | 1.697 | 1.758 | 1.807 | 1.754 | 0.109 |
| 405 | 1.672 | 1.730 | 1.775 | 1.726 | 0.104 |
| 486 | 1.649 | 1.706 | 1.748 | 1.701 | 0.099 |
| 589 | 1.634 | 1.690 | 1.730 | 1.685 | 0.095 |
| 656 | 1.629 | 1.683 | 1.723 | 1.678 | 0.094 |
| 1064 | 1.615 | 1.668 | 1.706 | 1.663 | 0.091 |
| 1550 | 1.611 | 1.663 | 1.701 | 1.658 | 0.090 |
| 2500 | 1.609 | 1.661 | 1.698 | 1.656 | 0.090 |
| 5000 | 1.607 | 1.660 | 1.697 | 1.655 | 0.089 |

The Abbe number is (n₅₈₉ − 1)/(n₄₈₆ − n₆₅₆) = 0.6847/0.02248 = 30. Infrared phonons and excitons, which are missing, would both lower it.

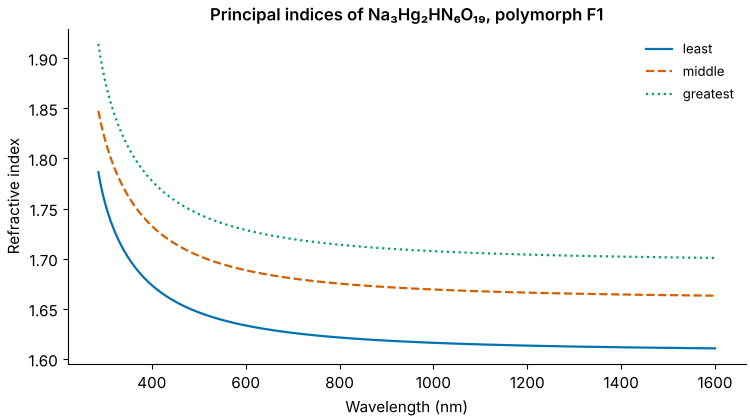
The three principal refractive indices where the crystal doesn't absorb by direct transitions, moved up by 1.43 eV to HSE06's gap. The lattice's part is left out.

Up to 3.32 eV the mean permittivity fits Sellmeier's form n² = 1.7423 + 0.9958 λ²/(λ² − 0.03208), with λ in µm, and misses by 9.9e-05 as a root mean square. From it come the group index, n − λ dn/dλ, and the dispersion of the group velocity, λ³/(2πc²) d²n/dλ². The lattice's part, which turns the dispersion negative in the infrared, is left out.

| Wavelength (nm) | Index | Group index | Dispersion (fs²/mm) |
| --- | --- | --- | --- |
| 405 | 1.726 | 1.901 | 484 |
| 486 | 1.701 | 1.808 | 327 |
| 589 | 1.685 | 1.751 | 233 |
| 656 | 1.679 | 1.730 | 197 |
| 1064 | 1.663 | 1.681 | 105 |
| 1550 | 1.659 | 1.667 | 69 |
| 2500 | 1.656 | 1.659 | 42 |

#### Excitons

The gap is indirect, so this is the exciton between the two band edges, and not the one that light makes directly. The band structure's run gave the edges' curvatures along x, y and z, as inverse masses in units of the free electron's: 0.058, 0.042, 0.037 for holes and 0.147, 0.126, 0.745 for electrons. Their means are 0.046 and 0.339, so the reduced mass is μ = 1/(0.046 + 0.339) = 2.597. With the electronic permittivity ε = 2.74, the hydrogen model binds an exciton by 13.606 eV × μ/ε² = 4714 meV, at a radius of 0.529 Å × ε/μ = 0.6 Å. That radius is under 8 Å, the least at which the model is trusted here, so the number only says that the exciton is tightly bound.

#### Error bars

Each value was found again from the coarser mesh's spectrum, and with the gap raised by its own error bar. Its error bar is the root of the sum of the two changes' squares. That covers the sampling of the Brillouin zone alone. The last column has each value with r²SCAN+rVV10's own gap, and so shows how much it hangs on the functional. Neither covers excitons, local fields or the lattice's motion.

|  | Finer mesh | Coarser mesh | Gap raised by its error bar | ± | With no shift |
| --- | --- | --- | --- | --- | --- |
| Mean electronic permittivity after the shift | 2.738 | 2.714 | 2.738 | 0.024 | 3.038 |
| Least principal permittivity | 2.583 | 2.560 | 2.583 | 0.022 | 2.847 |
| Greatest principal permittivity | 2.878 | 2.854 | 2.878 | 0.025 | 3.211 |
| Mean index at 589 nm | 1.6847 | 1.6768 | 1.6846 | 0.0079 | 1.8027 |
| Birefringence at 589 nm without local fields | 0.0954 | 0.0951 | 0.0954 | 0.0003 | 0.1166 |
| Abbe number | 30.5 | 30.6 | 30.5 | 0.2 | 15.9 |
| Energy at which absorption first reaches 1 per µm (eV) | 4.491 | 4.489 | 4.493 | 0.002 | 3.083 |
| Absorption 0.5 eV above the least direct gap (1/µm) | 2.04 | 2.06 | 2.04 | 0.02 | 1.50 |
| Absorption 1 eV above the least direct gap (1/µm) | 3.47 | 4.13 | 3.48 | 0.66 | 2.39 |
| Reflectance at 589 nm (%) | 6.51 | 6.40 | 6.51 | 0.11 | 8.21 |

The error bar of HSE06's gaps is the 0.0013 eV between its two meshes, and covers the mesh alone.

#### Limits

The shift rests on HSE06. Another hybrid can give another gap, which the error bars don't cover.

The exciton's radius is too small for the hydrogen model, so its binding is only a rough size.

Local fields differ between the axes, so they can change the birefringence by far more than its error bar here. A self-consistent response to a field includes them, and this spectrum doesn't.



Further known sources of error: the limited number of empty bands.

## The gap against temperature of Na3Hg2HN6O19 in polymorph F1

Structure: F1-1 (P21), 62 atoms, which stands for 98% of the polymorph's weight at 300 K; these results are for that ordering alone

Atoms move even at 0 K, and that moves the band edges. The shift is found here by freezing the motion. In a supercell every phonon is given its root mean square amplitude at a temperature, with a random sign, and DFT gives the levels of that one arrangement. Each pattern of signs is calculated forward and reversed, which cancels every term that is odd in the displacements, and several patterns show how much is left of the cross terms between modes. The same signs serve at every temperature. Freezing the atoms is sound between levels that lie far more than a phonon's energy apart, and is rough for closer ones.

The levels are from VASP with r²SCAN+rVV10 at a cutoff of 500 eV. The density is summed at the one wave vector (¼, ¼, ¼) of the supercell, which can split degenerate levels a little, and the wave vectors of the band edges are added with no weight. The weighted point alone sets the Fermi level, so the occupations that VASP prints at the others mean nothing, and the edges are found by counting bands. Only differences from the same supercell at rest are used. A single edge's shift is measured from the cell's mean electrostatic potential, and only the gap's is free of that reference.

### The supercells and their phonons

A displaced supercell samples only the phonons whose waves fit it, so it should be wide in every direction. Among the multiples of the cell of its size, the roundest was taken, and a smaller one to show how much the size matters.

| Supercell | Atoms | Rows, in the cell's vectors | Lengths (Å) | Volume (Å³) |
| --- | --- | --- | --- | --- |
| Main | 124 | −1 −1 0; −1 1 0; 0 0 −1 | 11.30, 11.30, 11.72 | 1495 |
| Small | 62 | 1 0 0; 0 1 0; 0 0 1 | 7.92, 8.05, 11.72 | 748 |

The phonons come from PET-MAD, a potential learned from r²SCAN, which is the one meant here unless another is named, by displacements of 0.02 Å at DFT's lattice. Its atoms were first relaxed, and moved by at most 0.070 Å. The modes are then laid on DFT's own positions. All of that took 176 s of wall time on 16 virtual x86-64 CPUs (AMD EPYC), loading included. The main supercell has 369 modes besides the translations, all real. Their frequencies in THz are:

```
0.91 0.93 0.95 0.95 1.05 1.06 1.08 1.12 1.14 1.16 1.23 1.24 1.32 1.36 1.39 1.43
1.43 1.52 1.55 1.58 1.58 1.73 1.77 1.81 1.81 1.88 1.88 1.92 2.02 2.02 2.04 2.05
2.07 2.12 2.18 2.21 2.22 2.27 2.28 2.29 2.36 2.38 2.38 2.43 2.55 2.59 2.60 2.61
2.62 2.70 2.74 2.76 2.78 2.81 2.85 2.86 2.88 2.96 2.97 2.99 3.02 3.03 3.07 3.10
3.11 3.14 3.16 3.19 3.20 3.23 3.30 3.33 3.33 3.42 3.46 3.50 3.50 3.53 3.54 3.56
3.57 3.57 3.63 3.63 3.66 3.68 3.71 3.73 3.75 3.78 3.78 3.79 3.82 3.85 3.94 3.95
3.96 4.00 4.04 4.04 4.07 4.11 4.11 4.15 4.17 4.22 4.23 4.25 4.26 4.27 4.33 4.40
4.41 4.42 4.44 4.45 4.49 4.51 4.54 4.56 4.58 4.63 4.65 4.71 4.73 4.76 4.79 4.82
4.85 4.87 4.88 4.89 4.93 4.93 4.95 4.97 5.01 5.04 5.16 5.17 5.19 5.19 5.33 5.33
5.34 5.36 5.39 5.46 5.47 5.52 5.53 5.60 5.62 5.66 5.66 5.67 5.69 5.77 5.78 5.80
5.89 6.00 6.02 6.02 6.05 6.08 6.10 6.12 6.22 6.32 6.32 6.46 6.48 6.49 6.51 6.67
6.68 6.72 6.72 6.75 6.86 6.95 6.99 7.00 7.19 7.35 7.43 7.45 7.48 7.50 7.58 7.61
7.62 7.69 7.82 7.83 7.92 7.98 8.09 8.12 8.14 8.36 8.39 8.41 8.62 11.30 11.32 11.33
11.36 13.36 13.39 13.41 13.43 21.18 21.18 21.21 21.21 21.23 21.23 21.23 21.24 21.31 21.31 21.33
21.33 21.35 21.36 21.37 21.37 21.49 21.50 21.50 21.51 21.57 21.58 21.59 21.60 21.95 21.95 22.02
22.02 22.09 22.09 22.09 22.09 22.35 22.35 22.38 22.38 22.38 22.38 22.40 22.41 22.42 22.42 22.44
22.46 22.53 22.53 22.58 22.58 23.53 23.55 23.56 23.59 23.63 23.63 23.67 23.67 23.68 23.69 23.69
23.71 23.79 23.80 23.81 23.82 23.83 23.83 23.88 23.88 24.07 24.08 24.10 24.11 24.36 24.37 24.43
24.45 30.95 30.95 30.98 31.01 31.66 31.67 31.69 31.71 31.85 31.86 31.88 31.89 31.89 31.90 31.92
31.93 32.08 32.10 32.12 32.13 32.13 32.15 32.15 32.18 32.18 32.19 32.20 32.22 38.40 38.51 38.55
38.65 38.68 38.83 39.02 39.03 39.13 39.26 39.28 39.39 39.67 39.69 39.71 39.73 39.79 40.05 40.10
40.20 40.51 40.58 40.64 40.91 42.52 42.66 42.67 42.69 42.76 43.04 43.05 43.11 43.15 43.21 43.23
43.47 43.57 43.67 43.85 43.87 43.94 44.08 44.20 44.22 44.25 44.47 44.50 44.74 104.92 104.95 105.07
105.08
```

A mode of angular frequency ω has the mean square amplitude σ² = (ħ/2ω) coth(ħω/2kT), in coordinates weighted by the square root of the mass. Summed over the modes, that gives each element's root mean square displacement along one axis, in pm:

| T (K) | H | N | O | Na | Hg |
| --- | --- | --- | --- | --- | --- |
| 0 | 13.1 | 5.9 | 7.5 | 7.1 | 3.9 |
| 75 | 13.6 | 7.1 | 9.1 | 8.3 | 6.2 |
| 150 | 14.5 | 9.0 | 11.6 | 10.4 | 8.6 |
| 300 | 16.6 | 12.1 | 15.8 | 14.2 | 12.0 |
| 600 | 20.9 | 16.8 | 22.1 | 19.9 | 17.0 |

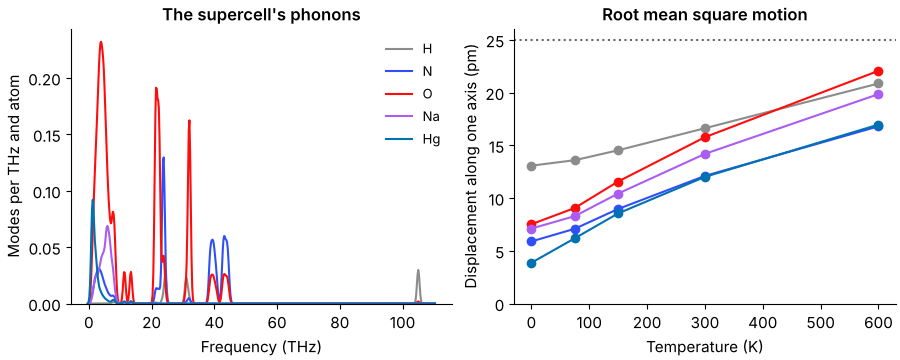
The phonons from which the supercell of 124 atoms is displaced, divided among the elements by their shares of each mode's kinetic energy (left), and each element's harmonic motion (right). Temperatures at which any element passes the dotted line aren't used.

Harmonic motion is taken as a guide only up to 25 pm, and the supercells are displaced as at 0, 300 and 600 K.

### The main supercell, of 124 atoms

At rest its 824 electrons fill 412 bands. VASP's settings, its cycles and its levels round the gap were:

```
ENCUT = 500
EDIFF = 3.7199999999999996e-05
NBANDS = 524
ISMEAR = 0
SIGMA = 0.02
METAGGA = R2SCAN
LUSE_VDW = True
BPARAM = 11.95
CPARAM = 0.0093
ISYM = -1
```

```
       N       E                     dE             d eps       ncg     rms          rms(c)
DAV:   1    -0.118658012088E+04   -0.11866E+04   -0.19121E+01  3740   0.191E+01    0.525E+00
DAV:   2    -0.118628235259E+04    0.29777E+00   -0.17733E+00  4620   0.509E+00    0.282E+00
DAV:   3    -0.118629759135E+04   -0.15239E-01   -0.37454E-01  4780   0.165E+00    0.155E+00
DAV:   4    -0.118629711010E+04    0.48125E-03   -0.89526E-02  4790   0.996E-01    0.769E-01
DAV:   5    -0.118628990281E+04    0.72073E-02   -0.14994E-02  4360   0.459E-01    0.183E-01
DAV:   6    -0.118629013343E+04   -0.23063E-03   -0.52619E-03  4740   0.187E-01    0.726E-02
DAV:   7    -0.118629013492E+04   -0.14826E-05   -0.24593E-04  3160   0.493E-02    0.479E-02
DAV:   8    -0.118629000281E+04    0.13211E-03   -0.89976E-05  2520   0.392E-02    0.127E-02
DAV:   9    -0.118628995262E+04    0.50186E-04   -0.35218E-05  2160   0.243E-02    0.928E-03
DAV:  10    -0.118628995655E+04   -0.39287E-05   -0.10904E-05  2090   0.120E-02    0.530E-03
DAV:  11    -0.118628994883E+04    0.77187E-05   -0.72343E-06  2070   0.116E-02    0.272E-03
DAV:  12    -0.118628994869E+04    0.14096E-06   -0.49759E-06  2010   0.774E-03
   1 F= -.11862899E+04 E0= -.11862899E+04  d E =-.146159E-42
```

```
 k-point     1 :       0.2500    0.2500    0.2500
  band No.  band energies     occupation
    407       0.7027      2.00000
    408       0.7179      2.00000
    409       0.7452      2.00000
    410       0.7709      2.00000
    411       0.7710      2.00000
    412       0.7869      2.00000
    413       3.8376      0.00000
    414       3.8452      0.00000
    415       3.8452      0.00000
    416       3.8826      0.00000
    417       4.3046      0.00000
    418       4.3457      0.00000
 k-point     3 :       0.0000    0.0000    0.0000
  band No.  band energies     occupation
    407       0.7091      2.00000
    408       0.7107      2.00000
    409       0.7529      2.00000
    410       0.7669      2.00000
    411       0.7683      2.00000
    412       0.7684      2.00000
    413       3.7721      0.00000
    414       3.8348      0.00000
    415       3.8348      0.00000
    416       3.8830      0.00000
    417       4.2842      0.00000
    418       4.3598      0.00000
```
The first 8 valence levels, from the gap outwards: 0.7869 0.7710 0.7709 0.7452 0.7179 0.7027 0.7025 0.6969

In the supercell's zone the valence edge lies at (0.25, 0.25, 0.25), and the conduction edge at Γ. The gap at rest is 3.7721 − 0.7869 = 2.9852 eV, the energy is −1186.2899 eV, and the root mean square force 0.022 eV/Å.

Vibrations mix levels that are closer than a phonon's energy, which here reaches 435 meV. So each edge is followed as the mean of a group of levels, cut off at the widest spacing that starts within 100 meV of the edge and ends beyond 35 meV. That is the mean of 8 levels within 0.090 eV for the valence edge, at 0.7368 eV, and one level for the conduction edge, at 3.7721 eV. Their separation at rest is 3.0354 eV, and its change is taken as the gap's shift.

#### Main supercell at 0 K

Pattern 1, forward: 12 cycles, energy −1179.9234 eV, root mean square force 1.449 eV/Å.

```
 k-point     1 :       0.2500    0.2500    0.2500
  band No.  band energies     occupation
    407       0.7099      2.00000
    408       0.7333      2.00000
    409       0.7606      2.00000
    410       0.7863      2.00000
    411       0.8302      2.00000
    412       0.9271      2.00000
    413       3.5529      0.00000
    414       3.6203      0.00000
    415       3.6572      0.00000
    416       3.8387      0.00000
    417       4.0112      0.00000
    418       4.1628      0.00000
 k-point     3 :       0.0000    0.0000    0.0000
  band No.  band energies     occupation
    407       0.7134      2.00000
    408       0.7348      2.00000
    409       0.7680      2.00000
    410       0.7815      2.00000
    411       0.8267      2.00000
    412       0.9235      2.00000
    413       3.5107      0.00000
    414       3.6174      0.00000
    415       3.6449      0.00000
    416       3.8472      0.00000
    417       3.9925      0.00000
    418       4.1785      0.00000
```
The first 8 valence levels, from the gap outwards: 0.9271 0.8302 0.7863 0.7606 0.7333 0.7099 0.6712 0.6194

Pattern 1, reversed: 12 cycles, energy −1179.8549 eV, root mean square force 1.517 eV/Å.

```
 k-point     1 :       0.2500    0.2500    0.2500
  band No.  band energies     occupation
    407       0.8192      2.00000
    408       0.8298      2.00000
    409       0.8779      2.00000
    410       0.9218      2.00000
    411       0.9430      2.00000
    412       1.0344      2.00000
    413       3.5503      0.00000
    414       3.8504      0.00000
    415       3.9332      0.00000
    416       3.9807      0.00000
    417       4.0175      0.00000
    418       4.0801      0.00000
 k-point     3 :       0.0000    0.0000    0.0000
  band No.  band energies     occupation
    407       0.8209      2.00000
    408       0.8322      2.00000
    409       0.8707      2.00000
    410       0.9187      2.00000
    411       0.9405      2.00000
    412       1.0332      2.00000
    413       3.5329      0.00000
    414       3.8377      0.00000
    415       3.9127      0.00000
    416       3.9680      0.00000
    417       4.0127      0.00000
    418       4.0493      0.00000
```
The first 8 valence levels, from the gap outwards: 1.0344 0.9430 0.9218 0.8779 0.8298 0.8192 0.8011 0.7511

Pattern 2, forward: 12 cycles, energy −1179.8457 eV, root mean square force 1.433 eV/Å.

```
 k-point     1 :       0.2500    0.2500    0.2500
  band No.  band energies     occupation
    407       0.7838      2.00000
    408       0.8425      2.00000
    409       0.8781      2.00000
    410       0.9369      2.00000
    411       1.0033      2.00000
    412       1.0436      2.00000
    413       3.6452      0.00000
    414       3.7773      0.00000
    415       3.8579      0.00000
    416       3.9930      0.00000
    417       4.0477      0.00000
    418       4.0836      0.00000
 k-point     3 :       0.0000    0.0000    0.0000
  band No.  band energies     occupation
    407       0.7765      2.00000
    408       0.8419      2.00000
    409       0.8895      2.00000
    410       0.9366      2.00000
    411       0.9859      2.00000
    412       1.0509      2.00000
    413       3.6067      0.00000
    414       3.7650      0.00000
    415       3.8624      0.00000
    416       4.0044      0.00000
    417       4.0341      0.00000
    418       4.0529      0.00000
```
The first 8 valence levels, from the gap outwards: 1.0436 1.0033 0.9369 0.8781 0.8425 0.7838 0.7441 0.7075

Pattern 2, reversed: 12 cycles, energy −1179.9585 eV, root mean square force 1.450 eV/Å.

```
 k-point     1 :       0.2500    0.2500    0.2500
  band No.  band energies     occupation
    407       0.7383      2.00000
    408       0.7588      2.00000
    409       0.7851      2.00000
    410       0.8156      2.00000
    411       0.8912      2.00000
    412       0.9010      2.00000
    413       3.4950      0.00000
    414       3.5855      0.00000
    415       3.6605      0.00000
    416       3.8868      0.00000
    417       3.9792      0.00000
    418       4.0504      0.00000
 k-point     3 :       0.0000    0.0000    0.0000
  band No.  band energies     occupation
    407       0.7235      2.00000
    408       0.7464      2.00000
    409       0.7870      2.00000
    410       0.8139      2.00000
    411       0.8887      2.00000
    412       0.8956      2.00000
    413       3.4749      0.00000
    414       3.5581      0.00000
    415       3.6508      0.00000
    416       3.8883      0.00000
    417       3.9720      0.00000
    418       4.0615      0.00000
```
The first 8 valence levels, from the gap outwards: 0.9010 0.8912 0.8156 0.7851 0.7588 0.7383 0.6871 0.6839

Pattern 3, forward: 12 cycles, energy −1179.7285 eV, root mean square force 1.551 eV/Å.

```
 k-point     1 :       0.2500    0.2500    0.2500
  band No.  band energies     occupation
    407       0.7560      2.00000
    408       0.7920      2.00000
    409       0.8249      2.00000
    410       0.8395      2.00000
    411       0.8753      2.00000
    412       0.8903      2.00000
    413       3.6358      0.00000
    414       3.7277      0.00000
    415       3.8363      0.00000
    416       3.9611      0.00000
    417       4.0305      0.00000
    418       4.2144      0.00000
 k-point     3 :       0.0000    0.0000    0.0000
  band No.  band energies     occupation
    407       0.7676      2.00000
    408       0.7859      2.00000
    409       0.8249      2.00000
    410       0.8493      2.00000
    411       0.8690      2.00000
    412       0.8844      2.00000
    413       3.6179      0.00000
    414       3.7182      0.00000
    415       3.7966      0.00000
    416       3.9544      0.00000
    417       4.0122      0.00000
    418       4.2498      0.00000
```
The first 8 valence levels, from the gap outwards: 0.8903 0.8753 0.8395 0.8249 0.7920 0.7560 0.7047 0.6446

Pattern 3, reversed: 12 cycles, energy −1179.9768 eV, root mean square force 1.451 eV/Å.

```
 k-point     1 :       0.2500    0.2500    0.2500
  band No.  band energies     occupation
    407       0.7929      2.00000
    408       0.8045      2.00000
    409       0.8688      2.00000
    410       0.9328      2.00000
    411       0.9544      2.00000
    412       0.9774      2.00000
    413       3.7280      0.00000
    414       3.7904      0.00000
    415       3.8203      0.00000
    416       3.8841      0.00000
    417       4.0261      0.00000
    418       4.1328      0.00000
 k-point     3 :       0.0000    0.0000    0.0000
  band No.  band energies     occupation
    407       0.7921      2.00000
    408       0.8006      2.00000
    409       0.8675      2.00000
    410       0.9272      2.00000
    411       0.9563      2.00000
    412       0.9761      2.00000
    413       3.6638      0.00000
    414       3.7723      0.00000
    415       3.8125      0.00000
    416       3.8907      0.00000
    417       4.0081      0.00000
    418       4.1393      0.00000
```
The first 8 valence levels, from the gap outwards: 0.9774 0.9544 0.9328 0.8688 0.8045 0.7929 0.7588 0.6779

| Pattern | Separation, forward (eV) | Reversed (eV) | Their mean (eV) | Less that at rest (meV) | Valence edge's shift (meV) | Conduction edge's shift (meV) |
| --- | --- | --- | --- | --- | --- | --- |
| 1 | 2.7559 | 2.6606 | 2.7083 | −327.1 | +76.8 | −250.3 |
| 2 | 2.7392 | 2.6923 | 2.7157 | −319.6 | +88.3 | −231.3 |
| 3 | 2.8270 | 2.8179 | 2.8224 | −212.9 | +81.7 | −131.2 |

The mean shift of the gap is −286.5 meV, with a standard error of 36.9 meV over the 3 patterns.

#### Main supercell at 300 K

Pattern 1, forward: 12 cycles, energy −1176.8070 eV, root mean square force 1.453 eV/Å.

```
 k-point     1 :       0.2500    0.2500    0.2500
  band No.  band energies     occupation
    407       0.6608      2.00000
    408       0.7191      2.00000
    409       0.7673      2.00000
    410       0.8162      2.00000
    411       0.9665      2.00000
    412       1.1783      2.00000
    413       3.4264      0.00000
    414       3.4978      0.00000
    415       3.7051      0.00000
    416       3.7629      0.00000
    417       3.9214      0.00000
    418       4.0683      0.00000
 k-point     3 :       0.0000    0.0000    0.0000
  band No.  band energies     occupation
    407       0.6406      2.00000
    408       0.7244      2.00000
    409       0.7659      2.00000
    410       0.8172      2.00000
    411       0.9666      2.00000
    412       1.1774      2.00000
    413       3.3963      0.00000
    414       3.4816      0.00000
    415       3.7090      0.00000
    416       3.7564      0.00000
    417       3.9063      0.00000
    418       4.0825      0.00000
```
The first 8 valence levels, from the gap outwards: 1.1783 0.9665 0.8162 0.7673 0.7191 0.6608 0.6327 0.5965

Pattern 1, reversed: 12 cycles, energy −1177.3372 eV, root mean square force 1.558 eV/Å.

```
 k-point     1 :       0.2500    0.2500    0.2500
  band No.  band energies     occupation
    407       0.7854      2.00000
    408       0.8040      2.00000
    409       0.8843      2.00000
    410       1.0084      2.00000
    411       1.0367      2.00000
    412       1.0609      2.00000
    413       3.4040      0.00000
    414       3.7436      0.00000
    415       3.7765      0.00000
    416       3.8479      0.00000
    417       3.9027      0.00000
    418       4.0345      0.00000
 k-point     3 :       0.0000    0.0000    0.0000
  band No.  band energies     occupation
    407       0.7700      2.00000
    408       0.8032      2.00000
    409       0.8896      2.00000
    410       1.0133      2.00000
    411       1.0350      2.00000
    412       1.0548      2.00000
    413       3.3911      0.00000
    414       3.7362      0.00000
    415       3.7878      0.00000
    416       3.7986      0.00000
    417       3.8872      0.00000
    418       4.0380      0.00000
```
The first 8 valence levels, from the gap outwards: 1.0609 1.0367 1.0084 0.8843 0.8040 0.7854 0.7522 0.7319

Pattern 2, forward: 12 cycles, energy −1176.3183 eV, root mean square force 1.468 eV/Å.

```
 k-point     1 :       0.2500    0.2500    0.2500
  band No.  band energies     occupation
    407       0.8196      2.00000
    408       0.8800      2.00000
    409       0.9063      2.00000
    410       1.0412      2.00000
    411       1.0910      2.00000
    412       1.1254      2.00000
    413       3.5251      0.00000
    414       3.6984      0.00000
    415       3.7385      0.00000
    416       3.8206      0.00000
    417       3.8981      0.00000
    418       3.9963      0.00000
 k-point     3 :       0.0000    0.0000    0.0000
  band No.  band energies     occupation
    407       0.8249      2.00000
    408       0.8677      2.00000
    409       0.9205      2.00000
    410       1.0384      2.00000
    411       1.0799      2.00000
    412       1.1330      2.00000
    413       3.4928      0.00000
    414       3.6948      0.00000
    415       3.7194      0.00000
    416       3.8435      0.00000
    417       3.9189      0.00000
    418       3.9733      0.00000
```
The first 8 valence levels, from the gap outwards: 1.1254 1.0910 1.0412 0.9063 0.8800 0.8196 0.7998 0.7725

Pattern 2, reversed: 12 cycles, energy −1177.1116 eV, root mean square force 1.409 eV/Å.

```
 k-point     1 :       0.2500    0.2500    0.2500
  band No.  band energies     occupation
    407       0.7530      2.00000
    408       0.7703      2.00000
    409       0.7923      2.00000
    410       0.8553      2.00000
    411       0.8864      2.00000
    412       0.8996      2.00000
    413       3.4197      0.00000
    414       3.5006      0.00000
    415       3.6169      0.00000
    416       3.8450      0.00000
    417       3.9385      0.00000
    418       3.9582      0.00000
 k-point     3 :       0.0000    0.0000    0.0000
  band No.  band energies     occupation
    407       0.7385      2.00000
    408       0.7657      2.00000
    409       0.7964      2.00000
    410       0.8642      2.00000
    411       0.8820      2.00000
    412       0.8923      2.00000
    413       3.3978      0.00000
    414       3.4754      0.00000
    415       3.5990      0.00000
    416       3.8858      0.00000
    417       3.9411      0.00000
    418       3.9497      0.00000
```
The first 8 valence levels, from the gap outwards: 0.8996 0.8864 0.8553 0.7923 0.7703 0.7530 0.7140 0.6991

Pattern 3, forward: 12 cycles, energy −1176.4410 eV, root mean square force 1.552 eV/Å.

```
 k-point     1 :       0.2500    0.2500    0.2500
  band No.  band energies     occupation
    407       0.7222      2.00000
    408       0.7865      2.00000
    409       0.8535      2.00000
    410       0.8833      2.00000
    411       0.8950      2.00000
    412       0.9277      2.00000
    413       3.5419      0.00000
    414       3.5952      0.00000
    415       3.7870      0.00000
    416       3.8273      0.00000
    417       3.9389      0.00000
    418       4.1114      0.00000
 k-point     3 :       0.0000    0.0000    0.0000
  band No.  band energies     occupation
    407       0.7325      2.00000
    408       0.7940      2.00000
    409       0.8552      2.00000
    410       0.8845      2.00000
    411       0.8894      2.00000
    412       0.9269      2.00000
    413       3.5204      0.00000
    414       3.5933      0.00000
    415       3.7574      0.00000
    416       3.8099      0.00000
    417       3.9251      0.00000
    418       4.1445      0.00000
```
The first 8 valence levels, from the gap outwards: 0.9277 0.8950 0.8833 0.8535 0.7865 0.7222 0.7021 0.6274

Pattern 3, reversed: 12 cycles, energy −1176.9591 eV, root mean square force 1.477 eV/Å.

```
 k-point     1 :       0.2500    0.2500    0.2500
  band No.  band energies     occupation
    407       0.7554      2.00000
    408       0.8010      2.00000
    409       0.8340      2.00000
    410       0.9116      2.00000
    411       0.9374      2.00000
    412       0.9577      2.00000
    413       3.6580      0.00000
    414       3.7691      0.00000
    415       3.8060      0.00000
    416       3.8708      0.00000
    417       3.9196      0.00000
    418       4.0232      0.00000
 k-point     3 :       0.0000    0.0000    0.0000
  band No.  band energies     occupation
    407       0.7550      2.00000
    408       0.7707      2.00000
    409       0.8340      2.00000
    410       0.9141      2.00000
    411       0.9342      2.00000
    412       0.9595      2.00000
    413       3.5921      0.00000
    414       3.7627      0.00000
    415       3.7920      0.00000
    416       3.8581      0.00000
    417       3.9103      0.00000
    418       4.0657      0.00000
```
The first 8 valence levels, from the gap outwards: 0.9577 0.9374 0.9116 0.8340 0.8010 0.7554 0.7259 0.6801

| Pattern | Separation, forward (eV) | Reversed (eV) | Their mean (eV) | Less that at rest (meV) | Valence edge's shift (meV) | Conduction edge's shift (meV) |
| --- | --- | --- | --- | --- | --- | --- |
| 1 | 2.6041 | 2.5081 | 2.5561 | −479.2 | +100.8 | −378.4 |
| 2 | 2.5633 | 2.6016 | 2.5824 | −452.9 | +126.1 | −326.8 |
| 3 | 2.7207 | 2.7667 | 2.7437 | −291.7 | +75.8 | −215.9 |

The mean shift of the gap is −407.9 meV, with a standard error of 58.6 meV over the 3 patterns.

#### Main supercell at 600 K

Pattern 1, forward: 12 cycles, energy −1170.3992 eV, root mean square force 1.627 eV/Å.

```
 k-point     1 :       0.2500    0.2500    0.2500
  band No.  band energies     occupation
    407       0.7487      2.00000
    408       0.7818      2.00000
    409       0.9017      2.00000
    410       0.9804      2.00000
    411       1.1060      2.00000
    412       1.4079      2.00000
    413       3.2191      0.00000
    414       3.3536      0.00000
    415       3.6532      0.00000
    416       3.7305      0.00000
    417       3.7658      0.00000
    418       3.8089      0.00000
 k-point     3 :       0.0000    0.0000    0.0000
  band No.  band energies     occupation
    407       0.7534      2.00000
    408       0.7753      2.00000
    409       0.9034      2.00000
    410       0.9827      2.00000
    411       1.1039      2.00000
    412       1.4073      2.00000
    413       3.2021      0.00000
    414       3.3317      0.00000
    415       3.6331      0.00000
    416       3.7338      0.00000
    417       3.7823      0.00000
    418       3.7946      0.00000
```
The first 8 valence levels, from the gap outwards: 1.4079 1.1060 0.9804 0.9017 0.7818 0.7487 0.7345 0.6858

Pattern 1, reversed: 12 cycles, energy −1171.8087 eV, root mean square force 1.777 eV/Å.

```
 k-point     1 :       0.2500    0.2500    0.2500
  band No.  band energies     occupation
    407       0.8287      2.00000
    408       0.8863      2.00000
    409       0.9480      2.00000
    410       1.0389      2.00000
    411       1.0908      2.00000
    412       1.1773      2.00000
    413       3.2295      0.00000
    414       3.5465      0.00000
    415       3.5664      0.00000
    416       3.6811      0.00000
    417       3.7651      0.00000
    418       3.8507      0.00000
 k-point     3 :       0.0000    0.0000    0.0000
  band No.  band energies     occupation
    407       0.8215      2.00000
    408       0.8936      2.00000
    409       0.9498      2.00000
    410       1.0420      2.00000
    411       1.0906      2.00000
    412       1.1729      2.00000
    413       3.2224      0.00000
    414       3.5410      0.00000
    415       3.5610      0.00000
    416       3.6417      0.00000
    417       3.7603      0.00000
    418       3.8598      0.00000
```
The first 8 valence levels, from the gap outwards: 1.1773 1.0908 1.0389 0.9480 0.8863 0.8287 0.8120 0.7474

Pattern 2, forward: 12 cycles, energy −1168.5896 eV, root mean square force 1.726 eV/Å.

```
 k-point     1 :       0.2500    0.2500    0.2500
  band No.  band energies     occupation
    407       0.9043      2.00000
    408       0.9238      2.00000
    409       0.9765      2.00000
    410       1.1249      2.00000
    411       1.2082      2.00000
    412       1.2877      2.00000
    413       3.3261      0.00000
    414       3.5434      0.00000
    415       3.6027      0.00000
    416       3.6187      0.00000
    417       3.6925      0.00000
    418       3.7987      0.00000
 k-point     3 :       0.0000    0.0000    0.0000
  band No.  band energies     occupation
    407       0.9077      2.00000
    408       0.9218      2.00000
    409       0.9870      2.00000
    410       1.1083      2.00000
    411       1.2174      2.00000
    412       1.2865      2.00000
    413       3.3078      0.00000
    414       3.5169      0.00000
    415       3.5801      0.00000
    416       3.6475      0.00000
    417       3.7491      0.00000
    418       3.7681      0.00000
```
The first 8 valence levels, from the gap outwards: 1.2877 1.2082 1.1249 0.9765 0.9238 0.9043 0.8803 0.8289

Pattern 2, reversed: 12 cycles, energy −1170.5680 eV, root mean square force 1.617 eV/Å.

```
 k-point     1 :       0.2500    0.2500    0.2500
  band No.  band energies     occupation
    407       0.7872      2.00000
    408       0.8078      2.00000
    409       0.8666      2.00000
    410       0.9205      2.00000
    411       0.9722      2.00000
    412       1.0411      2.00000
    413       3.3083      0.00000
    414       3.3731      0.00000
    415       3.4281      0.00000
    416       3.4962      0.00000
    417       3.6358      0.00000
    418       3.7537      0.00000
 k-point     3 :       0.0000    0.0000    0.0000
  band No.  band energies     occupation
    407       0.7751      2.00000
    408       0.8003      2.00000
    409       0.8704      2.00000
    410       0.9321      2.00000
    411       0.9626      2.00000
    412       1.0394      2.00000
    413       3.2799      0.00000
    414       3.3552      0.00000
    415       3.4232      0.00000
    416       3.4895      0.00000
    417       3.6517      0.00000
    418       3.7861      0.00000
```
The first 8 valence levels, from the gap outwards: 1.0411 0.9722 0.9205 0.8666 0.8078 0.7872 0.7569 0.7355

Pattern 3, forward: 12 cycles, energy −1168.5239 eV, root mean square force 1.871 eV/Å.

```
 k-point     1 :       0.2500    0.2500    0.2500
  band No.  band energies     occupation
    407       0.7546      2.00000
    408       0.8543      2.00000
    409       0.8901      2.00000
    410       0.9145      2.00000
    411       0.9478      2.00000
    412       0.9647      2.00000
    413       3.3669      0.00000
    414       3.4280      0.00000
    415       3.5915      0.00000
    416       3.7089      0.00000
    417       3.7466      0.00000
    418       3.8991      0.00000
 k-point     3 :       0.0000    0.0000    0.0000
  band No.  band energies     occupation
    407       0.7642      2.00000
    408       0.8517      2.00000
    409       0.8960      2.00000
    410       0.9127      2.00000
    411       0.9451      2.00000
    412       0.9665      2.00000
    413       3.3478      0.00000
    414       3.4273      0.00000
    415       3.5931      0.00000
    416       3.6793      0.00000
    417       3.7173      0.00000
    418       3.9052      0.00000
```
The first 8 valence levels, from the gap outwards: 0.9647 0.9478 0.9145 0.8901 0.8543 0.7546 0.7329 0.6296

Pattern 3, reversed: 12 cycles, energy −1170.4222 eV, root mean square force 1.708 eV/Å.

```
 k-point     1 :       0.2500    0.2500    0.2500
  band No.  band energies     occupation
    407       0.7570      2.00000
    408       0.8353      2.00000
    409       0.9103      2.00000
    410       0.9462      2.00000
    411       0.9840      2.00000
    412       0.9906      2.00000
    413       3.5566      0.00000
    414       3.6230      0.00000
    415       3.7000      0.00000
    416       3.7517      0.00000
    417       3.7809      0.00000
    418       3.8262      0.00000
 k-point     3 :       0.0000    0.0000    0.0000
  band No.  band energies     occupation
    407       0.7705      2.00000
    408       0.8184      2.00000
    409       0.9145      2.00000
    410       0.9447      2.00000
    411       0.9834      2.00000
    412       0.9905      2.00000
    413       3.4979      0.00000
    414       3.6201      0.00000
    415       3.6779      0.00000
    416       3.7485      0.00000
    417       3.7853      0.00000
    418       3.8307      0.00000
```
The first 8 valence levels, from the gap outwards: 0.9906 0.9840 0.9462 0.9103 0.8353 0.7570 0.6916 0.6767

| Pattern | Separation, forward (eV) | Reversed (eV) | Their mean (eV) | Less that at rest (meV) | Valence edge's shift (meV) | Conduction edge's shift (meV) |
| --- | --- | --- | --- | --- | --- | --- |
| 1 | 2.2838 | 2.2812 | 2.2825 | −752.9 | +193.0 | −559.8 |
| 2 | 2.2910 | 2.4189 | 2.3549 | −680.4 | +202.1 | −478.3 |
| 3 | 2.5117 | 2.6489 | 2.5803 | −455.0 | +105.8 | −349.3 |

The mean shift of the gap is −629.4 meV, with a standard error of 89.7 meV over the 3 patterns.

### The small supercell, of 62 atoms

At rest its 412 electrons fill 206 bands. VASP's settings, its cycles and its levels round the gap were:

```
ENCUT = 500
EDIFF = 1.8599999999999998e-05
NBANDS = 262
ISMEAR = 0
SIGMA = 0.02
METAGGA = R2SCAN
LUSE_VDW = True
BPARAM = 11.95
CPARAM = 0.0093
ISYM = -1
```

```
       N       E                     dE             d eps       ncg     rms          rms(c)
DAV:   1    -0.593241825584E+03   -0.59324E+03   -0.93426E+00  1890   0.186E+01    0.360E+00
DAV:   2    -0.593117906047E+03    0.12392E+00   -0.79356E-01  2460   0.473E+00    0.200E+00
DAV:   3    -0.593122526385E+03   -0.46203E-02   -0.14350E-01  2490   0.144E+00    0.103E+00
DAV:   4    -0.593122170254E+03    0.35613E-03   -0.31801E-02  2430   0.843E-01    0.453E-01
DAV:   5    -0.593119567590E+03    0.26027E-02   -0.50559E-03  2325   0.371E-01    0.103E-01
DAV:   6    -0.593119621600E+03   -0.54010E-04   -0.17784E-03  2460   0.156E-01    0.475E-02
DAV:   7    -0.593119609736E+03    0.11863E-04   -0.10530E-04  1725   0.472E-02    0.285E-02
DAV:   8    -0.593119551624E+03    0.58112E-04   -0.29481E-05  1260   0.331E-02    0.854E-03
DAV:   9    -0.593119535913E+03    0.15711E-04   -0.15523E-05  1110   0.234E-02    0.532E-03
DAV:  10    -0.593119538187E+03   -0.22736E-05   -0.44840E-06  1080   0.108E-02    0.304E-03
DAV:  11    -0.593119534467E+03    0.37203E-05   -0.27617E-06  1080   0.976E-03    0.161E-03
DAV:  12    -0.593119533574E+03    0.89237E-06   -0.19936E-06  1050   0.659E-03
   1 F= -.59311953E+03 E0= -.59311953E+03  d E =-.636583E-56
```

```
 k-point     2 :       0.3333    0.0000    0.0000
  band No.  band energies     occupation
    201       0.4516      2.00000
    202       0.5216      2.00000
    203       0.6957      2.00000
    204       0.7185      2.00000
    205       0.7495      2.00000
    206       0.7861      2.00000
    207       3.8002      0.00000
    208       3.8732      0.00000
    209       4.2961      0.00000
    210       4.3584      0.00000
    211       4.4885      0.00000
    212       4.5620      0.00000
 k-point     3 :       0.0000    0.0000    0.0000
  band No.  band energies     occupation
    201       0.4860      2.00000
    202       0.4900      2.00000
    203       0.7063      2.00000
    204       0.7107      2.00000
    205       0.7528      2.00000
    206       0.7669      2.00000
    207       3.7716      0.00000
    208       3.8828      0.00000
    209       4.2834      0.00000
    210       4.4057      0.00000
    211       4.5326      0.00000
    212       4.5447      0.00000
```

In the supercell's zone the valence edge lies at (0.333, 0, 0), and the conduction edge at Γ. The gap at rest is 3.7716 − 0.7861 = 2.9855 eV, the energy is −593.1195 eV, and the root mean square force 0.022 eV/Å.

Vibrations mix levels that are closer than a phonon's energy, which here reaches 435 meV. So each edge is followed as the mean of a group of levels, cut off at the widest spacing that starts within 100 meV of the edge and ends beyond 35 meV. That is the mean of 4 levels within 0.090 eV for the valence edge, at 0.7375 eV, and one level for the conduction edge, at 3.7716 eV. Their separation at rest is 3.0341 eV, and its change is taken as the gap's shift.

#### Small supercell at 300 K

Pattern 1, forward: 12 cycles, energy −588.4148 eV, root mean square force 1.441 eV/Å.

```
 k-point     2 :       0.3333    0.0000    0.0000
  band No.  band energies     occupation
    201       0.4779      2.00000
    202       0.5541      2.00000
    203       0.6021      2.00000
    204       0.6958      2.00000
    205       0.7884      2.00000
    206       0.9059      2.00000
    207       3.2227      0.00000
    208       3.8450      0.00000
    209       3.8780      0.00000
    210       3.9314      0.00000
    211       4.0838      0.00000
    212       4.2293      0.00000
 k-point     3 :       0.0000    0.0000    0.0000
  band No.  band energies     occupation
    201       0.4780      2.00000
    202       0.5693      2.00000
    203       0.6412      2.00000
    204       0.6720      2.00000
    205       0.7986      2.00000
    206       0.9066      2.00000
    207       3.1936      0.00000
    208       3.8146      0.00000
    209       3.8567      0.00000
    210       3.9432      0.00000
    211       4.0638      0.00000
    212       4.2841      0.00000
```

Pattern 1, reversed: 12 cycles, energy −588.4999 eV, root mean square force 1.471 eV/Å.

```
 k-point     2 :       0.3333    0.0000    0.0000
  band No.  band energies     occupation
    201       0.6395      2.00000
    202       0.7338      2.00000
    203       0.7652      2.00000
    204       0.9218      2.00000
    205       0.9497      2.00000
    206       1.0015      2.00000
    207       3.5437      0.00000
    208       3.9981      0.00000
    209       4.1796      0.00000
    210       4.2958      0.00000
    211       4.4264      0.00000
    212       4.5358      0.00000
 k-point     3 :       0.0000    0.0000    0.0000
  band No.  band energies     occupation
    201       0.6192      2.00000
    202       0.7196      2.00000
    203       0.7828      2.00000
    204       0.9299      2.00000
    205       0.9607      2.00000
    206       0.9940      2.00000
    207       3.5538      0.00000
    208       4.0154      0.00000
    209       4.1841      0.00000
    210       4.3150      0.00000
    211       4.4219      0.00000
    212       4.5415      0.00000
```

Pattern 2, forward: 12 cycles, energy −588.2757 eV, root mean square force 1.526 eV/Å.

```
 k-point     2 :       0.3333    0.0000    0.0000
  band No.  band energies     occupation
    201       0.5567      2.00000
    202       0.5619      2.00000
    203       0.6334      2.00000
    204       0.7397      2.00000
    205       0.9477      2.00000
    206       1.0943      2.00000
    207       3.5932      0.00000
    208       3.7466      0.00000
    209       3.8707      0.00000
    210       4.0049      0.00000
    211       4.2388      0.00000
    212       4.3905      0.00000
 k-point     3 :       0.0000    0.0000    0.0000
  band No.  band energies     occupation
    201       0.5519      2.00000
    202       0.5828      2.00000
    203       0.6137      2.00000
    204       0.7386      2.00000
    205       0.9619      2.00000
    206       1.0965      2.00000
    207       3.5906      0.00000
    208       3.7180      0.00000
    209       3.8896      0.00000
    210       4.0104      0.00000
    211       4.2762      0.00000
    212       4.3667      0.00000
```

Pattern 2, reversed: 12 cycles, energy −588.1884 eV, root mean square force 1.453 eV/Å.

```
 k-point     2 :       0.3333    0.0000    0.0000
  band No.  band energies     occupation
    201       0.5607      2.00000
    202       0.6174      2.00000
    203       0.6562      2.00000
    204       0.7277      2.00000
    205       0.7845      2.00000
    206       0.8114      2.00000
    207       3.5276      0.00000
    208       3.6350      0.00000
    209       3.8188      0.00000
    210       3.9116      0.00000
    211       4.2340      0.00000
    212       4.3660      0.00000
 k-point     3 :       0.0000    0.0000    0.0000
  band No.  band energies     occupation
    201       0.5701      2.00000
    202       0.6115      2.00000
    203       0.6724      2.00000
    204       0.7335      2.00000
    205       0.7853      2.00000
    206       0.7922      2.00000
    207       3.5299      0.00000
    208       3.6485      0.00000
    209       3.8337      0.00000
    210       3.9003      0.00000
    211       4.2072      0.00000
    212       4.3947      0.00000
```

| Pattern | Separation, forward (eV) | Reversed (eV) | Their mean (eV) | Less that at rest (meV) | Valence edge's shift (meV) | Conduction edge's shift (meV) |
| --- | --- | --- | --- | --- | --- | --- |
| 1 | 2.4455 | 2.6442 | 2.5449 | −489.3 | +91.4 | −397.9 |
| 2 | 2.7368 | 2.7850 | 2.7609 | −273.3 | +61.9 | −211.3 |

The mean shift of the gap is −381.3 meV, with a standard error of 108.0 meV over the 2 patterns.

### Wider groups of levels

Displacements also make the edge's levels repel those a little further out. That narrows the gap in the real crystal too, but a supercell holds only a few of those levels, and one that happens to lie close can push far too hard. In a flat band the outermost level is also just that of the site which the displacements favour most. The mean of a wider group, cut off at the widest spacing between 0.15 and 0.35 eV from the edge, has none of these effects among its own levels, real or not, though it keeps those with deeper ones, and may take in other bands that move differently. Its difference from the edge's own shift is counted as an error. In the main supercell the wide groups have 8 and 4 of the valence and conduction levels, whose means lie 3.0944 eV apart at rest. In the small supercell the wide groups have 4 and 2 of the valence and conduction levels, whose means lie 3.0897 eV apart at rest.

| Supercell | T (K) | Pattern | Separation, forward (eV) | Reversed (eV) | Their mean less that at rest (meV) |
| --- | --- | --- | --- | --- | --- |
| Main | 0 | 1 | 2.9003 | 2.9405 | −174.0 |
| Main | 0 | 2 | 2.9422 | 2.8604 | −193.2 |
| Main | 0 | 3 | 2.9809 | 2.9389 | −134.6 |
| Main | 300 | 1 | 2.7936 | 2.7954 | −299.9 |
| Main | 300 | 2 | 2.7582 | 2.7933 | −318.7 |
| Main | 300 | 3 | 2.8705 | 2.9258 | −196.2 |
| Main | 600 | 1 | 2.5568 | 2.5504 | −540.8 |
| Main | 600 | 2 | 2.4962 | 2.5260 | −583.3 |
| Main | 600 | 3 | 2.6758 | 2.7871 | −363.0 |
| Small | 300 | 1 | 2.7561 | 2.8750 | −274.2 |
| Small | 300 | 2 | 2.8005 | 2.8442 | −267.4 |

### The amplitudes against DFT's forces

The displaced supercells also test the amplitudes. DFT's forces F do the work W = −F·u against the displacements u, which for harmonic motion is twice the energy E above rest. So 2E − W/2 is the quadratic part of DFT's energy, which should equal the potential's harmonic energy, and W/2 − E is the quartic part.

| T (K) | Pattern | Potential's harmonic energy (eV) | E, mean of the pair (eV) | W, mean of the pair (eV) | Quadratic part (eV) | Quartic part (eV) |
| --- | --- | --- | --- | --- | --- | --- |
| 0 | 1 | 6.196 | 6.401 | 12.867 | 6.368 | 0.033 |
| 0 | 2 | 6.196 | 6.388 | 12.762 | 6.394 | −0.007 |
| 0 | 3 | 6.196 | 6.437 | 12.919 | 6.415 | 0.022 |
| 300 | 1 | 8.215 | 9.218 | 19.808 | 8.531 | 0.686 |
| 300 | 2 | 8.215 | 9.575 | 21.019 | 8.641 | 0.934 |
| 300 | 3 | 8.215 | 9.590 | 21.311 | 8.524 | 1.066 |
| 600 | 1 | 11.787 | 15.186 | 35.804 | 12.470 | 2.716 |
| 600 | 2 | 11.787 | 16.711 | 41.056 | 12.895 | 3.817 |
| 600 | 3 | 11.787 | 16.817 | 42.722 | 12.273 | 4.544 |

The mean work over twice the potential's mean harmonic energy is r = 1.037 at 0 K, r = 1.261 at 300 K and r = 1.691 at 600 K. A ratio above 1, from either part, means that DFT's own amplitudes would be smaller. Their squares, and with them the shift, go as 1/√r at 0 K and nearer to 1/r when warm.

### Along molecular dynamics at 300 K

Harmonic displacements can strain bonds that real motion would keep, both because they run in straight lines and because the potential's modes are laid on DFT's positions, which aren't quite its own. As a check, the main supercell was also run by classical Langevin dynamics in PET-MAD at the static lattice, in steps of 3 fs. Its 11.4 ps took 1251 s of wall time on 16 virtual x86-64 CPUs (AMD EPYC), loading included. Every atom was given a mass of 30 u, which leaves classical averages over positions unchanged. This has the potential's full anharmonicity, and no zero-point motion. The shifts are measured from the potential's own structure at rest, which cancels part of its error in the structure. In DFT that structure lies +0.067 eV from the one used above, with a root mean square force of 0.098 eV/Å, and its levels were:

```
 k-point     1 :       0.2500    0.2500    0.2500
  band No.  band energies     occupation
    407       0.6930      2.00000
    408       0.7042      2.00000
    409       0.7776      2.00000
    410       0.7966      2.00000
    411       0.8039      2.00000
    412       0.8127      2.00000
    413       3.7901      0.00000
    414       3.8002      0.00000
    415       3.8063      0.00000
    416       3.8388      0.00000
    417       4.3041      0.00000
    418       4.3331      0.00000
 k-point     3 :       0.0000    0.0000    0.0000
  band No.  band energies     occupation
    407       0.6984      2.00000
    408       0.7007      2.00000
    409       0.7871      2.00000
    410       0.7948      2.00000
    411       0.7948      2.00000
    412       0.8019      2.00000
    413       3.7198      0.00000
    414       3.7906      0.00000
    415       3.7959      0.00000
    416       3.8392      0.00000
    417       4.3145      0.00000
    418       4.3544      0.00000
```
The first 8 valence levels, from the gap outwards: 0.8127 0.8039 0.7966 0.7776 0.7042 0.6930 0.6815 0.6804

Its gap is 2.9071 eV, −78.1 meV from that of DFT's structure. As above, the valence edge is the mean of 8 and the conduction edge of 1 of its levels, and their separation is 3.7198 − 0.7437 = 2.9761 eV.

Snapshot 1, at 3 ps:

```
 k-point     1 :       0.2500    0.2500    0.2500
  band No.  band energies     occupation
    407       0.7314      2.00000
    408       0.8297      2.00000
    409       0.9159      2.00000
    410       0.9282      2.00000
    411       0.9560      2.00000
    412       1.1048      2.00000
    413       3.4553      0.00000
    414       3.5179      0.00000
    415       3.7997      0.00000
    416       3.9161      0.00000
    417       4.3048      0.00000
    418       4.3417      0.00000
 k-point     3 :       0.0000    0.0000    0.0000
  band No.  band energies     occupation
    407       0.7475      2.00000
    408       0.8283      2.00000
    409       0.9153      2.00000
    410       0.9273      2.00000
    411       0.9549      2.00000
    412       1.1048      2.00000
    413       3.4444      0.00000
    414       3.4901      0.00000
    415       3.7919      0.00000
    416       3.8998      0.00000
    417       4.3371      0.00000
    418       4.3508      0.00000
```
The first 8 valence levels, from the gap outwards: 1.1048 0.9560 0.9282 0.9159 0.8297 0.7314 0.7069 0.6606

Snapshot 2, at 4.2 ps:

```
 k-point     1 :       0.2500    0.2500    0.2500
  band No.  band energies     occupation
    407       0.7627      2.00000
    408       0.7782      2.00000
    409       0.8431      2.00000
    410       0.8771      2.00000
    411       0.9166      2.00000
    412       0.9530      2.00000
    413       3.5788      0.00000
    414       3.6755      0.00000
    415       3.7844      0.00000
    416       3.8528      0.00000
    417       4.1107      0.00000
    418       4.2532      0.00000
 k-point     3 :       0.0000    0.0000    0.0000
  band No.  band energies     occupation
    407       0.7673      2.00000
    408       0.7819      2.00000
    409       0.8276      2.00000
    410       0.8850      2.00000
    411       0.9091      2.00000
    412       0.9537      2.00000
    413       3.5460      0.00000
    414       3.6655      0.00000
    415       3.7519      0.00000
    416       3.8466      0.00000
    417       4.1230      0.00000
    418       4.2825      0.00000
```
The first 8 valence levels, from the gap outwards: 0.9530 0.9166 0.8771 0.8431 0.7782 0.7627 0.7463 0.6611

Snapshot 3, at 5.4 ps:

```
 k-point     1 :       0.2500    0.2500    0.2500
  band No.  band energies     occupation
    407       0.7795      2.00000
    408       0.8243      2.00000
    409       0.8545      2.00000
    410       0.9346      2.00000
    411       1.0691      2.00000
    412       1.1773      2.00000
    413       3.4399      0.00000
    414       3.6481      0.00000
    415       3.8472      0.00000
    416       4.0017      0.00000
    417       4.0607      0.00000
    418       4.1445      0.00000
 k-point     3 :       0.0000    0.0000    0.0000
  band No.  band energies     occupation
    407       0.7801      2.00000
    408       0.8193      2.00000
    409       0.8536      2.00000
    410       0.9351      2.00000
    411       1.0695      2.00000
    412       1.1750      2.00000
    413       3.3931      0.00000
    414       3.6560      0.00000
    415       3.8140      0.00000
    416       4.0005      0.00000
    417       4.0421      0.00000
    418       4.1693      0.00000
```
The first 8 valence levels, from the gap outwards: 1.1773 1.0691 0.9346 0.8545 0.8243 0.7795 0.7397 0.7169

Snapshot 4, at 6.6 ps:

```
 k-point     1 :       0.2500    0.2500    0.2500
  band No.  band energies     occupation
    407       0.7470      2.00000
    408       0.8045      2.00000
    409       0.8103      2.00000
    410       0.8585      2.00000
    411       0.9671      2.00000
    412       1.0813      2.00000
    413       3.3631      0.00000
    414       3.5409      0.00000
    415       3.6020      0.00000
    416       3.6753      0.00000
    417       4.0749      0.00000
    418       4.2124      0.00000
 k-point     3 :       0.0000    0.0000    0.0000
  band No.  band energies     occupation
    407       0.7481      2.00000
    408       0.8057      2.00000
    409       0.8125      2.00000
    410       0.8569      2.00000
    411       0.9670      2.00000
    412       1.0817      2.00000
    413       3.3445      0.00000
    414       3.5037      0.00000
    415       3.5832      0.00000
    416       3.6842      0.00000
    417       4.1108      0.00000
    418       4.2150      0.00000
```
The first 8 valence levels, from the gap outwards: 1.0813 0.9671 0.8585 0.8103 0.8045 0.7470 0.6911 0.6098

Snapshot 5, at 7.8 ps:

```
 k-point     1 :       0.2500    0.2500    0.2500
  band No.  band energies     occupation
    407       0.7223      2.00000
    408       0.7379      2.00000
    409       0.7632      2.00000
    410       0.8053      2.00000
    411       0.8554      2.00000
    412       0.9410      2.00000
    413       3.4240      0.00000
    414       3.5513      0.00000
    415       3.5803      0.00000
    416       3.7444      0.00000
    417       4.1073      0.00000
    418       4.1802      0.00000
 k-point     3 :       0.0000    0.0000    0.0000
  band No.  band energies     occupation
    407       0.7269      2.00000
    408       0.7355      2.00000
    409       0.7603      2.00000
    410       0.7996      2.00000
    411       0.8523      2.00000
    412       0.9409      2.00000
    413       3.4112      0.00000
    414       3.5145      0.00000
    415       3.5741      0.00000
    416       3.7318      0.00000
    417       4.1266      0.00000
    418       4.1837      0.00000
```
The first 8 valence levels, from the gap outwards: 0.9410 0.8554 0.8053 0.7632 0.7379 0.7223 0.7099 0.6957

Snapshot 6, at 9 ps:

```
 k-point     1 :       0.2500    0.2500    0.2500
  band No.  band energies     occupation
    407       0.6721      2.00000
    408       0.7589      2.00000
    409       0.7723      2.00000
    410       0.8404      2.00000
    411       0.8895      2.00000
    412       1.2434      2.00000
    413       3.5009      0.00000
    414       3.6538      0.00000
    415       3.7842      0.00000
    416       3.9599      0.00000
    417       4.1071      0.00000
    418       4.3301      0.00000
 k-point     3 :       0.0000    0.0000    0.0000
  band No.  band energies     occupation
    407       0.6860      2.00000
    408       0.7516      2.00000
    409       0.7795      2.00000
    410       0.8431      2.00000
    411       0.8896      2.00000
    412       1.2421      2.00000
    413       3.4795      0.00000
    414       3.6306      0.00000
    415       3.7743      0.00000
    416       3.9476      0.00000
    417       4.1325      0.00000
    418       4.3594      0.00000
```
The first 8 valence levels, from the gap outwards: 1.2434 0.8895 0.8404 0.7723 0.7589 0.6721 0.6594 0.5920

Snapshot 7, at 10.2 ps:

```
 k-point     1 :       0.2500    0.2500    0.2500
  band No.  band energies     occupation
    407       0.7265      2.00000
    408       0.7479      2.00000
    409       0.8013      2.00000
    410       0.8583      2.00000
    411       1.0084      2.00000
    412       1.0676      2.00000
    413       3.6205      0.00000
    414       3.6708      0.00000
    415       3.7982      0.00000
    416       3.9424      0.00000
    417       4.0147      0.00000
    418       4.0697      0.00000
 k-point     3 :       0.0000    0.0000    0.0000
  band No.  band energies     occupation
    407       0.7290      2.00000
    408       0.7543      2.00000
    409       0.7889      2.00000
    410       0.8598      2.00000
    411       1.0109      2.00000
    412       1.0670      2.00000
    413       3.5631      0.00000
    414       3.6988      0.00000
    415       3.7948      0.00000
    416       3.9411      0.00000
    417       3.9995      0.00000
    418       4.0349      0.00000
```
The first 8 valence levels, from the gap outwards: 1.0676 1.0084 0.8583 0.8013 0.7479 0.7265 0.7111 0.6824

Snapshot 8, at 11.4 ps:

```
 k-point     1 :       0.2500    0.2500    0.2500
  band No.  band energies     occupation
    407       0.7278      2.00000
    408       0.8141      2.00000
    409       0.8259      2.00000
    410       0.9297      2.00000
    411       0.9740      2.00000
    412       1.0021      2.00000
    413       3.7740      0.00000
    414       3.8885      0.00000
    415       3.9710      0.00000
    416       4.0554      0.00000
    417       4.2036      0.00000
    418       4.3085      0.00000
 k-point     3 :       0.0000    0.0000    0.0000
  band No.  band energies     occupation
    407       0.7324      2.00000
    408       0.8122      2.00000
    409       0.8267      2.00000
    410       0.9271      2.00000
    411       0.9763      2.00000
    412       0.9977      2.00000
    413       3.7297      0.00000
    414       3.8851      0.00000
    415       3.9522      0.00000
    416       4.0490      0.00000
    417       4.1921      0.00000
    418       4.3117      0.00000
```
The first 8 valence levels, from the gap outwards: 1.0021 0.9740 0.9297 0.8259 0.8141 0.7278 0.6975 0.6833

| Snapshot | Potential's energy above rest (eV) | DFT's (eV) | Valence edge (eV) | Conduction edge (eV) | Shift of their separation (meV) | The same by the wide groups (meV) |
| --- | --- | --- | --- | --- | --- | --- |
| 1 | 4.992 | 5.178 | 0.8542 | 3.4444 | −385.9 | −240.3 |
| 2 | 4.459 | 4.549 | 0.8173 | 3.5460 | −247.3 | −157.4 |
| 3 | 5.016 | 5.223 | 0.8870 | 3.3931 | −470.0 | −213.7 |
| 4 | 5.452 | 5.687 | 0.8212 | 3.3445 | −452.8 | −334.9 |
| 5 | 4.065 | 4.245 | 0.7788 | 3.4112 | −343.7 | −263.6 |
| 6 | 5.368 | 5.474 | 0.8035 | 3.4795 | −300.1 | −138.1 |
| 7 | 5.171 | 5.250 | 0.8254 | 3.5631 | −238.4 | −118.6 |
| 8 | 4.872 | 5.121 | 0.8318 | 3.7297 | −78.2 | +29.6 |

The mean shift is −314.5 meV, with a standard error of 45.4 meV over the 8 snapshots. The wide groups, of 8 and 4 levels, give −179.6 meV, and that difference, the standard error and the difference between the two gaps at rest make an error bar of 162.4 meV in quadrature. DFT's mean energy above rest is 1.03 times the potential's. In the snapshots the root mean square displacements along one axis are 12.8 pm for H, 12.2 pm for N, 16.1 pm for O, 16.4 pm for Na and 13.2 pm for Hg, and the farthest that any atom lies from its site is 0.74 Å.

### Polar waves longer than the supercell

A periodic supercell holds no wave longer than itself, and so misses the long-range field of those longitudinal optical phonons, which binds a free electron and a free hole. That part is added by Fröhlich's model, to lowest order, over a sphere of wave vectors with the volume of the supercell's zone. Its radius is q = (6π²/1495)^(1/3) = 0.3409 Å⁻¹. A phonon of energy ħω and strength s moves an edge of mass m into the gap by s (e²k/π) [(n + 1) arctan(q/k) + (n/2) ln|(q − k)/(q + k)|], where k = √(2mω/ħ), n is its Bose occupation and e² = 14.400 eV Å. The second term, for absorption, works against the first, so this part need not grow on warming. Its singularity at q = k is rounded off over a tenth of k.

The phonons and strengths are the poles of the inverse of the direction-averaged permittivity, from this structure's Born charges, modes at Γ and electronic permittivity, ε∞ = 2.643. Those three are taken from the calculation of the permittivity and Born charges, by perturbation theory and finite displacements. The strengths add up to 0.2309, which is 1/ε∞ less the inverse of the static permittivity. The bands' curvatures are second differences of VASP's r²SCAN levels in the relaxed structure, at each edge and 0.05 Å⁻¹ to either side of it:

| Inverse mass (1/mₑ) | Along x | Along y | Along z |
| --- | --- | --- | --- |
| Holes | 0.058 | 0.042 | 0.037 |
| Electrons | 0.147 | 0.126 | 0.745 |

The masses are the inverses of these, and are capped at 50 electron masses. An inverse mass under 0.1 means that the level moves by under 1 meV over that step, or the wrong way, so it shows little more than that the band is flat there. The formula is averaged over 400 directions d, along each of which the inverse mass is the sum of d²/m over x, y and z.

| Phonon (meV) | Strength s | Hole at 0 K (meV) | Electron at 0 K (meV) | Hole at 300 K (meV) | Electron at 300 K (meV) | Hole at 600 K (meV) | Electron at 600 K (meV) |
| --- | --- | --- | --- | --- | --- | --- | --- |
| 3.67 | 0.0016 | 1.2 | 0.6 | 6.0 | 3.9 | 11.2 | 7.5 |
| 4.12 | 0.0001 | 0.1 | 0.0 | 0.4 | 0.3 | 0.8 | 0.6 |
| 4.30 | 0.0005 | 0.4 | 0.2 | 1.7 | 1.2 | 3.2 | 2.3 |
| 5.40 | 0.0006 | 0.5 | 0.3 | 1.6 | 1.2 | 2.8 | 2.3 |
| 5.91 | 0.0077 | 7.0 | 3.6 | 18.8 | 15.0 | 32.1 | 27.8 |
| 5.98 | 0.0002 | 0.2 | 0.1 | 0.5 | 0.4 | 0.9 | 0.8 |
| 6.80 | 0.0053 | 5.0 | 2.6 | 11.1 | 9.6 | 17.9 | 17.5 |
| 7.33 | 0.0020 | 1.9 | 1.0 | 3.7 | 3.4 | 5.9 | 6.2 |
| 7.80 | 0.0029 | 2.8 | 1.5 | 5.0 | 4.8 | 7.6 | 8.7 |
| 8.01 | 0.0002 | 0.2 | 0.1 | 0.3 | 0.3 | 0.5 | 0.6 |
| 8.42 | 0.0001 | 0.1 | 0.1 | 0.2 | 0.2 | 0.3 | 0.4 |
| 8.88 | 0.0006 | 0.6 | 0.3 | 0.9 | 1.0 | 1.3 | 1.8 |
| 9.03 | 0.0002 | 0.2 | 0.1 | 0.2 | 0.3 | 0.3 | 0.4 |
| 9.12 | 0.0017 | 1.8 | 0.9 | 2.4 | 2.7 | 3.2 | 4.7 |
| 9.69 | 0.0002 | 0.3 | 0.1 | 0.3 | 0.4 | 0.4 | 0.6 |
| 9.82 | 0.0014 | 1.5 | 0.8 | 1.8 | 2.1 | 2.2 | 3.6 |
| 10.06 | 0.0035 | 3.7 | 2.0 | 4.3 | 5.2 | 5.0 | 9.0 |
| 10.44 | 0.0007 | 0.8 | 0.4 | 0.8 | 1.0 | 0.9 | 1.8 |
| 10.83 | 0.0052 | 5.6 | 3.1 | 5.6 | 7.4 | 5.7 | 12.8 |
| 11.07 | 0.0005 | 0.5 | 0.3 | 0.5 | 0.6 | 0.4 | 1.1 |
| 11.39 | 0.0015 | 1.6 | 0.9 | 1.4 | 2.0 | 1.3 | 3.5 |
| 11.79 | 0.0008 | 0.9 | 0.5 | 0.8 | 1.1 | 0.6 | 1.9 |
| 12.20 | 0.0033 | 3.7 | 2.0 | 2.8 | 4.5 | 1.8 | 7.5 |
| 12.72 | 0.0028 | 3.2 | 1.8 | 2.2 | 3.8 | 1.0 | 6.3 |
| 12.84 | 0.0031 | 3.5 | 1.9 | 2.4 | 4.1 | 0.9 | 6.8 |
| 13.03 | 0.0005 | 0.6 | 0.3 | 0.4 | 0.7 | 0.1 | 1.1 |
| 13.75 | 0.0027 | 3.0 | 1.7 | 1.7 | 3.4 | 0.0 | 5.6 |
| 14.12 | 0.0003 | 0.4 | 0.2 | 0.2 | 0.4 | 0.0 | 0.7 |
| 14.44 | 0.0031 | 3.5 | 2.0 | 1.7 | 3.9 | −0.7 | 6.3 |
| 14.70 | 0.0002 | 0.2 | 0.1 | 0.1 | 0.2 | −0.1 | 0.4 |
| 14.98 | 0.0007 | 0.8 | 0.4 | 0.3 | 0.8 | −0.3 | 1.3 |
| 15.12 | 0.0002 | 0.2 | 0.1 | 0.1 | 0.2 | −0.1 | 0.3 |
| 15.55 | 0.0024 | 2.8 | 1.6 | 1.0 | 2.9 | −1.3 | 4.6 |
| 15.87 | 0.0027 | 3.2 | 1.8 | 1.1 | 3.3 | −1.7 | 5.2 |
| 16.08 | 0.0002 | 0.2 | 0.1 | 0.1 | 0.2 | −0.1 | 0.3 |
| 16.17 | 0.0023 | 2.7 | 1.6 | 0.9 | 2.7 | −1.6 | 4.4 |
| 16.34 | 0.0022 | 2.7 | 1.5 | 0.9 | 2.7 | −1.6 | 4.3 |
| 16.44 | 0.0003 | 0.4 | 0.2 | 0.1 | 0.4 | −0.2 | 0.6 |
| 16.71 | 0.0002 | 0.2 | 0.1 | 0.1 | 0.2 | −0.2 | 0.4 |
| 16.76 | 0.0011 | 1.3 | 0.7 | 0.4 | 1.3 | −0.8 | 2.0 |
| 17.08 | 0.0024 | 2.9 | 1.7 | 0.8 | 2.8 | −2.0 | 4.4 |
| 17.53 | 0.0018 | 2.2 | 1.3 | 0.6 | 2.1 | −1.6 | 3.3 |
| 17.64 | 0.0001 | 0.2 | 0.1 | 0.0 | 0.1 | −0.1 | 0.2 |
| 18.42 | 0.0026 | 3.2 | 1.9 | 0.8 | 3.0 | −2.5 | 4.6 |
| 18.67 | 0.0036 | 4.4 | 2.6 | 1.2 | 4.1 | −3.4 | 6.3 |
| 19.03 | 0.0002 | 0.3 | 0.2 | 0.1 | 0.2 | −0.2 | 0.4 |
| 19.34 | 0.0045 | 5.5 | 3.3 | 1.5 | 5.1 | −4.3 | 7.7 |
| 19.69 | 0.0006 | 0.8 | 0.5 | 0.2 | 0.7 | −0.6 | 1.1 |
| 19.85 | 0.0030 | 3.6 | 2.2 | 1.1 | 3.3 | −2.7 | 5.0 |
| 20.06 | 0.0010 | 1.3 | 0.8 | 0.4 | 1.1 | −0.9 | 1.7 |
| 20.20 | 0.0018 | 2.2 | 1.3 | 0.7 | 2.0 | −1.6 | 3.0 |
| 20.70 | 0.0021 | 2.5 | 1.5 | 0.8 | 2.3 | −1.7 | 3.4 |
| 21.00 | 0.0001 | 0.1 | 0.1 | 0.0 | 0.1 | −0.1 | 0.2 |
| 21.09 | 0.0025 | 3.1 | 1.9 | 1.1 | 2.7 | −2.0 | 4.0 |
| 21.35 | 0.0009 | 1.1 | 0.7 | 0.4 | 1.0 | −0.7 | 1.5 |
| 21.39 | 0.0041 | 5.0 | 3.1 | 1.8 | 4.4 | −3.1 | 6.5 |
| 21.65 | 0.0002 | 0.3 | 0.2 | 0.1 | 0.3 | −0.2 | 0.4 |
| 21.84 | 0.0027 | 3.4 | 2.1 | 1.3 | 2.9 | −1.9 | 4.3 |
| 22.33 | 0.0010 | 1.2 | 0.8 | 0.5 | 1.1 | −0.6 | 1.6 |
| 22.97 | 0.0003 | 0.4 | 0.2 | 0.2 | 0.3 | −0.2 | 0.5 |
| 23.18 | 0.0001 | 0.2 | 0.1 | 0.1 | 0.2 | −0.1 | 0.2 |
| 23.30 | 0.0009 | 1.1 | 0.7 | 0.5 | 0.9 | −0.4 | 1.3 |
| 23.42 | 0.0007 | 0.9 | 0.5 | 0.4 | 0.7 | −0.3 | 1.1 |
| 23.63 | 0.0003 | 0.4 | 0.3 | 0.2 | 0.3 | −0.1 | 0.5 |
| 23.96 | 0.0004 | 0.5 | 0.3 | 0.2 | 0.4 | −0.2 | 0.5 |
| 24.48 | 0.0012 | 1.6 | 1.0 | 0.8 | 1.3 | −0.4 | 1.8 |
| 24.86 | 0.0002 | 0.3 | 0.2 | 0.2 | 0.2 | −0.1 | 0.3 |
| 25.55 | 0.0032 | 4.0 | 2.5 | 2.3 | 3.3 | −0.6 | 4.6 |
| 25.84 | 0.0008 | 1.0 | 0.6 | 0.6 | 0.8 | −0.1 | 1.1 |
| 26.18 | 0.0043 | 5.6 | 3.5 | 3.3 | 4.5 | −0.4 | 6.2 |
| 26.64 | 0.0009 | 1.2 | 0.7 | 0.7 | 0.9 | 0.0 | 1.3 |
| 27.55 | 0.0076 | 9.8 | 6.3 | 6.4 | 7.8 | 0.5 | 10.5 |
| 28.58 | 0.0001 | 0.2 | 0.1 | 0.1 | 0.1 | 0.0 | 0.2 |
| 28.67 | 0.0002 | 0.2 | 0.1 | 0.1 | 0.2 | 0.0 | 0.2 |
| 29.55 | 0.0243 | 31.7 | 20.4 | 22.7 | 24.7 | 6.9 | 32.3 |
| 29.98 | 0.0035 | 4.6 | 2.9 | 3.3 | 3.5 | 1.1 | 4.6 |
| 31.32 | 0.0031 | 4.1 | 2.6 | 3.1 | 3.1 | 1.4 | 4.0 |
| 32.74 | 0.0017 | 2.3 | 1.5 | 1.8 | 1.8 | 1.0 | 2.2 |
| 33.45 | 0.0060 | 8.0 | 5.3 | 6.5 | 6.0 | 3.5 | 7.5 |
| 34.02 | 0.0103 | 13.8 | 9.1 | 11.3 | 10.3 | 6.5 | 12.8 |
| 35.22 | 0.0121 | 16.2 | 10.8 | 13.6 | 12.1 | 8.4 | 14.7 |
| 36.13 | 0.0018 | 2.4 | 1.6 | 2.0 | 1.8 | 1.3 | 2.1 |
| 48.39 | 0.0012 | 1.6 | 1.2 | 1.6 | 1.2 | 1.3 | 1.2 |
| 48.54 | 0.0014 | 1.9 | 1.3 | 1.8 | 1.4 | 1.5 | 1.5 |
| 55.61 | 0.0002 | 0.2 | 0.2 | 0.2 | 0.2 | 0.2 | 0.2 |
| 56.04 | 0.0055 | 7.7 | 5.6 | 7.5 | 5.5 | 6.7 | 5.5 |
| 99.20 | 0.0003 | 0.4 | 0.3 | 0.4 | 0.3 | 0.4 | 0.3 |
| 99.41 | 0.0001 | 0.2 | 0.2 | 0.2 | 0.2 | 0.2 | 0.1 |
| 100.57 | 0.0005 | 0.7 | 0.5 | 0.7 | 0.5 | 0.7 | 0.5 |
| 101.72 | 0.0002 | 0.4 | 0.3 | 0.4 | 0.3 | 0.4 | 0.3 |
| 104.15 | 0.0004 | 0.6 | 0.5 | 0.6 | 0.5 | 0.6 | 0.4 |
| 104.34 | 0.0002 | 0.3 | 0.2 | 0.3 | 0.2 | 0.3 | 0.2 |
| 130.23 | 0.0010 | 1.5 | 1.2 | 1.5 | 1.2 | 1.5 | 1.2 |
| 132.87 | 0.0002 | 0.2 | 0.2 | 0.2 | 0.2 | 0.2 | 0.2 |
| 133.00 | 0.0002 | 0.3 | 0.3 | 0.3 | 0.3 | 0.3 | 0.3 |
| 134.40 | 0.0001 | 0.2 | 0.1 | 0.2 | 0.1 | 0.2 | 0.1 |
| 163.64 | 0.0004 | 0.6 | 0.5 | 0.6 | 0.5 | 0.6 | 0.5 |
| 165.37 | 0.0035 | 5.2 | 4.4 | 5.2 | 4.4 | 5.2 | 4.3 |
| 167.64 | 0.0011 | 1.7 | 1.4 | 1.7 | 1.4 | 1.6 | 1.4 |
| 167.83 | 0.0024 | 3.6 | 3.1 | 3.6 | 3.1 | 3.6 | 3.0 |
| 169.41 | 0.0007 | 1.1 | 0.9 | 1.1 | 0.9 | 1.1 | 0.9 |
| 170.07 | 0.0014 | 2.2 | 1.8 | 2.2 | 1.8 | 2.2 | 1.8 |
| 171.57 | 0.0020 | 3.0 | 2.5 | 3.0 | 2.5 | 2.9 | 2.5 |
| 179.28 | 0.0015 | 2.2 | 1.9 | 2.2 | 1.9 | 2.2 | 1.8 |
| 181.18 | 0.0008 | 1.1 | 1.0 | 1.1 | 1.0 | 1.1 | 1.0 |
| 181.67 | 0.0002 | 0.3 | 0.2 | 0.3 | 0.2 | 0.3 | 0.2 |
| 182.32 | 0.0008 | 1.1 | 1.0 | 1.1 | 1.0 | 1.1 | 1.0 |
| 183.23 | 0.0015 | 2.2 | 1.9 | 2.2 | 1.9 | 2.2 | 1.9 |
| 184.30 | 0.0045 | 6.9 | 5.8 | 6.9 | 5.8 | 6.8 | 5.8 |
| 184.70 | 0.0010 | 1.6 | 1.3 | 1.6 | 1.3 | 1.6 | 1.3 |
| 185.93 | 0.0074 | 11.2 | 9.5 | 11.2 | 9.5 | 11.1 | 9.4 |
| 186.22 | 0.0045 | 6.8 | 5.8 | 6.8 | 5.8 | 6.8 | 5.8 |
| 431.09 | 0.0007 | 1.2 | 1.1 | 1.2 | 1.1 | 1.2 | 1.1 |
| Sum | 0.2309 | 290.8 | 191.6 | 246.6 | 280.9 | 163.1 | 399.1 |

Both edges move into the gap, so its shift is minus their sum. A band isn't parabolic over the whole sphere, so the sum is repeated with every mass halved and doubled, and the larger change is its error bar.

| T (K) | Shift of the gap (meV) | With the masses halved | Doubled | Error bar |
| --- | --- | --- | --- | --- |
| 0 | −482.4 | −411.3 | −547.1 | 71.1 |
| 300 | −527.4 | −540.0 | −507.2 | 20.2 |
| 600 | −562.2 | −693.5 | −441.1 | 131.3 |

Fröhlich's coupling constant, the sum of s e²k/2ħω averaged over directions, is 26.49 for holes and 10.77 for electrons with these masses. The carriers' calculation uses its own bands' thermally averaged masses and one effective phonon, so its constants differ.

### Thermal expansion

The expansion hasn't been calculated up to these temperatures, so the shifts are at a fixed lattice.

### Error bars and the sum

The sampling error is the standard error over the patterns. The error from the choice of levels is the difference from the wide groups' mean shifts, of −167.2 meV at 0 K, −271.6 meV at 300 K and −495.7 meV at 600 K. The error from the size is the difference between the two supercells' wide groups at 300 K, |−271.6 − (−270.8)| = 0.8 meV, or that difference's standard error of 38.2 meV if it is more. It includes the smaller supercell's sampling noise and its coarser sum over the electrons' wave vectors, and tests no direction in which the two are equally long. At another temperature it is multiplied by the ratio of the wide groups' shifts, capped at 2. The error from the amplitudes is the shift times |1/√r − 1| at 0 K, and times |1/r − 1| above.

| T (K) | Sampling (meV) | Choice of levels (meV) | Supercell's size, by the wider groups (meV) | Amplitudes (meV) | In quadrature (meV) | DFT's restoring work over the harmonic one |
| --- | --- | --- | --- | --- | --- | --- |
| 0 | 36.9 | 119.3 | 23.5 | 5.1 | 127.2 | 1.04 |
| 300 | 58.6 | 136.3 | 38.2 | 84.3 | 174.9 | 1.26 |
| 600 | 89.7 | 133.7 | 69.8 | 257.2 | 311.3 | 1.69 |

The parts add up as follows, and their bars in quadrature.

| T (K) | In the supercell (meV) | By longer polar waves (meV) | In all (meV) |
| --- | --- | --- | --- |
| 0 | −287 ± 127 | −482 ± 71 | −769 ± 146 |
| 300 | −408 ± 175 | −527 ± 20 | −935 ± 176 |
| 600, with strained bonds | −629 ± 311 | −562 ± 131 | −1191 ± 338 |
| 300, by classical dynamics | −315 ± 162 | −527 ± 20 | −842 ± 164 |

Between 0 and 300 K the slope is (−935 − (−769))/300 = −0.553 meV/K. The patterns' own slopes in the supercell are −0.507, −0.444 and −0.262 meV/K, with a standard error of 0.073. The errors from the levels, the size and the amplitudes change between those temperatures by 0.057, 0.049 and 0.264 meV/K, and all four in quadrature give ±0.284 meV/K.

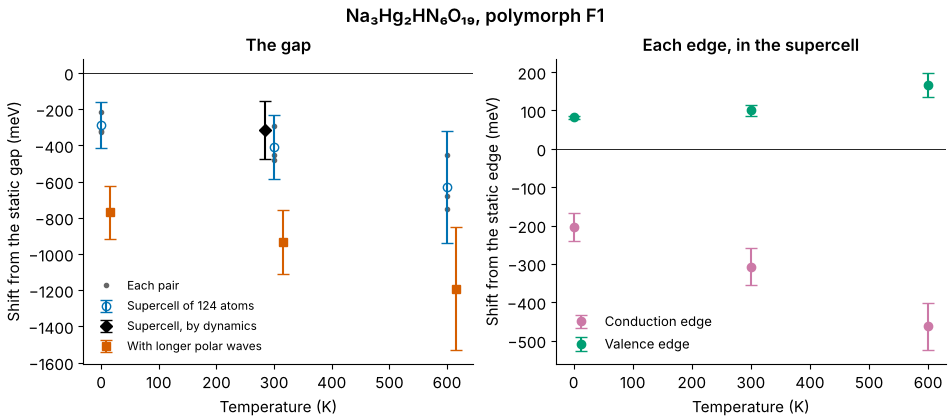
The gap's shift from its value with the atoms at rest, with its error bars (left), and each edge's shift in the main supercell, with its standard error (right). Points of one temperature are set a little apart. The diamond is measured from the potential's own structure at rest. The harmonic points at 600 K have strained bonds.

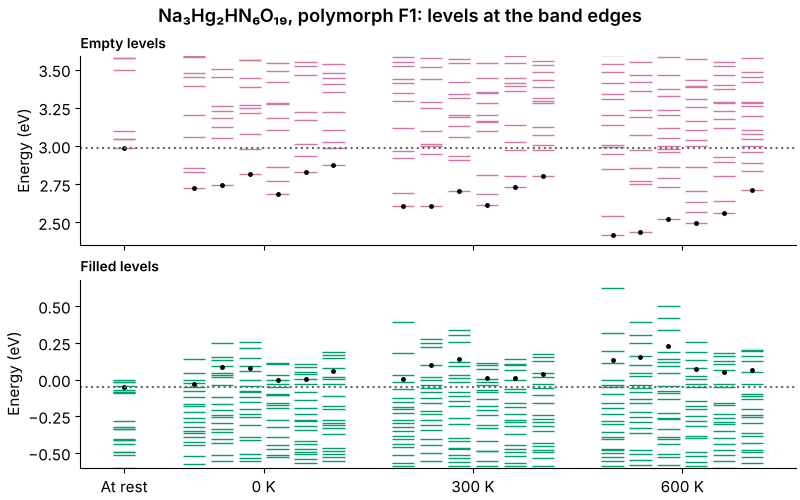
The levels at each band edge's wave vector in the main supercell, at rest and in each displaced arrangement that is used, measured from the highest filled level at rest. Black dots are the means that stand for the edges, and the dotted lines are those at rest.

### Limits

No bar covers the functional's error in the coupling. Self-trapping and spin–orbit coupling are left out. Each edge is followed at one wave vector, and another may pass it.

At 300 and 600 K DFT's restoring work is over 1.25 times the harmonic one. The amplitudes' error is then one-sided, towards a smaller shift. Rows where it is over 1.5 times are marked as strained. At 600 K the most shortened contact, O–Na, closes from 2.80 to 1.72 Å.

The row by dynamics has 8 snapshots of the potential's anharmonic motion, in which DFT's energy above rest is 1.03 times the potential's and atoms lie up to 0.74 Å from their sites. It is measured from the potential's own structure, whose gap is 2.907 eV and on which DFT's root mean square force is 0.10 eV/Å. Its bar covers that gap's difference from DFT's structure's, sampling and the choice of levels. It lacks the supercell's zero-point motion, so it can't be set against the row at 0 K.

Fröhlich's coupling constant is 26.5 for holes and 10.8 for electrons, from the masses at the very edges and summed over all polar phonons (thermally averaged masses and one effective phonon, as used for mobility, give other values). The longer polar waves are taken only to lowest order, which no bar covers.

The longer polar waves' part is for a free electron and a free hole, and would be smaller for a bound pair. Its bar is from halving and doubling the masses.

Thermal expansion is left out.

Of the two rows at 300 K the harmonic one is the main result, as it has the zero-point motion, and the one by dynamics is a check on it.

### Wall time and hardware

Phonons by finite displacements in PET-MAD, supercells of 124 and 62 atoms: 176 s of wall time on 16 virtual x86-64 CPUs (AMD EPYC), loading included
VASP, r²SCAN+rVV10, self-consistent supercell of 124 atoms: a median of 18 min of wall time each (7 to 25 over 19 runs, to the nearest minute), on 60 virtual x86-64 CPUs of shared hosts
VASP, r²SCAN+rVV10, self-consistent supercell of 62 atoms: a median of 3 min of wall time each (2 to 4 over 5 runs, to the nearest minute), on 60 virtual x86-64 CPUs of shared hosts
VASP, r²SCAN+rVV10, snapshot of the dynamics in a supercell of 124 atoms: a median of 19 min of wall time each (9 to 23 over 9 runs, to the nearest minute), on 60 virtual x86-64 CPUs of shared hosts
Molecular dynamics in PET-MAD, 124 atoms, 3800 steps: 1251 s of wall time on 16 virtual x86-64 CPUs (AMD EPYC), loading included

## Molecular dynamics of Na3Hg2HN6O19, polymorph F1

Classical molecular dynamics in a learned interatomic potential, by velocity Verlet with stochastic rescaling of the velocities and of the cell, which sample the constant-temperature, constant-pressure ensemble. It asks whether the structure survives heat, where it melts, and how its atoms move. The nuclei are classical, which overstates the heat capacity and the expansion of light or stiffly bound atoms near room temperature, and understates their motion. The potential has no explicit electrons. The runs last tens of picoseconds in small boxes, so surviving them shows that nothing happens quickly, and says nothing of slow decomposition.

Polymorph F1 has several orderings. Only F1-1 was run, and it stands for orderings that have 98% of the weight at 300 K. No run is long enough for the orderings to come to equilibrium, so each keeps the one that it began with unless atoms are seen to move.

### The box

Relaxed again in the learned potential, the cell has 62 atoms, with a = 7.992, b = 8.107 and c = 11.732 Å, α = 90.0°, β = 91.3° and γ = 90.0°. Its volume is 12.257 Å³ per atom, 1.6% more than in r²SCAN+rVV10. This is the smallest cell with its shortest edges, and all directions below refer to it.

| Atom | Element | x | y | z |
| --- | --- | --- | --- | --- |
| 1 | H | 0.4989 | 0.2699 | 0.8292 |
| 2 | H | 0.5011 | 0.7699 | 0.1708 |
| 3 | N | 0.8956 | 0.1303 | 0.0225 |
| 4 | N | 0.6114 | 0.3389 | 0.3675 |
| 5 | N | 0.9138 | 0.9758 | 0.6277 |
| 6 | N | 0.3886 | 0.8389 | 0.6325 |
| 7 | N | 0.1537 | 0.2837 | 0.7432 |
| 8 | N | 0.1044 | 0.6303 | 0.9775 |
| 9 | N | 0.6449 | 0.7213 | 0.9782 |
| 10 | N | 0.3551 | 0.2213 | 0.0218 |
| 11 | N | 0.8463 | 0.7837 | 0.2568 |
| 12 | N | 0.2992 | 0.0868 | 0.4020 |
| 13 | N | 0.0862 | 0.4758 | 0.3723 |
| 14 | N | 0.7008 | 0.5868 | 0.5980 |
| 15 | O | 0.0842 | 0.5048 | 0.0389 |
| 16 | O | 0.6609 | 0.7471 | 0.8708 |
| 17 | O | 0.7757 | 0.6454 | 0.2666 |
| 18 | O | 0.3370 | 0.0774 | 0.9884 |
| 19 | O | 0.4461 | 0.0490 | 0.3830 |
| 20 | O | 0.9983 | 0.4243 | 0.4501 |
| 21 | O | 0.0331 | 0.2980 | 0.8063 |
| 22 | O | 0.7342 | 0.6808 | 0.5139 |
| 23 | O | 0.6843 | 0.3019 | 0.2798 |
| 24 | O | 0.7762 | 0.2266 | 0.0000 |
| 25 | O | 0.5198 | 0.9244 | 0.6345 |
| 26 | O | 0.9050 | 0.8919 | 0.7194 |
| 27 | O | 0.8345 | 0.1066 | 0.6182 |
| 28 | O | 0.3312 | 0.7881 | 0.5380 |
| 29 | O | 0.9919 | 0.1584 | 0.1039 |
| 30 | O | 0.4802 | 0.4244 | 0.3655 |
| 31 | O | 0.3391 | 0.2471 | 0.1292 |
| 32 | O | 0.6125 | 0.8371 | 0.0418 |
| 33 | O | 0.1807 | 0.0380 | 0.3422 |
| 34 | O | 0.9669 | 0.7980 | 0.1937 |
| 35 | O | 0.5539 | 0.5490 | 0.6170 |
| 36 | O | 0.0950 | 0.3919 | 0.2806 |
| 37 | O | 0.0081 | 0.6584 | 0.8961 |
| 38 | O | 0.2243 | 0.1454 | 0.7334 |
| 39 | O | 0.8193 | 0.5380 | 0.6578 |
| 40 | O | 0.2112 | 0.4039 | 0.6890 |
| 41 | O | 0.6630 | 0.5774 | 0.0116 |
| 42 | O | 0.2238 | 0.7266 | 1.0000 |
| 43 | O | 0.3875 | 0.3371 | 0.9582 |
| 44 | O | 0.7888 | 0.9039 | 0.3110 |
| 45 | O | 0.1655 | 0.6066 | 0.3818 |
| 46 | O | 0.2658 | 0.1808 | 0.4861 |
| 47 | O | 0.5882 | 0.2442 | 0.7766 |
| 48 | O | 0.4118 | 0.7442 | 0.2234 |
| 49 | O | 0.3157 | 0.8019 | 0.7202 |
| 50 | O | 0.9158 | 0.0048 | 0.9611 |
| 51 | O | 0.0017 | 0.9243 | 0.5499 |
| 52 | O | 0.6688 | 0.2881 | 0.4620 |
| 53 | Na | 0.2055 | 0.9495 | 0.1554 |
| 54 | Na | 0.9202 | 0.1410 | 0.4093 |
| 55 | Na | 0.1448 | 0.9276 | 0.8514 |
| 56 | Na | 0.0798 | 0.6410 | 0.5907 |
| 57 | Na | 0.7945 | 0.4495 | 0.8446 |
| 58 | Na | 0.8552 | 0.4276 | 0.1486 |
| 59 | Hg | 0.5296 | 0.7467 | 0.3920 |
| 60 | Hg | 0.6735 | 0.0080 | 0.8240 |
| 61 | Hg | 0.4704 | 0.2467 | 0.6080 |
| 62 | Hg | 0.3265 | 0.5080 | 0.1760 |

It was repeated 2×2×2 times, which gives 496 atoms and a box 16.0 Å wide at its narrowest. The time step was 0.8 fs, set by the lightest atom.

### Heating until it flows

Three independent runs began at 100 K and were heated at 20 K/ps at zero pressure, with the cell free to change size and shape. The first run's table has every element. Each row is a mean over 2 ps. An element's order is the projection of its 20 strongest Bragg amplitudes on those of the crystal at rest, Re Σ F(hkl) F₀(hkl)* / Σ |F₀(hkl)|². Vibration lowers it gently, and melting takes it to 0. Its move is the mean squared shift, in Å², of its atoms' mean positions since two rows before. The order counts as lost from where its mean over the atoms stays under 0.25, which sliding layers or turning groups can bring about too. The box flows from where every element's move stays over 1.5 Å².

| T (K) | Enthalpy (meV/atom) | V (Å³/atom) | H order | N order | O order | Na order | Hg order | Mean order | H move | N move | O move | Na move | Hg move |
| --- | --- | --- | --- | --- | --- | --- | --- | --- | --- | --- | --- | --- | --- |
| 120 | 0.0 | 12.454 | 0.99 | 0.98 | 0.95 | 0.97 | 0.98 | 0.96 | 0.00 | 0.00 | 0.00 | 0.00 | 0.00 |
| 159 | 10.2 | 12.488 | 0.98 | 0.97 | 0.93 | 0.97 | 0.97 | 0.94 | 0.00 | 0.00 | 0.00 | 0.00 | 0.00 |
| 199 | 21.7 | 12.587 | 0.98 | 0.97 | 0.91 | 0.95 | 0.96 | 0.93 | 0.00 | 0.00 | 0.00 | 0.00 | 0.00 |
| 239 | 33.2 | 12.598 | 0.97 | 0.95 | 0.89 | 0.94 | 0.96 | 0.91 | 0.00 | 0.00 | 0.00 | 0.00 | 0.00 |
| 278 | 44.2 | 12.618 | 0.97 | 0.95 | 0.87 | 0.93 | 0.95 | 0.90 | 0.00 | 0.00 | 0.01 | 0.00 | 0.00 |
| 318 | 53.1 | 12.737 | 0.96 | 0.94 | 0.84 | 0.92 | 0.94 | 0.88 | 0.00 | 0.00 | 0.01 | 0.00 | 0.01 |
| 358 | 63.6 | 12.774 | 0.95 | 0.93 | 0.83 | 0.92 | 0.92 | 0.87 | 0.01 | 0.00 | 0.01 | 0.01 | 0.01 |
| 397 | 74.9 | 12.907 | 0.95 | 0.92 | 0.79 | 0.90 | 0.91 | 0.84 | 0.01 | 0.01 | 0.01 | 0.01 | 0.01 |
| 437 | 86.6 | 13.111 | 0.93 | 0.90 | 0.74 | 0.88 | 0.88 | 0.80 | 0.02 | 0.01 | 0.04 | 0.01 | 0.02 |
| 477 | 100.6 | 13.240 | 0.91 | 0.87 | 0.70 | 0.85 | 0.87 | 0.76 | 0.03 | 0.02 | 0.08 | 0.02 | 0.02 |
| 516 | 110.9 | 13.124 | 0.91 | 0.84 | 0.67 | 0.84 | 0.85 | 0.74 | 0.03 | 0.03 | 0.07 | 0.03 | 0.03 |
| 556 | 122.0 | 13.274 | 0.89 | 0.80 | 0.56 | 0.79 | 0.77 | 0.65 | 0.08 | 0.07 | 0.16 | 0.06 | 0.12 |
| 596 | 132.5 | 13.420 | 0.88 | 0.78 | 0.56 | 0.78 | 0.75 | 0.65 | 0.09 | 0.11 | 0.31 | 0.05 | 0.11 |
| 636 | 145.9 | 13.591 | 0.84 | 0.71 | 0.46 | 0.75 | 0.72 | 0.56 | 0.14 | 0.16 | 0.58 | 0.12 | 0.21 |
| 675 | 166.1 | 14.098 | 0.68 | 0.54 | 0.29 | 0.56 | 0.53 | 0.39 | 1.02 | 0.38 | 1.05 | 0.28 | 0.43 |
| 715 | 185.6 | 14.431 | 0.58 | 0.40 | 0.19 | 0.42 | 0.39 | 0.28 | 1.54 | 0.85 | 1.66 | 1.11 | 1.10 |
| 755 | 201.2 | 14.800 | 0.43 | 0.31 | 0.15 | 0.32 | 0.32 | 0.22 | 2.31 | 1.26 | 2.16 | 1.68 | 1.29 |
| 794 | 213.6 | 15.117 | 0.39 | 0.16 | 0.05 | 0.18 | 0.17 | 0.10 | 2.36 | 2.18 | 3.24 | 2.56 | 1.77 |
| 834 | 232.3 | 15.389 | 0.29 | 0.09 | 0.03 | 0.09 | 0.18 | 0.06 | 3.12 | 2.46 | 3.68 | 4.38 | 2.05 |
| 874 | 242.6 | 15.718 | 0.18 | 0.05 | 0.03 | 0.06 | 0.08 | 0.05 | 4.32 | 3.42 | 4.77 | 7.95 | 2.82 |
| 913 | 258.7 | 16.026 | 0.11 | 0.02 | 0.02 | 0.06 | 0.06 | 0.03 | 5.49 | 6.49 | 7.77 | 10.22 | 5.40 |
| 953 | 268.1 | 16.351 | 0.13 | 0.00 | -0.01 | 0.03 | 0.02 | 0.00 | 6.62 | 7.03 | 8.75 | 10.61 | 7.19 |
| 993 | 285.5 | 16.632 | 0.11 | 0.02 | -0.01 | 0.01 | 0.03 | 0.00 | 7.75 | 6.60 | 8.16 | 9.41 | 6.05 |
| 1032 | 312.0 | 17.001 | -0.01 | 0.02 | 0.01 | 0.00 | 0.06 | 0.02 | 11.64 | 9.42 | 10.89 | 16.35 | 6.04 |

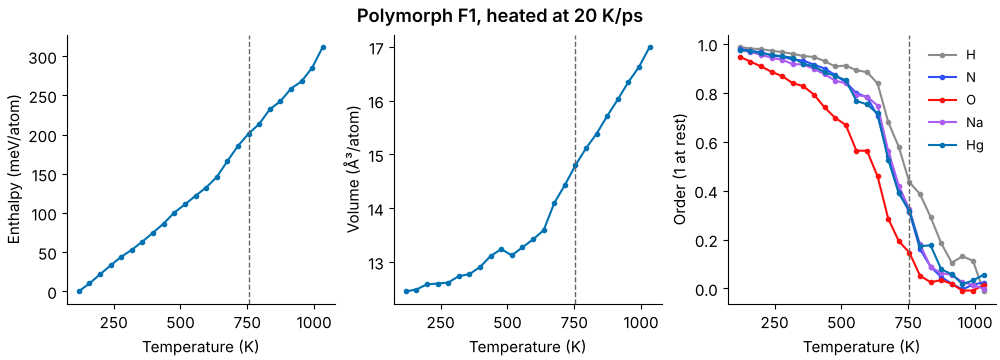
The enthalpy (from the first point), volume and each element's order as polymorph F1 is heated at 20 K/ps in the learned potential. The dashed line, at 755 K, is where the order's mean over the atoms falls under 0.25 for good.

Heated at 20 K/ps, the crystal lost its order at about 755 K, and all its atoms flowed from about 794 K. A perfect crystal with no surface superheats at this rate, so it would melt below where it flowed.

Another run, with the order's mean over the atoms, and the least move among the elements:

| T (K) | Enthalpy (meV/atom) | V (Å³/atom) | Mean order | Move |
| --- | --- | --- | --- | --- |
| 120 | 0.0 | 12.386 | 0.96 | 0.00 |
| 159 | 10.1 | 12.484 | 0.95 | 0.00 |
| 199 | 20.6 | 12.589 | 0.93 | 0.00 |
| 239 | 31.7 | 12.592 | 0.91 | 0.00 |
| 278 | 41.8 | 12.692 | 0.90 | 0.00 |
| 318 | 51.1 | 12.733 | 0.88 | 0.00 |
| 358 | 61.9 | 12.766 | 0.86 | 0.01 |
| 397 | 72.8 | 12.775 | 0.85 | 0.01 |
| 437 | 85.5 | 13.018 | 0.80 | 0.01 |
| 477 | 97.7 | 13.038 | 0.76 | 0.02 |
| 516 | 110.4 | 13.199 | 0.73 | 0.03 |
| 556 | 123.4 | 13.162 | 0.69 | 0.03 |
| 596 | 131.2 | 13.331 | 0.63 | 0.04 |
| 636 | 146.9 | 13.578 | 0.57 | 0.08 |
| 675 | 161.7 | 13.876 | 0.46 | 0.21 |
| 715 | 172.6 | 13.893 | 0.43 | 0.25 |
| 755 | 194.3 | 14.163 | 0.32 | 0.57 |
| 794 | 213.8 | 14.809 | 0.11 | 2.27 |
| 834 | 224.4 | 15.175 | 0.02 | 3.90 |
| 874 | 246.5 | 15.532 | 0.00 | 2.64 |
| 913 | 254.3 | 15.806 | 0.00 | 3.04 |
| 953 | 272.1 | 16.178 | 0.00 | 6.52 |
| 993 | 280.2 | 16.844 | 0.00 | 8.72 |

Another run, with the order's mean over the atoms, and the least move among the elements:

| T (K) | Enthalpy (meV/atom) | V (Å³/atom) | Mean order | Move |
| --- | --- | --- | --- | --- |
| 120 | 0.0 | 12.394 | 0.96 | 0.00 |
| 159 | 10.2 | 12.502 | 0.95 | 0.00 |
| 199 | 19.9 | 12.472 | 0.94 | 0.00 |
| 239 | 32.1 | 12.612 | 0.92 | 0.00 |
| 278 | 42.6 | 12.641 | 0.89 | 0.00 |
| 318 | 53.4 | 12.765 | 0.88 | 0.00 |
| 358 | 64.2 | 12.737 | 0.85 | 0.00 |
| 397 | 73.1 | 12.868 | 0.82 | 0.01 |
| 437 | 88.5 | 12.871 | 0.80 | 0.01 |
| 477 | 101.0 | 13.111 | 0.75 | 0.03 |
| 516 | 115.4 | 13.274 | 0.67 | 0.05 |
| 556 | 121.3 | 13.264 | 0.67 | 0.03 |
| 596 | 135.8 | 13.283 | 0.63 | 0.08 |
| 636 | 141.6 | 13.374 | 0.60 | 0.08 |
| 675 | 157.1 | 13.578 | 0.51 | 0.12 |
| 715 | 173.6 | 13.811 | 0.50 | 0.11 |
| 755 | 183.4 | 13.849 | 0.40 | 0.30 |
| 794 | 196.9 | 14.219 | 0.29 | 0.63 |
| 834 | 214.1 | 14.661 | 0.21 | 1.08 |
| 874 | 226.9 | 14.835 | 0.11 | 2.51 |
| 913 | 251.4 | 15.456 | 0.04 | 3.12 |
| 953 | 269.3 | 15.910 | 0.02 | 4.71 |
| 993 | 270.2 | 16.138 | 0.02 | 7.15 |
| 1032 | 293.4 | 16.681 | 0.00 | 7.39 |
| 1072 | 307.8 | 16.805 | 0.00 | 8.52 |

Read in the same way, the runs give:

| Run | Order lost (K) | Flows (K) |
| --- | --- | --- |
| 1 | 755 | 794 |
| 2 | 794 | 794 |
| 3 | 834 | 874 |

Over 3 independent heating runs the order was lost at 794 ± 23 K. That error is the runs' scatter, and leaves out the potential's own. It is the standard error of the mean, or half the step between rows if that is larger.

### The crystal beside its own melt

A second copy of the box was melted, and cooled to 600 K. That melt and the crystal were each followed there for 4 ps at zero pressure. The enthalpy is from the crystal at rest. Errors are from five blocks, and are doubled, since blocks so short are correlated.

|  | Enthalpy (meV/atom) | V (Å³/atom) |
| --- | --- | --- |
| Crystal | 166.3 ± 0.4 | 13.350 ± 0.069 |
| Melt | 197.0 ± 3.4 | 15.056 ± 0.100 |

So the heat of melting at that temperature is 197.0 − 166.3 = 31 ± 3 meV per atom, and the volume changes by 15.056/13.350 − 1 = 13%. A melt that is thick at that temperature may not have had time to settle, which those errors leave out.

A surface takes away the barrier to melting, so such a melt was stacked on a slab of the crystal 47.5 Å thick, cut across the c axis where that leaves the least dipole. That gave 1488 atoms, 75.3 Å long, with two interfaces of 280 Å². Copies settled for 2 ps at each temperature and then ran for 20 ps at zero pressure. Melting takes up heat and freezing gives it out, so the enthalpy shows which side grows. The table has it in meV per atom, from the mean of each run's first three values.

| Time (ps) | 490 K | 550 K | 610 K | 670 K | 730 K | 790 K |
| --- | --- | --- | --- | --- | --- | --- |
| 0.5 | 0.4 | -0.2 | -0.1 | -1.4 | -2.5 | -5.9 |
| 1.5 | 1.2 | 1.1 | 0.4 | -0.2 | -0.5 | 0.3 |
| 2.5 | -1.6 | -0.9 | -0.3 | 1.6 | 3.0 | 5.6 |
| 3.5 | -4.1 | -2.6 | 0.6 | 4.6 | 5.5 | 8.5 |
| 4.5 | -0.8 | -4.2 | 1.1 | 9.2 | 1.0 | 4.9 |
| 5.5 | -2.1 | -2.7 | 2.5 | 5.6 | 5.3 | 4.4 |
| 6.5 | -1.8 | 0.7 | -0.6 | 7.1 | 4.2 | 4.5 |
| 7.5 | -3.3 | -1.4 | -1.7 | 8.0 | 1.2 | 7.6 |
| 8.5 | -4.4 | -0.7 | 1.4 | 7.1 | 3.5 | 7.6 |
| 9.5 | -5.4 | 0.9 | 1.5 | 6.5 | 5.0 | 9.5 |
| 10.5 | -5.5 | -0.4 | 2.3 | 6.5 | 5.2 | 10.6 |
| 11.5 | -3.8 | -1.3 | 4.3 | 8.0 | 5.2 | 15.7 |
| 12.5 | -5.4 | 0.3 | 0.7 | 7.3 | 5.2 | 8.8 |
| 13.5 | -5.0 | -0.2 | 5.9 | 6.3 | 6.9 | 8.5 |
| 14.5 | -4.8 | 0.9 | 8.6 | 6.7 | 7.8 | 10.3 |
| 15.5 | -4.4 | 2.5 | 4.3 | 4.6 | 5.8 | 11.8 |
| 16.5 | -4.6 | 1.4 | 3.5 | 7.4 | 5.6 | 11.6 |
| 17.5 | -3.0 | 2.9 | 3.0 | 6.1 | 6.1 | 13.2 |
| 18.5 | -2.6 | 3.1 | 5.9 | 7.4 | 9.7 | 15.0 |
| 19.5 | -2.5 | 1.8 | 3.0 | 7.3 | 8.8 | 9.5 |

The mean of the last three values, over the heat of melting of 31 meV per atom, is the run's rise, which is about the share of the box that melted between those times. It misses what melted sooner, so it can be small in a hot run whose slab has gone. Its error is from the scatter between successive values, taken 1.6 times since they are correlated. The table also gives the share of each element's atoms in the slab that ended within 1.5 Å of where they began, and the share of the melt's atoms within 0.7 Å of the crystal's lattice, carried on beyond its faces, at the start and at the end. A run melts if its rise is over 6% and over twice its error. If instead no element kept 30% of its places, its slab counts as gone, by melting while it settled, provided that a colder run melted. Otherwise it has only left its places, as sliding would do too. It grows if half the melt ends on the lattice, or if the enthalpy fell by 6% and the share on the lattice rose by 10 points, since a cold melt also gives out heat by relaxing.

| T (K) | Rise (%) | H kept (%) | N kept (%) | O kept (%) | Na kept (%) | Hg kept (%) | Melt on the lattice (%) | Verdict |
| --- | --- | --- | --- | --- | --- | --- | --- | --- |
| 490 | -9 ± 4 | 88 | 81 | 62 | 78 | 80 | 5 to 7 | steady |
| 550 | 8 ± 5 | 72 | 74 | 49 | 64 | 78 | 3 to 4 | steady |
| 610 | 13 ± 7 | 44 | 35 | 23 | 31 | 31 | 6 to 5 | steady |
| 670 | 22 ± 6 | 12 | 10 | 8 | 5 | 9 | 5 to 5 | melts |
| 730 | 27 ± 7 | 3 | 8 | 6 | 3 | 9 | 4 to 3 | melts |
| 790 | 41 ± 10 | 0 | 2 | 2 | 1 | 0 | 6 to 6 | melts |

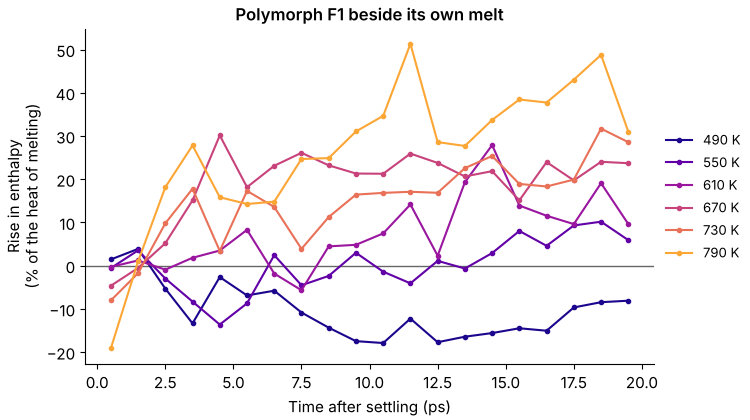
The enthalpy of a box of polymorph F1 and its melt against time, at 6 temperatures, from each run's start and as a share of the heat of melting. A rising line is melting, and a falling one is growth or a relaxing melt. A level line is a slab that neither melts nor grows, or one that has already gone.

Beside its own melt it melted from 670 K, and at 610 K did not clearly melt in 20 ps. It was never seen to grow, so the melting point may be well below 670 K, and below runs in which the slab stood. A complex crystal grows far more slowly than it melts, and a slab this thin can melt a little below the bulk. This is melting to a liquid of the same composition, and a real sample may first split into other compounds, which takes longer than any of these runs.

### Runs at fixed temperatures

Independent runs began from the crystal at rest. Each settled for 5 ps and was measured for 10 ps at zero pressure, and then ran for 10 ps in its mean cell with a weak thermostat, so that the vibrations are undisturbed. The temperatures were chosen from the runs above. The enthalpy is measured from the crystal at rest, and errors are from five blocks, taken 1.5 times since blocks so short are correlated.

| T set (K) | T found (K) | Enthalpy (meV/atom) | V (Å³/atom) | a (Å) | b (Å) | c (Å) | α (°) | β (°) | γ (°) |
| --- | --- | --- | --- | --- | --- | --- | --- | --- | --- |
| 300 | 299 | 79.4 ± 0.6 | 12.678 ± 0.033 | 8.092 ± 0.024 | 8.241 ± 0.018 | 11.793 ± 0.026 | 90.14 ± 0.09 | 91.45 ± 0.13 | 89.54 ± 0.10 |
| 350 | 356 | 96.5 ± 0.9 | 12.903 ± 0.041 | 8.268 ± 0.039 | 8.196 ± 0.020 | 11.811 ± 0.032 | 89.97 ± 0.20 | 91.29 ± 0.28 | 90.00 ± 0.28 |
| 400 | 390 | 107.4 ± 0.8 | 13.006 ± 0.041 | 8.333 ± 0.016 | 8.169 ± 0.003 | 11.860 ± 0.032 | 88.85 ± 0.25 | 92.22 ± 0.14 | 89.59 ± 0.25 |
| 450 | 451 | 124.2 ± 1.2 | 13.095 ± 0.059 | 8.329 ± 0.053 | 8.243 ± 0.013 | 11.832 ± 0.031 | 89.19 ± 0.35 | 91.30 ± 0.23 | 89.79 ± 0.17 |
| 500 | 504 | 142.1 ± 3.0 | 13.423 ± 0.054 | 8.376 ± 0.063 | 8.431 ± 0.018 | 11.800 ± 0.058 | 90.46 ± 0.25 | 92.43 ± 0.25 | 89.36 ± 0.25 |

A run that is still changing shows a drift. These are successive tenths of each measured stretch, as the enthalpy in meV per atom and V in Å³ per atom.

| Tenth | 300 K | 350 K | 400 K | 450 K | 500 K |
| --- | --- | --- | --- | --- | --- |
| 1 | 79.2, 12.599 | 96.3, 12.794 | 111.2, 13.111 | 122.5, 13.179 | 136.4, 13.332 |
| 2 | 78.3, 12.684 | 94.6, 12.873 | 105.6, 13.043 | 124.5, 13.204 | 135.3, 13.303 |
| 3 | 78.4, 12.649 | 95.3, 12.926 | 110.0, 12.974 | 125.8, 13.063 | 141.0, 13.438 |
| 4 | 78.6, 12.641 | 95.9, 12.933 | 107.3, 13.081 | 126.8, 12.898 | 140.2, 13.408 |
| 5 | 79.8, 12.669 | 94.8, 12.991 | 106.0, 12.974 | 127.5, 13.022 | 139.2, 13.412 |
| 6 | 78.6, 12.687 | 96.5, 12.993 | 105.6, 12.848 | 124.6, 13.050 | 146.4, 13.450 |
| 7 | 80.2, 12.616 | 96.3, 12.947 | 107.6, 13.000 | 122.2, 13.003 | 147.8, 13.578 |
| 8 | 79.3, 12.715 | 99.1, 12.848 | 107.4, 13.013 | 122.3, 13.201 | 148.7, 13.505 |
| 9 | 80.4, 12.755 | 99.2, 12.864 | 106.7, 13.031 | 121.2, 13.230 | 146.0, 13.481 |
| 10 | 81.4, 12.767 | 97.0, 12.867 | 106.5, 12.990 | 124.6, 13.100 | 139.8, 13.322 |

Straight lines were put through the runs at 300, 350, 400, 450 and 500 K. They take the two coldest runs, and further ones for as long as the framework stands, no element diffuses and the relaxed frame stays within 3 meV per atom of the coldest's (below). A line's slope is Σ (T − T̄) y / Σ (T − T̄)², where T is the temperature found and Σ (T − T̄)² = 25654 K². With y = ln V, the volume's expansion is 6.553/25654 = 255 ± 31 × 10⁻⁶/K. The same for a, b and c gives 149 ± 47, 106 ± 65 and 4 ± 23 × 10⁻⁶/K. With y the enthalpy in meV, the heat capacity is 7766/25654 = 0.3027 meV/K per atom, or 3.51 ± 0.15 k. The errors are from the blocks' errors, or from the points' scatter about the line where that is larger. These are means over that range with classical nuclei, and a classical harmonic crystal has exactly 3 k.

### Whether it survives

The last frame of each run was relaxed at 0 K, cell and all. A crystal that only vibrated returns to its starting energy, one that gathered defects ends above it, and an end below it is a lower structure or distortion that this box can hold. The framework counts as standing if the order's mean over the atoms is over 0.2 and some element's is over 0.3.

| T (K) | H order | N order | O order | Na order | Hg order | Mean order | Relaxed energy (meV/atom) | Relaxed V (Å³/atom) | Atoms off their sites |
| --- | --- | --- | --- | --- | --- | --- | --- | --- | --- |
| 300 | 0.97 | 0.95 | 0.87 | 0.93 | 0.93 | 0.90 | 0.0 | 12.259 | 0 |
| 350 | 0.94 | 0.92 | 0.79 | 0.91 | 0.91 | 0.84 | 0.0 | 12.259 | 0 |
| 400 | 0.93 | 0.88 | 0.73 | 0.87 | 0.87 | 0.79 | 0.0 | 12.258 | 0 |
| 450 | 0.92 | 0.85 | 0.66 | 0.86 | 0.83 | 0.74 | 0.0 | 12.259 | 0 |
| 500 | 0.80 | 0.79 | 0.55 | 0.80 | 0.74 | 0.64 | 0.9 | 12.281 | 2 H, 1 O |

The framework stood for 25 ps at 300, 350, 400, 450 and 500 K. Relaxed at 0 K, the last frame from 300, 350, 400 and 450 K returned to the starting structure. That from 500 K ended 0.9 meV per atom above the starting structure, with 3 atoms more than 0.7 Å from any starting site of their element. O changed place at 500 K without travelling far, whether by hops, by groups that turn or by a part that slid.

### Thermal motion

The atoms' paths were followed over the last 20 ps of each run.

The mean squared displacement of H, in Å²:

| Time (ps) | 300 K | 350 K | 400 K | 450 K | 500 K |
| --- | --- | --- | --- | --- | --- |
| 0.05 | 0.085 | 0.108 | 0.120 | 0.145 | 0.169 |
| 0.10 | 0.104 | 0.133 | 0.150 | 0.178 | 0.216 |
| 0.15 | 0.126 | 0.165 | 0.183 | 0.220 | 0.257 |
| 0.20 | 0.156 | 0.201 | 0.223 | 0.266 | 0.308 |
| 0.30 | 0.172 | 0.232 | 0.266 | 0.311 | 0.374 |
| 0.50 | 0.204 | 0.284 | 0.333 | 0.399 | 0.488 |
| 0.79 | 0.167 | 0.254 | 0.320 | 0.400 | 0.545 |
| 1.24 | 0.157 | 0.224 | 0.286 | 0.359 | 0.532 |
| 1.98 | 0.173 | 0.242 | 0.299 | 0.366 | 0.566 |
| 3.03 | 0.160 | 0.230 | 0.286 | 0.370 | 0.609 |
| 4.02 | 0.169 | 0.235 | 0.304 | 0.365 | 0.680 |
| 5.01 | 0.163 | 0.231 | 0.307 | 0.384 | 0.728 |
| 6.00 | 0.159 | 0.226 | 0.323 | 0.357 | 0.760 |
| 6.99 | 0.165 | 0.243 | 0.313 | 0.369 | 0.815 |
| 8.04 | 0.160 | 0.233 | 0.309 | 0.363 | 0.856 |

The mean squared displacement of N, in Å²:

| Time (ps) | 300 K | 350 K | 400 K | 450 K | 500 K |
| --- | --- | --- | --- | --- | --- |
| 0.05 | 0.027 | 0.033 | 0.037 | 0.041 | 0.045 |
| 0.10 | 0.075 | 0.092 | 0.104 | 0.116 | 0.130 |
| 0.15 | 0.110 | 0.138 | 0.156 | 0.177 | 0.201 |
| 0.20 | 0.127 | 0.164 | 0.186 | 0.215 | 0.249 |
| 0.30 | 0.139 | 0.186 | 0.216 | 0.257 | 0.306 |
| 0.50 | 0.142 | 0.194 | 0.232 | 0.282 | 0.346 |
| 0.79 | 0.133 | 0.193 | 0.248 | 0.300 | 0.378 |
| 1.24 | 0.116 | 0.168 | 0.230 | 0.285 | 0.363 |
| 1.98 | 0.125 | 0.182 | 0.239 | 0.285 | 0.376 |
| 3.03 | 0.120 | 0.178 | 0.253 | 0.297 | 0.385 |
| 4.02 | 0.124 | 0.184 | 0.260 | 0.298 | 0.394 |
| 5.01 | 0.126 | 0.182 | 0.267 | 0.309 | 0.405 |
| 6.00 | 0.124 | 0.185 | 0.277 | 0.303 | 0.437 |
| 6.99 | 0.124 | 0.184 | 0.275 | 0.335 | 0.422 |
| 8.04 | 0.123 | 0.179 | 0.271 | 0.330 | 0.429 |

The mean squared displacement of O, in Å²:

| Time (ps) | 300 K | 350 K | 400 K | 450 K | 500 K |
| --- | --- | --- | --- | --- | --- |
| 0.05 | 0.057 | 0.069 | 0.077 | 0.087 | 0.096 |
| 0.10 | 0.145 | 0.179 | 0.204 | 0.230 | 0.259 |
| 0.15 | 0.194 | 0.248 | 0.286 | 0.326 | 0.377 |
| 0.20 | 0.210 | 0.277 | 0.324 | 0.376 | 0.444 |
| 0.30 | 0.223 | 0.307 | 0.363 | 0.434 | 0.524 |
| 0.50 | 0.225 | 0.321 | 0.390 | 0.478 | 0.595 |
| 0.79 | 0.211 | 0.317 | 0.411 | 0.505 | 0.646 |
| 1.24 | 0.194 | 0.289 | 0.399 | 0.502 | 0.647 |
| 1.98 | 0.205 | 0.307 | 0.416 | 0.516 | 0.684 |
| 3.03 | 0.198 | 0.303 | 0.440 | 0.540 | 0.716 |
| 4.02 | 0.205 | 0.310 | 0.454 | 0.558 | 0.751 |
| 5.01 | 0.205 | 0.306 | 0.463 | 0.575 | 0.780 |
| 6.00 | 0.203 | 0.309 | 0.483 | 0.586 | 0.842 |
| 6.99 | 0.204 | 0.304 | 0.482 | 0.633 | 0.839 |
| 8.04 | 0.204 | 0.307 | 0.479 | 0.647 | 0.859 |

The mean squared displacement of Na, in Å²:

| Time (ps) | 300 K | 350 K | 400 K | 450 K | 500 K |
| --- | --- | --- | --- | --- | --- |
| 0.05 | 0.063 | 0.075 | 0.088 | 0.096 | 0.108 |
| 0.10 | 0.144 | 0.173 | 0.206 | 0.228 | 0.265 |
| 0.15 | 0.165 | 0.204 | 0.246 | 0.281 | 0.340 |
| 0.20 | 0.175 | 0.216 | 0.261 | 0.307 | 0.380 |
| 0.30 | 0.192 | 0.237 | 0.287 | 0.338 | 0.431 |
| 0.50 | 0.190 | 0.241 | 0.297 | 0.352 | 0.464 |
| 0.79 | 0.186 | 0.239 | 0.312 | 0.370 | 0.491 |
| 1.24 | 0.163 | 0.215 | 0.276 | 0.350 | 0.476 |
| 1.98 | 0.176 | 0.224 | 0.294 | 0.350 | 0.481 |
| 3.03 | 0.172 | 0.219 | 0.294 | 0.343 | 0.488 |
| 4.02 | 0.176 | 0.232 | 0.296 | 0.356 | 0.489 |
| 5.01 | 0.169 | 0.223 | 0.297 | 0.354 | 0.500 |
| 6.00 | 0.177 | 0.221 | 0.307 | 0.331 | 0.522 |
| 6.99 | 0.172 | 0.226 | 0.294 | 0.351 | 0.492 |
| 8.04 | 0.173 | 0.237 | 0.313 | 0.372 | 0.519 |

The mean squared displacement of Hg, in Å²:

| Time (ps) | 300 K | 350 K | 400 K | 450 K | 500 K |
| --- | --- | --- | --- | --- | --- |
| 0.05 | 0.009 | 0.011 | 0.012 | 0.014 | 0.014 |
| 0.10 | 0.033 | 0.037 | 0.042 | 0.048 | 0.050 |
| 0.15 | 0.064 | 0.074 | 0.082 | 0.094 | 0.098 |
| 0.20 | 0.099 | 0.114 | 0.127 | 0.147 | 0.152 |
| 0.30 | 0.163 | 0.189 | 0.212 | 0.248 | 0.259 |
| 0.50 | 0.225 | 0.277 | 0.317 | 0.384 | 0.412 |
| 0.79 | 0.161 | 0.240 | 0.306 | 0.389 | 0.458 |
| 1.24 | 0.122 | 0.167 | 0.243 | 0.316 | 0.409 |
| 1.98 | 0.156 | 0.212 | 0.278 | 0.338 | 0.451 |
| 3.03 | 0.140 | 0.199 | 0.278 | 0.337 | 0.452 |
| 4.02 | 0.151 | 0.195 | 0.285 | 0.343 | 0.479 |
| 5.01 | 0.148 | 0.198 | 0.290 | 0.352 | 0.463 |
| 6.00 | 0.140 | 0.190 | 0.301 | 0.335 | 0.478 |
| 6.99 | 0.143 | 0.199 | 0.291 | 0.350 | 0.496 |
| 8.04 | 0.143 | 0.206 | 0.277 | 0.372 | 0.505 |

U is the variance of an atom's position along one direction, for the atoms that kept to one site, with their mean position over each picosecond within 1 Å of it, and B = 8π²U is the thermal factor that diffraction would measure. Their errors are from the scatter among copies of one site, and from how far the run was off its temperature, and are doubled, since the copies don't move independently. The counts and the furthest move compare an atom's mean position in the last picosecond with that in the first, so they leave out vibration and fast turning. D is a sixth of the slope of the mean squared displacement, between a tenth and four tenths of the run. It is resolved if it's over three times its error, from resampling the atoms, and ten atoms went beyond 2 Å, or if it's over twice its error and five went beyond 6 Å. The element then diffuses if two went beyond 6 Å, and otherwise D is an upper limit. Short of that, it changes place if any atom went beyond 2 Å, and strays if over a quarter of its atoms didn't keep to one site. Otherwise it vibrates, off its site if half its atoms ended over 0.5 Å from any.

| T (K) | Element | Atoms | Kept one site | Median from a site (Å) | U (Å²) | B (Å²) | Over 2 Å | Over 6 Å | Furthest (Å) | D (cm²/s) | Verdict |
| --- | --- | --- | --- | --- | --- | --- | --- | --- | --- | --- | --- |
| 300 | H | 16 | 16 | 0.09 | 0.0272 ± 0.0013 | 2.14 ± 0.11 | 0 | 0 | 0.2 | not resolved | vibrates |
| 300 | N | 96 | 96 | 0.06 | 0.0204 ± 0.0004 | 1.61 ± 0.03 | 0 | 0 | 0.2 | not resolved | vibrates |
| 300 | O | 304 | 304 | 0.08 | 0.0334 ± 0.0004 | 2.64 ± 0.03 | 0 | 0 | 0.3 | not resolved | vibrates |
| 300 | Na | 48 | 48 | 0.08 | 0.0288 ± 0.0007 | 2.28 ± 0.06 | 0 | 0 | 0.3 | not resolved | vibrates |
| 300 | Hg | 32 | 32 | 0.07 | 0.0243 ± 0.0012 | 1.92 ± 0.10 | 0 | 0 | 0.3 | not resolved | vibrates |
| 350 | H | 16 | 16 | 0.14 | 0.0388 ± 0.0022 | 3.06 ± 0.18 | 0 | 0 | 0.3 | not resolved | vibrates |
| 350 | N | 96 | 96 | 0.09 | 0.0295 ± 0.0013 | 2.33 ± 0.10 | 0 | 0 | 0.4 | not resolved | vibrates |
| 350 | O | 304 | 296 | 0.14 | 0.0491 ± 0.0018 | 3.88 ± 0.15 | 0 | 0 | 0.7 | not resolved | vibrates |
| 350 | Na | 48 | 48 | 0.12 | 0.0373 ± 0.0015 | 2.94 ± 0.12 | 0 | 0 | 0.4 | not resolved | vibrates |
| 350 | Hg | 32 | 32 | 0.13 | 0.0326 ± 0.0022 | 2.58 ± 0.17 | 0 | 0 | 0.3 | not resolved | vibrates |
| 400 | H | 16 | 16 | 0.19 | 0.0504 ± 0.0045 | 3.98 ± 0.36 | 0 | 0 | 0.4 | not resolved | vibrates |
| 400 | N | 96 | 89 | 0.15 | 0.0397 ± 0.0024 | 3.14 ± 0.19 | 0 | 0 | 1.0 | not resolved | vibrates |
| 400 | O | 304 | 269 | 0.20 | 0.0641 ± 0.0035 | 5.06 ± 0.28 | 5 | 0 | 2.5 | not resolved | changes place |
| 400 | Na | 48 | 48 | 0.17 | 0.0488 ± 0.0028 | 3.85 ± 0.22 | 0 | 0 | 0.4 | not resolved | vibrates |
| 400 | Hg | 32 | 32 | 0.17 | 0.0462 ± 0.0040 | 3.65 ± 0.32 | 0 | 0 | 0.7 | not resolved | vibrates |
| 450 | H | 16 | 16 | 0.19 | 0.0618 ± 0.0039 | 4.88 ± 0.31 | 0 | 0 | 0.5 | not resolved | vibrates |
| 450 | N | 96 | 91 | 0.17 | 0.0477 ± 0.0017 | 3.77 ± 0.14 | 0 | 0 | 0.9 | not resolved | vibrates |
| 450 | O | 304 | 259 | 0.23 | 0.0764 ± 0.0013 | 6.03 ± 0.11 | 7 | 0 | 2.6 | not resolved | changes place |
| 450 | Na | 48 | 48 | 0.19 | 0.0581 ± 0.0016 | 4.59 ± 0.13 | 0 | 0 | 0.5 | not resolved | vibrates |
| 450 | Hg | 32 | 32 | 0.20 | 0.0572 ± 0.0046 | 4.51 ± 0.36 | 0 | 0 | 0.8 | not resolved | vibrates |
| 500 | H | 16 | 13 | 0.31 | 0.0836 ± 0.0051 | 6.60 ± 0.40 | 1 | 0 | 2.5 | not resolved | changes place |
| 500 | N | 96 | 85 | 0.23 | 0.0655 ± 0.0022 | 5.17 ± 0.17 | 0 | 0 | 1.3 | not resolved | vibrates |
| 500 | O | 304 | 219 | 0.31 | 0.1031 ± 0.0025 | 8.14 ± 0.20 | 18 | 0 | 3.2 | at most 5.10e-7 ± 7.54e-8 | changes place |
| 500 | Na | 48 | 48 | 0.23 | 0.0824 ± 0.0036 | 6.50 ± 0.29 | 0 | 0 | 0.8 | not resolved | vibrates |
| 500 | Hg | 32 | 29 | 0.26 | 0.0786 ± 0.0058 | 6.21 ± 0.46 | 0 | 0 | 1.0 | not resolved | vibrates |

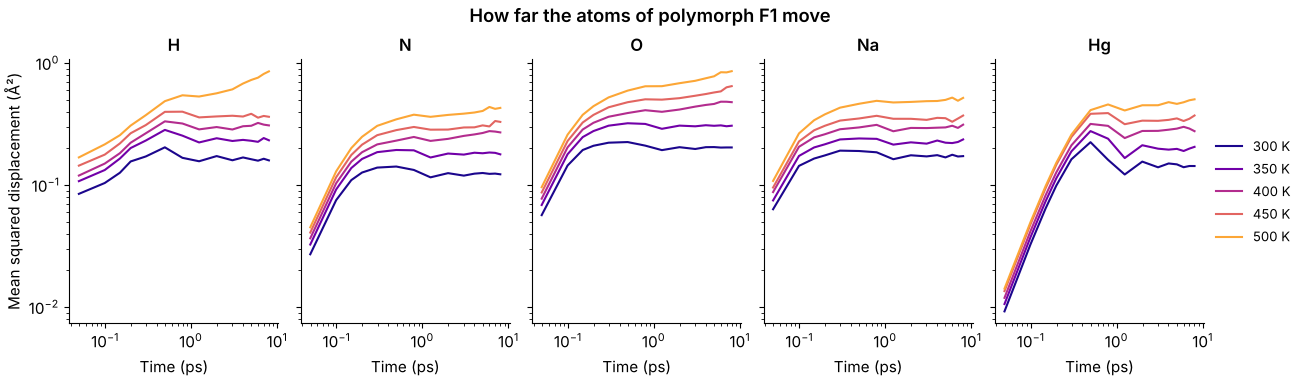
Each element's mean squared displacement against time in polymorph F1, with no defects put in. A level line is bounded motion, such as vibration or a group's turning, and one that keeps rising is hopping, diffusion or the sliding of layers or chains.

### Radial distributions

g(r) is the density of one element's atoms at a distance r from another's, over their mean density. It was gathered in the mean cell in steps of 0.05 Å, and is printed in steps of 0.1 Å from the first that isn't empty.

At 300 K:

| r (Å) | H–H | H–N | H–O | H–Na | H–Hg | N–N | N–O | N–Na | N–Hg | O–O | O–Na | O–Hg | Na–Na | Na–Hg | Hg–Hg |
| --- | --- | --- | --- | --- | --- | --- | --- | --- | --- | --- | --- | --- | --- | --- | --- |
| 0.95 | 0 | 0 | 15.99 | 0 | 0 | 0 | 0 | 0 | 0 | 0 | 0 | 0 | 0 | 0 | 0 |
| 1.05 | 0 | 0 | 1.32 | 0 | 0 | 0 | 0 | 0 | 0 | 0 | 0 | 0 | 0 | 0 | 0 |
| 1.15 | 0 | 0 | 0 | 0 | 0 | 0 | 0.97 | 0 | 0 | 0 | 0 | 0 | 0 | 0 | 0 |
| 1.25 | 0 | 0 | 0 | 0 | 0 | 0 | 28.12 | 0 | 0 | 0 | 0 | 0 | 0 | 0 | 0 |
| 1.35 | 0 | 0 | 0 | 0 | 0 | 0 | 2.37 | 0 | 0 | 0 | 0 | 0 | 0 | 0 | 0 |
| 1.45 | 0 | 0 | 0 | 0 | 0 | 0 | 0 | 0 | 0 | 0 | 0 | 0 | 0 | 0 | 0 |
| 1.55 | 0 | 0 | 0.03 | 0 | 0 | 0 | 0 | 0 | 0 | 0 | 0 | 0 | 0 | 0 | 0 |
| 1.65 | 0 | 0 | 0.09 | 0 | 0 | 0 | 0 | 0 | 0 | 0 | 0 | 0 | 0 | 0 | 0 |
| 1.75 | 0 | 0 | 0.63 | 0 | 0 | 0 | 0 | 0 | 0 | 0 | 0 | 0 | 0 | 0 | 0 |
| 1.85 | 0 | 0 | 0.96 | 0 | 0 | 0 | 0 | 0 | 0 | 0 | 0 | 0 | 0 | 0 | 0 |
| 1.95 | 0 | 0 | 1.14 | 0 | 0 | 0 | 0 | 0 | 0 | 0 | 0 | 0.02 | 0 | 0 | 0 |
| 2.05 | 0 | 0 | 0.87 | 0 | 0 | 0 | 0 | 0 | 0 | 0.19 | 0.04 | 1.28 | 0 | 0 | 0 |
| 2.15 | 0 | 0 | 0.48 | 0 | 0 | 0 | 0 | 0 | 0 | 5.10 | 0.55 | 3.37 | 0 | 0 | 0 |
| 2.25 | 0 | 0.05 | 0.36 | 0 | 0.07 | 0 | 0 | 0 | 0 | 1.34 | 2.10 | 2.21 | 0 | 0 | 0 |
| 2.35 | 0 | 0.27 | 0.34 | 0.04 | 1.21 | 0 | 0 | 0 | 0 | 0 | 3.85 | 1.82 | 0 | 0 | 0 |
| 2.45 | 0 | 0.66 | 0.55 | 0.12 | 9.06 | 0 | 0.01 | 0 | 0 | 0.01 | 4.20 | 1.98 | 0 | 0 | 0 |
| 2.55 | 0 | 1.54 | 0.61 | 0.85 | 19.37 | 0 | 0.03 | 0.01 | 0 | 0.08 | 3.11 | 2.27 | 0 | 0 | 0 |
| 2.65 | 0 | 2.16 | 0.82 | 1.92 | 12.88 | 0 | 0.09 | 0.13 | 0.01 | 0.28 | 2.22 | 2.17 | 0 | 0 | 0 |
| 2.75 | 0 | 2.39 | 1.04 | 2.80 | 3.71 | 0 | 0.18 | 0.86 | 0.16 | 0.64 | 1.38 | 1.77 | 0 | 0 | 0 |
| 2.85 | 0 | 2.21 | 1.18 | 2.87 | 0.61 | 0.01 | 0.29 | 2.01 | 1.50 | 1.10 | 0.99 | 1.43 | 0 | 0 | 0 |
| 2.95 | 0 | 1.76 | 1.16 | 1.96 | 0.17 | 0.01 | 0.46 | 3.23 | 4.04 | 1.49 | 0.75 | 1.31 | 0.02 | 0 | 0 |
| 3.05 | 0 | 1.06 | 0.96 | 1.38 | 0 | 0.09 | 0.62 | 3.84 | 4.81 | 1.64 | 0.61 | 1.05 | 0 | 0 | 0 |
| 3.15 | 0 | 0.58 | 0.79 | 0.58 | 0 | 0.39 | 0.91 | 4.10 | 3.77 | 1.72 | 0.49 | 0.93 | 0.02 | 0 | 0 |
| 3.25 | 0 | 0.35 | 0.73 | 0.26 | 0 | 0.67 | 1.08 | 3.90 | 3.05 | 1.55 | 0.43 | 0.64 | 0.13 | 0 | 0.14 |
| 3.35 | 0 | 0.17 | 0.62 | 0.09 | 0 | 1.14 | 1.25 | 3.35 | 2.27 | 1.39 | 0.43 | 0.55 | 0.30 | 0.07 | 0.63 |
| 3.45 | 0 | 0.05 | 0.85 | 0.11 | 0 | 1.19 | 1.39 | 2.47 | 1.54 | 1.15 | 0.42 | 0.49 | 0.73 | 0.17 | 3.05 |
| 3.55 | 0 | 0.06 | 0.98 | 0.24 | 0 | 1.32 | 1.39 | 1.59 | 1.27 | 0.98 | 0.46 | 0.46 | 1.48 | 0.52 | 3.94 |
| 3.65 | 0 | 0.05 | 1.12 | 0.38 | 0 | 1.34 | 1.31 | 0.87 | 0.79 | 0.86 | 0.57 | 0.48 | 1.91 | 1.05 | 3.20 |
| 3.75 | 0 | 0.33 | 1.23 | 0.62 | 0 | 1.28 | 1.43 | 0.39 | 0.53 | 0.76 | 0.66 | 0.62 | 1.75 | 1.74 | 1.07 |
| 3.85 | 0 | 0.78 | 1.31 | 1.25 | 0 | 1.30 | 1.48 | 0.20 | 0.51 | 0.72 | 0.77 | 0.66 | 2.14 | 1.54 | 0.25 |
| 3.95 | 0 | 1.38 | 1.17 | 0.96 | 0 | 1.16 | 1.44 | 0.12 | 0.49 | 0.73 | 0.91 | 0.72 | 1.95 | 1.77 | 0.02 |
| 4.05 | 0 | 1.96 | 1.11 | 1.10 | 0 | 1.31 | 1.42 | 0.13 | 0.63 | 0.77 | 1.13 | 0.94 | 1.55 | 1.67 | 0 |
| 4.15 | 0 | 2.26 | 1.07 | 0.89 | 0 | 1.31 | 1.32 | 0.16 | 0.64 | 0.82 | 1.40 | 1.38 | 0.99 | 1.60 | 0 |
| 4.25 | 0 | 1.94 | 1.16 | 0.54 | 0 | 1.35 | 1.21 | 0.27 | 0.66 | 0.88 | 1.51 | 1.38 | 0.77 | 1.46 | 0.04 |
| 4.35 | 0 | 1.49 | 1.25 | 0.37 | 0.04 | 1.69 | 1.13 | 0.53 | 0.80 | 0.94 | 1.45 | 1.20 | 0.42 | 1.79 | 0.02 |
| 4.45 | 0 | 1.14 | 1.32 | 0.34 | 0.27 | 1.65 | 1.03 | 0.72 | 0.84 | 1.01 | 1.24 | 1.01 | 0.30 | 1.76 | 0.19 |
| 4.55 | 0 | 0.96 | 1.36 | 0.27 | 0.54 | 1.54 | 0.93 | 0.92 | 0.80 | 1.09 | 1.08 | 0.93 | 0.50 | 2.09 | 0.31 |
| 4.65 | 0 | 1.29 | 1.09 | 0.43 | 1.10 | 1.41 | 0.90 | 1.01 | 0.83 | 1.16 | 0.99 | 0.96 | 0.90 | 1.89 | 0.92 |
| 4.75 | 0 | 1.57 | 0.85 | 0.66 | 1.40 | 1.27 | 0.95 | 0.95 | 0.96 | 1.22 | 0.98 | 1.00 | 1.13 | 1.67 | 1.15 |
| 4.85 | 0 | 1.43 | 0.70 | 0.85 | 1.18 | 1.17 | 0.94 | 0.81 | 1.08 | 1.29 | 0.98 | 1.03 | 1.26 | 1.38 | 1.49 |
| 4.95 | 0 | 1.18 | 0.65 | 0.99 | 1.07 | 1.13 | 0.95 | 0.69 | 1.09 | 1.25 | 1.02 | 1.07 | 1.31 | 1.21 | 1.34 |
| 5.05 | 0 | 1.00 | 0.72 | 1.36 | 0.64 | 1.08 | 0.95 | 0.80 | 0.98 | 1.25 | 1.00 | 1.13 | 1.30 | 1.04 | 0.61 |
| 5.15 | 0.06 | 0.86 | 0.95 | 1.15 | 0.40 | 1.14 | 0.92 | 0.80 | 0.76 | 1.14 | 1.02 | 1.10 | 0.86 | 1.07 | 0.38 |
| 5.25 | 0.27 | 1.12 | 1.12 | 1.47 | 0.10 | 1.11 | 0.93 | 0.93 | 0.58 | 1.03 | 1.03 | 1.03 | 0.63 | 1.32 | 0.36 |
| 5.35 | 0.37 | 1.47 | 1.26 | 1.31 | 0.01 | 1.01 | 0.97 | 1.04 | 0.60 | 0.93 | 1.03 | 0.96 | 0.42 | 1.24 | 0.49 |
| 5.45 | 0.76 | 1.65 | 1.20 | 1.32 | 0 | 1.00 | 1.05 | 1.21 | 0.69 | 0.87 | 0.97 | 0.90 | 0.40 | 1.37 | 0.59 |
| 5.55 | 1.66 | 1.80 | 1.19 | 1.23 | 0.01 | 0.84 | 1.08 | 1.29 | 0.73 | 0.86 | 0.93 | 0.87 | 0.46 | 1.34 | 0.96 |
| 5.65 | 2.64 | 1.31 | 0.95 | 1.27 | 0.02 | 0.76 | 1.08 | 1.31 | 0.96 | 0.81 | 0.90 | 0.90 | 0.71 | 1.25 | 0.87 |
| 5.75 | 3.73 | 1.09 | 0.95 | 1.34 | 0.08 | 0.67 | 1.04 | 1.14 | 1.02 | 0.84 | 0.83 | 0.90 | 1.00 | 1.31 | 0.94 |
| 5.85 | 2.99 | 0.84 | 0.96 | 1.57 | 0.13 | 0.66 | 1.00 | 1.04 | 1.17 | 0.85 | 0.82 | 0.89 | 1.14 | 1.25 | 0.45 |
| 5.95 | 2.42 | 0.72 | 1.02 | 1.82 | 0.21 | 0.65 | 0.94 | 0.96 | 1.26 | 0.91 | 0.78 | 0.86 | 0.98 | 1.25 | 0.38 |

At 350 K:

| r (Å) | H–H | H–N | H–O | H–Na | H–Hg | N–N | N–O | N–Na | N–Hg | O–O | O–Na | O–Hg | Na–Na | Na–Hg | Hg–Hg |
| --- | --- | --- | --- | --- | --- | --- | --- | --- | --- | --- | --- | --- | --- | --- | --- |
| 0.95 | 0 | 0 | 15.24 | 0 | 0 | 0 | 0 | 0 | 0 | 0 | 0 | 0 | 0 | 0 | 0 |
| 1.05 | 0 | 0 | 2.41 | 0 | 0 | 0 | 0 | 0 | 0 | 0 | 0 | 0 | 0 | 0 | 0 |
| 1.15 | 0 | 0 | 0 | 0 | 0 | 0 | 1.25 | 0 | 0 | 0 | 0 | 0 | 0 | 0 | 0 |
| 1.25 | 0 | 0 | 0 | 0 | 0 | 0 | 28.10 | 0 | 0 | 0 | 0 | 0 | 0 | 0 | 0 |
| 1.35 | 0 | 0 | 0 | 0 | 0 | 0 | 2.67 | 0 | 0 | 0 | 0 | 0 | 0 | 0 | 0 |
| 1.45 | 0 | 0 | 0 | 0 | 0 | 0 | 0.01 | 0 | 0 | 0 | 0 | 0 | 0 | 0 | 0 |
| 1.55 | 0 | 0 | 0 | 0 | 0 | 0 | 0 | 0 | 0 | 0 | 0 | 0 | 0 | 0 | 0 |
| 1.65 | 0 | 0 | 0.05 | 0 | 0 | 0 | 0 | 0 | 0 | 0 | 0 | 0 | 0 | 0 | 0 |
| 1.75 | 0 | 0 | 0.30 | 0 | 0 | 0 | 0 | 0 | 0 | 0 | 0 | 0 | 0 | 0 | 0 |
| 1.85 | 0 | 0 | 0.76 | 0 | 0 | 0 | 0 | 0 | 0 | 0 | 0 | 0 | 0 | 0 | 0 |
| 1.95 | 0 | 0 | 0.94 | 0 | 0 | 0 | 0 | 0 | 0 | 0 | 0 | 0.08 | 0 | 0 | 0 |
| 2.05 | 0 | 0 | 0.82 | 0 | 0 | 0 | 0 | 0 | 0 | 0.22 | 0.05 | 1.39 | 0 | 0 | 0 |
| 2.15 | 0 | 0 | 0.77 | 0 | 0 | 0 | 0 | 0 | 0 | 5.08 | 0.64 | 3.27 | 0 | 0 | 0 |
| 2.25 | 0 | 0.05 | 0.53 | 0 | 0.07 | 0 | 0 | 0 | 0 | 1.44 | 2.19 | 2.30 | 0 | 0 | 0 |
| 2.35 | 0 | 0.18 | 0.46 | 0.14 | 2.80 | 0 | 0 | 0 | 0 | 0.01 | 3.65 | 1.80 | 0 | 0 | 0 |
| 2.45 | 0 | 0.40 | 0.57 | 0.26 | 10.34 | 0 | 0.01 | 0.01 | 0 | 0.02 | 3.96 | 1.99 | 0 | 0 | 0 |
| 2.55 | 0 | 1.13 | 0.67 | 0.54 | 17.36 | 0 | 0.03 | 0.01 | 0 | 0.10 | 3.04 | 2.27 | 0 | 0 | 0 |
| 2.65 | 0 | 1.79 | 0.71 | 1.82 | 11.03 | 0 | 0.09 | 0.17 | 0.02 | 0.29 | 2.21 | 2.09 | 0 | 0 | 0 |
| 2.75 | 0 | 1.92 | 0.90 | 2.66 | 5.55 | 0 | 0.18 | 0.80 | 0.50 | 0.67 | 1.42 | 1.66 | 0 | 0 | 0 |
| 2.85 | 0 | 1.88 | 0.92 | 2.51 | 0.81 | 0 | 0.27 | 1.88 | 1.89 | 1.07 | 1.10 | 1.59 | 0 | 0 | 0 |
| 2.95 | 0 | 1.80 | 1.05 | 2.02 | 0.18 | 0.01 | 0.40 | 3.05 | 3.67 | 1.36 | 0.79 | 1.27 | 0 | 0 | 0 |
| 3.05 | 0 | 1.36 | 1.04 | 1.16 | 0 | 0.04 | 0.59 | 3.87 | 4.29 | 1.57 | 0.64 | 1.10 | 0 | 0 | 0 |
| 3.15 | 0 | 1.16 | 0.96 | 1.00 | 0 | 0.31 | 0.75 | 3.82 | 3.76 | 1.58 | 0.55 | 0.98 | 0.02 | 0.01 | 0 |
| 3.25 | 0 | 0.55 | 0.86 | 0.39 | 0 | 0.66 | 1.01 | 3.92 | 3.22 | 1.49 | 0.47 | 0.73 | 0.08 | 0.01 | 0.07 |
| 3.35 | 0 | 0.38 | 0.80 | 0.36 | 0 | 1.00 | 1.15 | 3.36 | 2.27 | 1.33 | 0.48 | 0.52 | 0.32 | 0.07 | 0.71 |
| 3.45 | 0 | 0.13 | 0.84 | 0.24 | 0 | 1.19 | 1.32 | 2.60 | 1.70 | 1.14 | 0.46 | 0.45 | 0.67 | 0.25 | 2.08 |
| 3.55 | 0 | 0.18 | 0.96 | 0.32 | 0 | 1.15 | 1.37 | 1.69 | 1.24 | 1.00 | 0.51 | 0.44 | 1.14 | 0.47 | 3.76 |
| 3.65 | 0 | 0.18 | 1.02 | 0.27 | 0 | 1.24 | 1.44 | 1.05 | 0.77 | 0.89 | 0.58 | 0.47 | 1.67 | 0.81 | 3.25 |
| 3.75 | 0 | 0.52 | 1.22 | 0.56 | 0 | 1.28 | 1.46 | 0.50 | 0.63 | 0.85 | 0.65 | 0.58 | 2.30 | 1.30 | 2.02 |
| 3.85 | 0 | 0.77 | 1.22 | 0.65 | 0 | 1.26 | 1.50 | 0.29 | 0.52 | 0.80 | 0.70 | 0.65 | 2.16 | 1.74 | 0.36 |
| 3.95 | 0 | 1.59 | 1.26 | 0.90 | 0 | 1.20 | 1.54 | 0.18 | 0.55 | 0.77 | 0.86 | 0.79 | 2.09 | 1.73 | 0.07 |
| 4.05 | 0 | 1.75 | 1.23 | 0.87 | 0 | 1.42 | 1.45 | 0.17 | 0.49 | 0.80 | 1.11 | 1.02 | 1.63 | 1.56 | 0 |
| 4.15 | 0 | 2.04 | 1.11 | 0.77 | 0 | 1.34 | 1.36 | 0.18 | 0.64 | 0.87 | 1.36 | 1.27 | 1.00 | 1.51 | 0 |
| 4.25 | 0 | 1.86 | 1.13 | 0.79 | 0 | 1.47 | 1.21 | 0.33 | 0.67 | 0.91 | 1.49 | 1.34 | 0.73 | 1.58 | 0 |
| 4.35 | 0 | 1.40 | 1.21 | 0.57 | 0.02 | 1.60 | 1.11 | 0.42 | 0.75 | 0.97 | 1.42 | 1.19 | 0.42 | 1.53 | 0.08 |
| 4.45 | 0 | 1.12 | 1.32 | 0.46 | 0.25 | 1.64 | 1.02 | 0.65 | 0.83 | 1.02 | 1.29 | 1.07 | 0.42 | 1.87 | 0.31 |
| 4.55 | 0 | 1.10 | 1.19 | 0.42 | 0.41 | 1.61 | 0.95 | 0.73 | 0.67 | 1.08 | 1.08 | 0.98 | 0.73 | 1.95 | 0.61 |
| 4.65 | 0 | 1.30 | 1.10 | 0.39 | 0.85 | 1.40 | 0.98 | 0.92 | 0.80 | 1.17 | 1.03 | 0.90 | 0.89 | 2.00 | 1.10 |
| 4.75 | 0 | 1.54 | 0.83 | 0.84 | 1.10 | 1.33 | 0.93 | 0.95 | 0.90 | 1.20 | 0.95 | 0.97 | 1.31 | 1.80 | 1.44 |
| 4.85 | 0 | 1.38 | 0.75 | 0.69 | 1.25 | 1.33 | 0.98 | 0.83 | 0.95 | 1.23 | 0.96 | 1.01 | 1.18 | 1.34 | 1.29 |
| 4.95 | 0 | 1.34 | 0.80 | 0.85 | 1.08 | 1.33 | 0.97 | 0.83 | 1.13 | 1.27 | 1.00 | 0.99 | 1.23 | 1.17 | 1.00 |
| 5.05 | 0 | 1.01 | 0.90 | 0.85 | 0.84 | 1.13 | 0.94 | 0.75 | 0.98 | 1.20 | 1.00 | 1.14 | 1.12 | 1.14 | 0.69 |
| 5.15 | 0 | 1.08 | 0.95 | 1.09 | 0.49 | 1.20 | 0.93 | 0.83 | 0.87 | 1.12 | 1.00 | 1.09 | 0.89 | 1.07 | 0.35 |
| 5.25 | 0.28 | 1.17 | 1.09 | 1.18 | 0.33 | 1.05 | 0.95 | 0.95 | 0.77 | 1.03 | 1.02 | 1.02 | 0.59 | 1.17 | 0.38 |
| 5.35 | 0.37 | 1.37 | 1.13 | 1.30 | 0.05 | 0.95 | 1.01 | 1.05 | 0.63 | 0.93 | 1.00 | 1.04 | 0.47 | 1.27 | 0.49 |
| 5.45 | 1.08 | 1.31 | 1.15 | 1.29 | 0.04 | 0.90 | 1.03 | 1.13 | 0.66 | 0.90 | 0.95 | 0.90 | 0.52 | 1.23 | 0.67 |
| 5.55 | 1.84 | 1.38 | 1.10 | 1.35 | 0.03 | 0.85 | 1.05 | 1.21 | 0.81 | 0.88 | 0.92 | 0.88 | 0.63 | 1.35 | 0.86 |
| 5.65 | 2.20 | 1.27 | 0.97 | 1.34 | 0.06 | 0.74 | 1.05 | 1.30 | 0.92 | 0.86 | 0.90 | 0.86 | 0.66 | 1.24 | 0.79 |
| 5.75 | 2.64 | 1.10 | 0.98 | 1.39 | 0.13 | 0.71 | 1.02 | 1.08 | 0.99 | 0.85 | 0.88 | 0.93 | 1.01 | 1.18 | 0.96 |
| 5.85 | 2.95 | 0.94 | 0.99 | 1.74 | 0.32 | 0.61 | 0.98 | 1.10 | 1.10 | 0.84 | 0.89 | 0.92 | 0.99 | 1.35 | 0.46 |
| 5.95 | 2.38 | 0.86 | 0.99 | 1.78 | 0.59 | 0.61 | 0.95 | 0.99 | 1.31 | 0.89 | 0.87 | 0.93 | 1.04 | 1.41 | 0.29 |

At 400 K:

| r (Å) | H–H | H–N | H–O | H–Na | H–Hg | N–N | N–O | N–Na | N–Hg | O–O | O–Na | O–Hg | Na–Na | Na–Hg | Hg–Hg |
| --- | --- | --- | --- | --- | --- | --- | --- | --- | --- | --- | --- | --- | --- | --- | --- |
| 0.85 | 0 | 0 | 0.05 | 0 | 0 | 0 | 0 | 0 | 0 | 0 | 0 | 0 | 0 | 0 | 0 |
| 0.95 | 0 | 0 | 15.09 | 0 | 0 | 0 | 0 | 0 | 0 | 0 | 0 | 0 | 0 | 0 | 0 |
| 1.05 | 0 | 0 | 2.64 | 0 | 0 | 0 | 0 | 0 | 0 | 0 | 0 | 0 | 0 | 0 | 0 |
| 1.15 | 0 | 0 | 0 | 0 | 0 | 0 | 1.37 | 0 | 0 | 0 | 0 | 0 | 0 | 0 | 0 |
| 1.25 | 0 | 0 | 0 | 0 | 0 | 0 | 28.20 | 0 | 0 | 0 | 0 | 0 | 0 | 0 | 0 |
| 1.35 | 0 | 0 | 0 | 0 | 0 | 0 | 2.70 | 0 | 0 | 0 | 0 | 0 | 0 | 0 | 0 |
| 1.45 | 0 | 0 | 0 | 0 | 0 | 0 | 0.01 | 0 | 0 | 0 | 0 | 0 | 0 | 0 | 0 |
| 1.55 | 0 | 0 | 0.03 | 0 | 0 | 0 | 0 | 0 | 0 | 0 | 0 | 0 | 0 | 0 | 0 |
| 1.65 | 0 | 0 | 0.07 | 0 | 0 | 0 | 0 | 0 | 0 | 0 | 0 | 0 | 0 | 0 | 0 |
| 1.75 | 0 | 0 | 0.30 | 0 | 0 | 0 | 0 | 0 | 0 | 0 | 0 | 0 | 0 | 0 | 0 |
| 1.85 | 0 | 0 | 0.52 | 0 | 0 | 0 | 0 | 0 | 0 | 0 | 0 | 0 | 0 | 0 | 0 |
| 1.95 | 0 | 0 | 0.88 | 0 | 0 | 0 | 0 | 0 | 0 | 0 | 0.01 | 0.10 | 0 | 0 | 0 |
| 2.05 | 0 | 0 | 0.79 | 0 | 0 | 0 | 0 | 0 | 0 | 0.25 | 0.10 | 1.75 | 0 | 0 | 0 |
| 2.15 | 0 | 0 | 0.78 | 0 | 0 | 0 | 0 | 0 | 0 | 5.11 | 0.69 | 2.86 | 0 | 0 | 0 |
| 2.25 | 0 | 0.02 | 0.67 | 0.05 | 0.30 | 0 | 0 | 0 | 0 | 1.44 | 2.25 | 2.24 | 0 | 0 | 0 |
| 2.35 | 0 | 0.11 | 0.62 | 0 | 3.25 | 0 | 0 | 0 | 0 | 0.01 | 3.60 | 2.03 | 0 | 0 | 0 |
| 2.45 | 0 | 0.26 | 0.57 | 0.13 | 8.83 | 0 | 0 | 0 | 0 | 0.02 | 3.70 | 2.09 | 0 | 0 | 0 |
| 2.55 | 0 | 0.95 | 0.68 | 0.75 | 18.31 | 0 | 0.03 | 0.02 | 0 | 0.13 | 2.92 | 2.10 | 0 | 0 | 0 |
| 2.65 | 0 | 1.63 | 0.69 | 1.43 | 11.71 | 0 | 0.08 | 0.27 | 0.04 | 0.32 | 2.22 | 2.00 | 0 | 0 | 0 |
| 2.75 | 0 | 1.88 | 0.84 | 1.66 | 4.62 | 0 | 0.19 | 0.95 | 0.56 | 0.68 | 1.57 | 1.63 | 0 | 0 | 0 |
| 2.85 | 0 | 1.88 | 0.91 | 2.46 | 1.05 | 0.01 | 0.27 | 2.09 | 2.21 | 1.05 | 1.12 | 1.45 | 0 | 0 | 0 |
| 2.95 | 0 | 1.73 | 0.99 | 1.99 | 0.27 | 0 | 0.43 | 2.88 | 3.43 | 1.30 | 0.85 | 1.34 | 0 | 0 | 0 |
| 3.05 | 0 | 1.27 | 1.02 | 1.83 | 0.17 | 0.10 | 0.58 | 3.33 | 3.98 | 1.53 | 0.68 | 1.05 | 0.02 | 0 | 0 |
| 3.15 | 0 | 1.30 | 0.91 | 1.12 | 0 | 0.24 | 0.79 | 3.86 | 3.51 | 1.52 | 0.58 | 0.91 | 0.05 | 0 | 0.08 |
| 3.25 | 0 | 0.78 | 0.91 | 0.51 | 0 | 0.69 | 0.93 | 3.82 | 2.95 | 1.45 | 0.52 | 0.77 | 0.06 | 0.07 | 0.07 |
| 3.35 | 0 | 0.38 | 0.86 | 0.30 | 0 | 0.95 | 1.09 | 3.52 | 2.45 | 1.28 | 0.47 | 0.64 | 0.42 | 0.09 | 1.16 |
| 3.45 | 0 | 0.35 | 0.91 | 0.26 | 0 | 1.10 | 1.30 | 2.57 | 1.73 | 1.18 | 0.46 | 0.47 | 0.73 | 0.29 | 2.16 |
| 3.55 | 0 | 0.25 | 0.86 | 0.24 | 0 | 1.24 | 1.30 | 1.77 | 1.26 | 1.03 | 0.50 | 0.55 | 1.28 | 0.48 | 4.10 |
| 3.65 | 0 | 0.29 | 0.96 | 0.56 | 0 | 1.20 | 1.44 | 1.05 | 0.90 | 0.92 | 0.54 | 0.56 | 1.94 | 1.02 | 2.81 |
| 3.75 | 0 | 0.54 | 1.22 | 0.57 | 0 | 1.23 | 1.46 | 0.64 | 0.66 | 0.83 | 0.59 | 0.50 | 1.91 | 1.32 | 1.47 |
| 3.85 | 0 | 0.93 | 1.14 | 0.90 | 0 | 1.32 | 1.49 | 0.36 | 0.52 | 0.81 | 0.71 | 0.58 | 2.04 | 1.42 | 0.57 |
| 3.95 | 0 | 1.35 | 1.30 | 0.91 | 0.02 | 1.33 | 1.51 | 0.25 | 0.60 | 0.79 | 0.87 | 0.76 | 1.89 | 1.54 | 0.10 |
| 4.05 | 0 | 1.91 | 1.16 | 0.61 | 0 | 1.25 | 1.49 | 0.24 | 0.61 | 0.80 | 1.13 | 1.08 | 1.57 | 1.64 | 0.05 |
| 4.15 | 0 | 1.83 | 1.12 | 0.87 | 0 | 1.35 | 1.39 | 0.25 | 0.67 | 0.89 | 1.41 | 1.30 | 1.15 | 1.45 | 0.04 |
| 4.25 | 0 | 1.73 | 1.18 | 0.75 | 0.09 | 1.54 | 1.29 | 0.35 | 0.66 | 0.92 | 1.49 | 1.29 | 0.81 | 1.51 | 0.04 |
| 4.35 | 0 | 1.43 | 1.21 | 0.65 | 0.18 | 1.58 | 1.16 | 0.43 | 0.71 | 0.97 | 1.44 | 1.13 | 0.56 | 1.55 | 0.27 |
| 4.45 | 0 | 1.28 | 1.27 | 0.44 | 0.33 | 1.55 | 1.07 | 0.55 | 0.76 | 1.05 | 1.30 | 1.09 | 0.76 | 1.64 | 0.35 |
| 4.55 | 0 | 1.22 | 1.29 | 0.60 | 0.46 | 1.58 | 0.98 | 0.65 | 0.82 | 1.08 | 1.10 | 0.96 | 0.79 | 1.85 | 0.65 |
| 4.65 | 0 | 1.25 | 1.10 | 0.43 | 0.71 | 1.44 | 0.93 | 0.75 | 0.82 | 1.14 | 0.98 | 0.98 | 0.96 | 1.69 | 1.12 |
| 4.75 | 0 | 1.40 | 0.91 | 0.62 | 0.87 | 1.39 | 0.92 | 0.88 | 0.84 | 1.21 | 0.90 | 0.92 | 0.99 | 1.66 | 0.79 |
| 4.85 | 0 | 1.48 | 0.92 | 0.92 | 1.02 | 1.30 | 0.94 | 0.89 | 0.97 | 1.22 | 0.95 | 0.97 | 1.16 | 1.65 | 1.03 |
| 4.95 | 0 | 1.38 | 0.85 | 0.94 | 1.07 | 1.30 | 0.93 | 0.75 | 0.93 | 1.24 | 1.01 | 1.05 | 1.19 | 1.21 | 0.96 |
| 5.05 | 0.06 | 1.12 | 0.94 | 0.87 | 0.77 | 1.23 | 0.95 | 0.86 | 0.90 | 1.18 | 0.98 | 1.08 | 0.98 | 1.17 | 0.70 |
| 5.15 | 0.12 | 1.10 | 0.95 | 0.78 | 0.42 | 1.21 | 0.94 | 0.88 | 0.90 | 1.12 | 0.98 | 1.07 | 0.93 | 1.12 | 0.58 |
| 5.25 | 0.22 | 1.08 | 1.00 | 1.22 | 0.46 | 1.11 | 0.95 | 0.98 | 0.80 | 1.06 | 1.01 | 1.09 | 0.67 | 1.31 | 0.45 |
| 5.35 | 0.75 | 1.18 | 1.16 | 1.00 | 0.20 | 0.97 | 0.99 | 1.01 | 0.77 | 0.99 | 0.95 | 1.04 | 0.43 | 1.28 | 0.62 |
| 5.45 | 1.04 | 1.09 | 1.06 | 1.07 | 0.14 | 0.94 | 1.05 | 1.12 | 0.84 | 0.91 | 0.96 | 0.97 | 0.51 | 1.32 | 0.73 |
| 5.55 | 1.95 | 1.35 | 1.04 | 1.45 | 0.13 | 0.84 | 1.03 | 1.19 | 0.89 | 0.86 | 0.96 | 0.97 | 0.68 | 1.36 | 0.61 |
| 5.65 | 2.22 | 1.19 | 0.94 | 1.29 | 0.08 | 0.70 | 1.06 | 1.19 | 0.94 | 0.84 | 0.93 | 0.88 | 0.75 | 1.34 | 0.77 |
| 5.75 | 2.76 | 1.17 | 0.93 | 1.51 | 0.27 | 0.62 | 1.03 | 1.15 | 1.02 | 0.84 | 0.89 | 0.85 | 0.79 | 1.29 | 0.85 |
| 5.85 | 2.30 | 1.05 | 0.96 | 1.55 | 0.46 | 0.60 | 1.00 | 1.07 | 1.08 | 0.86 | 0.90 | 0.91 | 0.90 | 1.27 | 0.41 |
| 5.95 | 1.57 | 1.03 | 1.03 | 1.85 | 0.53 | 0.65 | 0.94 | 0.97 | 1.12 | 0.89 | 0.84 | 0.94 | 1.03 | 1.36 | 0.44 |

At 450 K:

| r (Å) | H–H | H–N | H–O | H–Na | H–Hg | N–N | N–O | N–Na | N–Hg | O–O | O–Na | O–Hg | Na–Na | Na–Hg | Hg–Hg |
| --- | --- | --- | --- | --- | --- | --- | --- | --- | --- | --- | --- | --- | --- | --- | --- |
| 0.95 | 0 | 0 | 14.38 | 0 | 0 | 0 | 0 | 0 | 0 | 0 | 0 | 0 | 0 | 0 | 0 |
| 1.05 | 0 | 0 | 3.45 | 0 | 0 | 0 | 0 | 0 | 0 | 0 | 0 | 0 | 0 | 0 | 0 |
| 1.15 | 0 | 0 | 0 | 0 | 0 | 0 | 1.64 | 0 | 0 | 0 | 0 | 0 | 0 | 0 | 0 |
| 1.25 | 0 | 0 | 0 | 0 | 0 | 0 | 27.39 | 0 | 0 | 0 | 0 | 0 | 0 | 0 | 0 |
| 1.35 | 0 | 0 | 0 | 0 | 0 | 0 | 3.40 | 0 | 0 | 0 | 0 | 0 | 0 | 0 | 0 |
| 1.45 | 0 | 0 | 0 | 0 | 0 | 0 | 0.01 | 0 | 0 | 0 | 0 | 0 | 0 | 0 | 0 |
| 1.55 | 0 | 0 | 0.02 | 0 | 0 | 0 | 0 | 0 | 0 | 0 | 0 | 0 | 0 | 0 | 0 |
| 1.65 | 0 | 0 | 0.16 | 0 | 0 | 0 | 0 | 0 | 0 | 0 | 0 | 0 | 0 | 0 | 0 |
| 1.75 | 0 | 0 | 0.48 | 0 | 0 | 0 | 0 | 0 | 0 | 0 | 0 | 0 | 0 | 0 | 0 |
| 1.85 | 0 | 0 | 0.62 | 0 | 0 | 0 | 0 | 0 | 0 | 0 | 0 | 0 | 0 | 0 | 0 |
| 1.95 | 0 | 0 | 0.73 | 0 | 0 | 0 | 0 | 0 | 0 | 0 | 0.01 | 0.15 | 0 | 0 | 0 |
| 2.05 | 0 | 0 | 0.86 | 0 | 0 | 0 | 0 | 0 | 0 | 0.35 | 0.14 | 1.70 | 0 | 0 | 0 |
| 2.15 | 0 | 0.03 | 0.71 | 0 | 0 | 0 | 0 | 0 | 0 | 4.86 | 0.77 | 2.86 | 0 | 0 | 0 |
| 2.25 | 0 | 0.05 | 0.74 | 0.05 | 0.45 | 0 | 0 | 0 | 0 | 1.61 | 2.47 | 2.47 | 0 | 0 | 0 |
| 2.35 | 0 | 0.32 | 0.62 | 0.19 | 3.57 | 0 | 0 | 0 | 0 | 0.02 | 3.45 | 1.88 | 0 | 0 | 0 |
| 2.45 | 0 | 0.75 | 0.63 | 0.39 | 10.64 | 0 | 0.01 | 0 | 0 | 0.03 | 3.38 | 2.01 | 0 | 0 | 0 |
| 2.55 | 0 | 1.39 | 0.69 | 0.67 | 14.02 | 0 | 0.03 | 0.05 | 0 | 0.15 | 2.92 | 2.00 | 0 | 0 | 0 |
| 2.65 | 0 | 1.27 | 0.69 | 1.17 | 12.36 | 0 | 0.08 | 0.31 | 0.04 | 0.36 | 2.11 | 1.94 | 0 | 0 | 0 |
| 2.75 | 0 | 1.81 | 0.86 | 1.88 | 5.39 | 0 | 0.17 | 1.03 | 0.70 | 0.69 | 1.50 | 1.81 | 0 | 0 | 0 |
| 2.85 | 0 | 1.64 | 0.86 | 2.52 | 1.78 | 0.01 | 0.29 | 2.08 | 2.26 | 1.03 | 1.14 | 1.41 | 0 | 0 | 0 |
| 2.95 | 0 | 1.55 | 0.96 | 2.18 | 0.31 | 0.04 | 0.44 | 2.71 | 3.80 | 1.28 | 0.89 | 1.40 | 0 | 0 | 0 |
| 3.05 | 0 | 1.27 | 0.98 | 1.09 | 0.08 | 0.08 | 0.53 | 3.26 | 3.91 | 1.43 | 0.70 | 1.06 | 0.02 | 0 | 0 |
| 3.15 | 0 | 1.11 | 0.90 | 1.17 | 0 | 0.29 | 0.72 | 3.51 | 3.17 | 1.44 | 0.63 | 0.91 | 0.03 | 0.01 | 0.12 |
| 3.25 | 0 | 0.75 | 0.91 | 0.64 | 0.04 | 0.49 | 0.92 | 3.72 | 2.61 | 1.37 | 0.53 | 0.75 | 0.18 | 0 | 0.14 |
| 3.35 | 0 | 0.42 | 0.86 | 0.60 | 0 | 0.76 | 1.14 | 3.37 | 2.45 | 1.30 | 0.50 | 0.64 | 0.55 | 0.13 | 0.89 |
| 3.45 | 0 | 0.41 | 0.95 | 0.52 | 0 | 0.96 | 1.21 | 2.61 | 1.86 | 1.19 | 0.52 | 0.51 | 0.77 | 0.30 | 2.11 |
| 3.55 | 0 | 0.29 | 0.90 | 0.45 | 0 | 1.24 | 1.32 | 1.81 | 1.19 | 1.02 | 0.57 | 0.50 | 1.38 | 0.53 | 3.60 |
| 3.65 | 0 | 0.48 | 0.99 | 0.57 | 0 | 1.35 | 1.39 | 1.30 | 1.04 | 0.96 | 0.55 | 0.49 | 1.66 | 1.00 | 3.32 |
| 3.75 | 0 | 0.79 | 1.14 | 0.50 | 0 | 1.32 | 1.47 | 0.72 | 0.70 | 0.86 | 0.60 | 0.52 | 1.78 | 1.18 | 1.58 |
| 3.85 | 0 | 0.73 | 1.14 | 0.66 | 0.03 | 1.34 | 1.49 | 0.44 | 0.72 | 0.85 | 0.70 | 0.61 | 1.97 | 1.42 | 0.53 |
| 3.95 | 0 | 1.16 | 1.23 | 0.71 | 0 | 1.50 | 1.49 | 0.33 | 0.56 | 0.80 | 0.89 | 0.75 | 1.94 | 1.52 | 0.17 |
| 4.05 | 0 | 1.35 | 1.16 | 0.74 | 0.07 | 1.40 | 1.53 | 0.27 | 0.46 | 0.85 | 1.15 | 1.03 | 1.72 | 1.55 | 0.09 |
| 4.15 | 0 | 1.63 | 1.14 | 0.52 | 0.14 | 1.41 | 1.43 | 0.32 | 0.59 | 0.88 | 1.33 | 1.35 | 1.00 | 1.74 | 0.04 |
| 4.25 | 0 | 1.72 | 1.21 | 0.60 | 0.21 | 1.41 | 1.26 | 0.33 | 0.59 | 0.94 | 1.40 | 1.26 | 0.92 | 1.63 | 0.09 |
| 4.35 | 0 | 1.46 | 1.26 | 0.69 | 0.21 | 1.52 | 1.18 | 0.42 | 0.76 | 0.97 | 1.39 | 1.15 | 0.67 | 1.66 | 0.12 |
| 4.45 | 0 | 1.42 | 1.25 | 0.56 | 0.31 | 1.52 | 1.11 | 0.57 | 0.63 | 1.04 | 1.31 | 1.03 | 0.58 | 1.56 | 0.31 |
| 4.55 | 0 | 1.41 | 1.15 | 0.54 | 0.54 | 1.64 | 1.02 | 0.71 | 0.74 | 1.09 | 1.08 | 1.03 | 0.62 | 1.79 | 0.71 |
| 4.65 | 0 | 1.62 | 1.13 | 0.53 | 0.72 | 1.47 | 0.98 | 0.75 | 0.79 | 1.15 | 1.05 | 0.99 | 0.81 | 1.90 | 0.86 |
| 4.75 | 0 | 1.34 | 0.97 | 0.56 | 0.74 | 1.34 | 0.95 | 0.83 | 0.92 | 1.18 | 0.96 | 0.91 | 0.93 | 1.46 | 1.15 |
| 4.85 | 0 | 1.35 | 0.94 | 0.67 | 0.94 | 1.29 | 0.93 | 0.88 | 0.92 | 1.21 | 1.00 | 1.00 | 1.02 | 1.53 | 0.84 |
| 4.95 | 0 | 1.37 | 0.86 | 0.93 | 0.83 | 1.30 | 0.95 | 0.84 | 1.01 | 1.21 | 0.95 | 1.01 | 1.11 | 1.29 | 0.89 |
| 5.05 | 0 | 1.40 | 1.01 | 0.99 | 0.81 | 1.26 | 0.95 | 0.87 | 1.01 | 1.17 | 0.98 | 0.99 | 0.89 | 1.38 | 0.73 |
| 5.15 | 0.29 | 1.19 | 1.02 | 1.06 | 0.48 | 1.16 | 0.94 | 0.91 | 0.85 | 1.11 | 1.00 | 1.10 | 1.02 | 1.10 | 0.62 |
| 5.25 | 0.50 | 1.16 | 1.07 | 1.23 | 0.34 | 1.03 | 0.95 | 0.92 | 0.88 | 1.02 | 0.99 | 1.05 | 0.76 | 1.18 | 0.55 |
| 5.35 | 0.70 | 1.27 | 1.10 | 1.22 | 0.22 | 1.03 | 0.98 | 1.05 | 0.80 | 0.95 | 0.95 | 1.03 | 0.65 | 1.15 | 0.65 |
| 5.45 | 1.30 | 1.36 | 1.05 | 1.29 | 0.20 | 0.87 | 0.98 | 1.06 | 0.85 | 0.92 | 0.97 | 0.99 | 0.67 | 1.25 | 0.69 |
| 5.55 | 1.56 | 1.15 | 1.01 | 1.21 | 0.23 | 0.79 | 1.03 | 1.14 | 0.92 | 0.90 | 0.96 | 0.93 | 0.71 | 1.24 | 0.67 |
| 5.65 | 2.19 | 1.13 | 0.96 | 1.45 | 0.13 | 0.71 | 1.01 | 1.08 | 0.91 | 0.86 | 0.95 | 0.89 | 0.77 | 1.22 | 0.66 |
| 5.75 | 1.88 | 1.00 | 0.98 | 1.33 | 0.23 | 0.68 | 0.97 | 1.14 | 1.08 | 0.87 | 0.89 | 0.93 | 0.82 | 1.28 | 0.67 |
| 5.85 | 2.09 | 1.00 | 1.06 | 1.62 | 0.41 | 0.66 | 0.96 | 1.06 | 1.18 | 0.88 | 0.92 | 0.92 | 0.85 | 1.38 | 0.43 |
| 5.95 | 1.93 | 0.95 | 0.99 | 1.53 | 0.58 | 0.66 | 0.92 | 1.11 | 1.11 | 0.88 | 0.86 | 0.94 | 0.85 | 1.40 | 0.58 |

At 500 K:

| r (Å) | H–H | H–N | H–O | H–Na | H–Hg | N–N | N–O | N–Na | N–Hg | O–O | O–Na | O–Hg | Na–Na | Na–Hg | Hg–Hg |
| --- | --- | --- | --- | --- | --- | --- | --- | --- | --- | --- | --- | --- | --- | --- | --- |
| 0.85 | 0 | 0 | 0.05 | 0 | 0 | 0 | 0 | 0 | 0 | 0 | 0 | 0 | 0 | 0 | 0 |
| 0.95 | 0 | 0 | 14.54 | 0 | 0 | 0 | 0 | 0 | 0 | 0 | 0 | 0 | 0 | 0 | 0 |
| 1.05 | 0 | 0 | 3.72 | 0 | 0 | 0 | 0 | 0 | 0 | 0 | 0 | 0 | 0 | 0 | 0 |
| 1.15 | 0 | 0 | 0 | 0 | 0 | 0 | 2.12 | 0 | 0 | 0 | 0 | 0 | 0 | 0 | 0 |
| 1.25 | 0 | 0 | 0 | 0 | 0 | 0 | 27.31 | 0 | 0 | 0 | 0 | 0 | 0 | 0 | 0 |
| 1.35 | 0 | 0 | 0 | 0 | 0 | 0 | 3.78 | 0 | 0 | 0 | 0 | 0 | 0 | 0 | 0 |
| 1.45 | 0 | 0 | 0 | 0 | 0 | 0 | 0.04 | 0 | 0 | 0 | 0 | 0 | 0 | 0 | 0 |
| 1.55 | 0 | 0 | 0.03 | 0 | 0 | 0 | 0 | 0 | 0 | 0 | 0 | 0 | 0 | 0 | 0 |
| 1.65 | 0 | 0 | 0.12 | 0 | 0 | 0 | 0 | 0 | 0 | 0 | 0 | 0 | 0 | 0 | 0 |
| 1.75 | 0 | 0 | 0.37 | 0 | 0 | 0 | 0 | 0 | 0 | 0 | 0 | 0 | 0 | 0 | 0 |
| 1.85 | 0 | 0 | 0.67 | 0 | 0 | 0 | 0 | 0 | 0 | 0 | 0 | 0 | 0 | 0 | 0 |
| 1.95 | 0 | 0 | 0.56 | 0 | 0 | 0 | 0 | 0 | 0 | 0 | 0 | 0.23 | 0 | 0 | 0 |
| 2.05 | 0 | 0 | 0.67 | 0 | 0 | 0 | 0 | 0 | 0 | 0.48 | 0.18 | 1.77 | 0 | 0 | 0 |
| 2.15 | 0 | 0.03 | 0.68 | 0 | 0.08 | 0 | 0 | 0 | 0 | 4.64 | 0.86 | 2.90 | 0 | 0 | 0 |
| 2.25 | 0 | 0.05 | 0.74 | 0.05 | 1.09 | 0 | 0 | 0 | 0 | 1.84 | 2.36 | 2.39 | 0 | 0 | 0 |
| 2.35 | 0 | 0.28 | 0.84 | 0.14 | 4.50 | 0 | 0 | 0 | 0 | 0.05 | 3.26 | 2.10 | 0 | 0 | 0 |
| 2.45 | 0 | 0.57 | 0.60 | 0.35 | 11.96 | 0 | 0 | 0 | 0 | 0.04 | 3.28 | 2.07 | 0 | 0 | 0 |
| 2.55 | 0 | 1.26 | 0.82 | 0.53 | 16.25 | 0 | 0.03 | 0.04 | 0 | 0.16 | 2.65 | 1.95 | 0 | 0 | 0 |
| 2.65 | 0 | 1.36 | 0.73 | 1.13 | 9.37 | 0 | 0.06 | 0.32 | 0.16 | 0.36 | 2.18 | 1.83 | 0 | 0 | 0 |
| 2.75 | 0 | 1.35 | 0.95 | 1.89 | 4.71 | 0 | 0.16 | 1.00 | 0.84 | 0.65 | 1.50 | 1.72 | 0 | 0 | 0 |
| 2.85 | 0 | 1.75 | 0.85 | 1.97 | 1.57 | 0 | 0.25 | 1.84 | 2.47 | 0.95 | 1.21 | 1.50 | 0 | 0 | 0 |
| 2.95 | 0 | 1.22 | 0.96 | 1.62 | 0.69 | 0.02 | 0.39 | 2.52 | 3.84 | 1.20 | 1.00 | 1.37 | 0 | 0 | 0 |
| 3.05 | 0 | 1.39 | 0.94 | 1.48 | 0.26 | 0.09 | 0.53 | 3.08 | 3.70 | 1.31 | 0.80 | 1.08 | 0.02 | 0 | 0.04 |
| 3.15 | 0 | 0.99 | 0.85 | 1.23 | 0 | 0.21 | 0.68 | 3.63 | 2.98 | 1.36 | 0.67 | 0.94 | 0.05 | 0.03 | 0.04 |
| 3.25 | 0 | 0.62 | 0.95 | 1.08 | 0 | 0.38 | 0.89 | 3.52 | 2.64 | 1.36 | 0.66 | 0.76 | 0.20 | 0.04 | 0.34 |
| 3.35 | 0 | 0.55 | 0.83 | 0.81 | 0 | 0.66 | 0.99 | 3.33 | 2.19 | 1.22 | 0.53 | 0.63 | 0.55 | 0.07 | 1.16 |
| 3.45 | 0 | 0.59 | 0.88 | 0.62 | 0 | 0.90 | 1.19 | 2.76 | 1.71 | 1.17 | 0.55 | 0.55 | 0.73 | 0.34 | 2.04 |
| 3.55 | 0 | 0.78 | 1.02 | 0.46 | 0 | 1.14 | 1.27 | 1.94 | 1.34 | 1.07 | 0.52 | 0.50 | 1.61 | 0.53 | 3.13 |
| 3.65 | 0 | 0.63 | 1.04 | 0.56 | 0 | 1.22 | 1.38 | 1.37 | 1.17 | 1.00 | 0.61 | 0.47 | 1.57 | 0.80 | 2.84 |
| 3.75 | 0 | 0.82 | 1.19 | 0.77 | 0 | 1.31 | 1.44 | 0.83 | 0.86 | 0.92 | 0.61 | 0.54 | 1.86 | 1.23 | 1.70 |
| 3.85 | 0 | 0.89 | 1.08 | 0.64 | 0.05 | 1.38 | 1.50 | 0.69 | 0.68 | 0.88 | 0.74 | 0.57 | 2.00 | 1.51 | 1.00 |
| 3.95 | 0 | 1.36 | 1.26 | 0.94 | 0.05 | 1.42 | 1.55 | 0.46 | 0.53 | 0.91 | 0.88 | 0.81 | 1.62 | 1.51 | 0.38 |
| 4.05 | 0 | 1.30 | 1.12 | 0.68 | 0.10 | 1.48 | 1.52 | 0.40 | 0.49 | 0.87 | 1.02 | 1.09 | 1.53 | 1.68 | 0.15 |
| 4.15 | 0 | 1.38 | 1.12 | 0.66 | 0.09 | 1.51 | 1.44 | 0.38 | 0.62 | 0.90 | 1.27 | 1.26 | 1.17 | 1.76 | 0.16 |
| 4.25 | 0 | 1.57 | 1.15 | 0.71 | 0.04 | 1.59 | 1.32 | 0.38 | 0.62 | 0.92 | 1.33 | 1.20 | 0.89 | 1.34 | 0.15 |
| 4.35 | 0 | 1.35 | 1.14 | 0.65 | 0.23 | 1.47 | 1.23 | 0.47 | 0.60 | 1.00 | 1.39 | 1.10 | 0.79 | 1.67 | 0.17 |
| 4.45 | 0 | 1.33 | 1.26 | 0.56 | 0.32 | 1.54 | 1.13 | 0.50 | 0.76 | 1.01 | 1.27 | 1.02 | 0.68 | 1.48 | 0.38 |
| 4.55 | 0 | 1.50 | 1.08 | 0.76 | 0.33 | 1.51 | 1.05 | 0.59 | 0.75 | 1.07 | 1.17 | 1.04 | 0.57 | 1.31 | 0.50 |
| 4.65 | 0 | 1.39 | 1.04 | 0.66 | 0.37 | 1.48 | 1.01 | 0.68 | 0.81 | 1.16 | 1.02 | 0.96 | 0.68 | 1.68 | 0.86 |
| 4.75 | 0 | 1.28 | 1.03 | 0.76 | 0.58 | 1.38 | 0.98 | 0.67 | 0.80 | 1.16 | 0.96 | 0.95 | 0.77 | 1.44 | 0.84 |
| 4.85 | 0 | 1.30 | 1.08 | 0.73 | 0.68 | 1.36 | 0.96 | 0.80 | 0.89 | 1.22 | 0.95 | 0.99 | 0.83 | 1.53 | 0.79 |
| 4.95 | 0.26 | 1.20 | 0.93 | 0.74 | 0.76 | 1.24 | 0.96 | 0.82 | 0.84 | 1.22 | 0.98 | 0.97 | 0.96 | 1.39 | 0.81 |
| 5.05 | 0.06 | 1.46 | 1.02 | 0.79 | 0.68 | 1.29 | 0.98 | 0.88 | 0.91 | 1.17 | 0.99 | 1.02 | 0.88 | 1.28 | 0.62 |
| 5.15 | 0.18 | 1.40 | 1.08 | 0.96 | 0.57 | 1.25 | 0.96 | 0.83 | 0.89 | 1.11 | 0.98 | 1.07 | 0.85 | 1.33 | 0.91 |
| 5.25 | 0.40 | 1.40 | 0.98 | 1.02 | 0.56 | 1.14 | 0.92 | 0.91 | 0.87 | 1.03 | 0.97 | 1.10 | 0.92 | 1.24 | 0.91 |
| 5.35 | 0.33 | 1.45 | 1.15 | 0.88 | 0.40 | 1.02 | 0.96 | 0.99 | 0.90 | 0.99 | 0.99 | 1.04 | 0.81 | 1.22 | 0.76 |
| 5.45 | 0.91 | 1.32 | 1.04 | 1.12 | 0.37 | 0.90 | 0.97 | 1.02 | 0.92 | 0.93 | 0.95 | 1.01 | 0.82 | 1.24 | 0.78 |
| 5.55 | 0.98 | 1.14 | 1.02 | 1.30 | 0.32 | 0.81 | 0.99 | 1.07 | 1.02 | 0.89 | 0.98 | 0.95 | 0.69 | 1.31 | 0.72 |
| 5.65 | 0.95 | 1.11 | 1.10 | 1.30 | 0.32 | 0.76 | 0.98 | 1.16 | 1.06 | 0.88 | 0.97 | 0.97 | 0.74 | 1.27 | 0.60 |
| 5.75 | 1.16 | 1.08 | 0.99 | 1.43 | 0.41 | 0.73 | 0.99 | 1.18 | 1.06 | 0.87 | 0.95 | 0.91 | 0.83 | 1.27 | 0.66 |
| 5.85 | 1.35 | 0.99 | 1.03 | 1.48 | 0.48 | 0.60 | 0.97 | 1.03 | 1.13 | 0.89 | 0.91 | 0.92 | 0.84 | 1.38 | 0.42 |
| 5.95 | 1.49 | 1.03 | 0.99 | 1.70 | 0.64 | 0.62 | 0.95 | 1.05 | 1.05 | 0.86 | 0.93 | 0.92 | 0.96 | 1.44 | 0.53 |

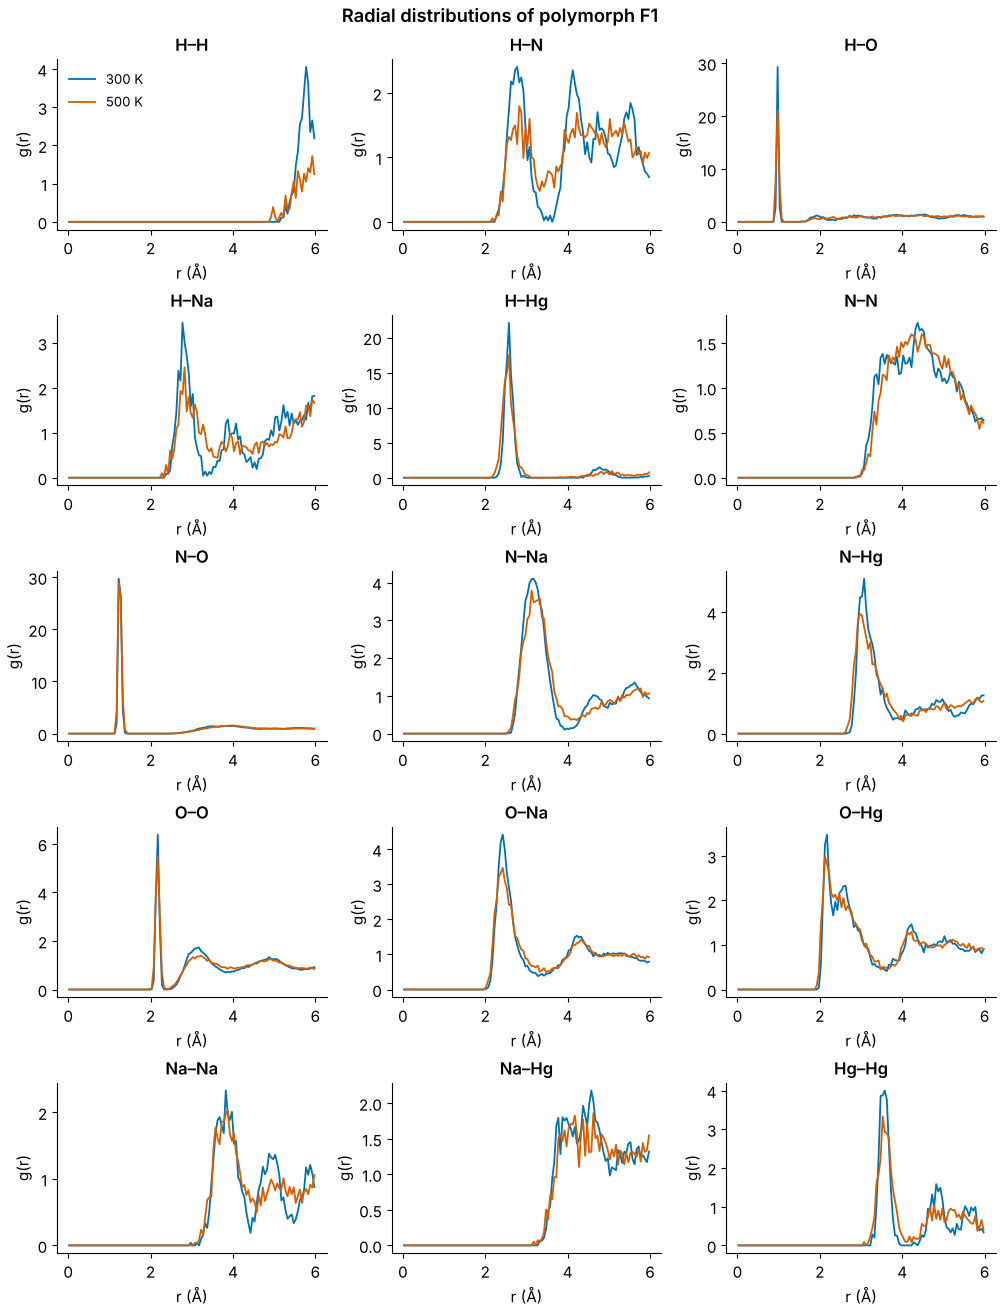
The radial distribution of each pair of elements in polymorph F1, at 300 and 500 K.

The number of neighbours is the integral of 4πr²ρ g(r) out to the minimum after the first peak, on the finer steps. A peak under 0.8 doesn't count, and a pair is left out unless g(r), smoothed, then falls to under 1 and under 0.6 of the peak within the range gathered.

| T (K) | Pair | Peak (Å) | Height | Minimum (Å) | Of the second round the first | Of the first round the second |
| --- | --- | --- | --- | --- | --- | --- |
| 300 | H–N | 2.78 | 2.4 | 3.55 | 2.00 | 0.33 |
| 350 | H–N | 2.68 | 2.2 | 3.55 | 2.00 | 0.33 |
| 400 | H–N | 2.93 | 2.1 | 3.55 | 2.00 | 0.33 |
| 450 | H–N | 2.78 | 1.9 | 3.55 | 1.99 | 0.33 |
| 500 | H–N | 2.83 | 1.8 | 3.35 | 1.63 | 0.27 |
| 300 | H–O | 0.98 | 29.3 | 1.20 | 1.00 | 0.05 |
| 350 | H–O | 0.98 | 24.7 | 1.20 | 1.00 | 0.05 |
| 400 | H–O | 0.98 | 23.7 | 1.25 | 1.00 | 0.05 |
| 450 | H–O | 0.98 | 22.4 | 1.25 | 1.00 | 0.05 |
| 500 | H–O | 0.98 | 21.1 | 1.25 | 1.00 | 0.05 |
| 300 | H–Na | 2.78 | 3.4 | 3.40 | 1.00 | 0.33 |
| 350 | H–Na | 2.78 | 3.0 | 3.50 | 1.02 | 0.34 |
| 400 | H–Na | 2.88 | 2.7 | 3.45 | 0.97 | 0.32 |
| 450 | H–Na | 2.93 | 2.5 | 3.60 | 1.09 | 0.36 |
| 500 | H–Na | 2.83 | 2.5 | 3.60 | 1.07 | 0.36 |
| 300 | H–Hg | 2.58 | 22.1 | 3.15 | 2.00 | 1.00 |
| 350 | H–Hg | 2.53 | 17.4 | 3.15 | 2.00 | 1.00 |
| 400 | H–Hg | 2.58 | 19.0 | 3.25 | 2.00 | 1.00 |
| 450 | H–Hg | 2.58 | 14.4 | 3.40 | 2.00 | 1.00 |
| 500 | H–Hg | 2.58 | 17.5 | 3.25 | 2.00 | 1.00 |
| 400 | N–N | 4.48 | 1.6 | 5.85 | 12.01 | 12.01 |
| 300 | N–O | 1.23 | 29.7 | 1.55 | 3.00 | 0.95 |
| 350 | N–O | 1.23 | 29.9 | 1.60 | 3.00 | 0.95 |
| 400 | N–O | 1.23 | 29.8 | 1.60 | 3.00 | 0.95 |
| 450 | N–O | 1.23 | 29.2 | 1.60 | 3.00 | 0.95 |
| 500 | N–O | 1.23 | 29.0 | 1.65 | 3.00 | 0.95 |
| 300 | N–Na | 3.18 | 4.1 | 4.05 | 2.68 | 5.36 |
| 350 | N–Na | 3.08 | 4.2 | 4.05 | 2.68 | 5.35 |
| 400 | N–Na | 3.12 | 4.1 | 4.10 | 2.70 | 5.41 |
| 450 | N–Na | 3.23 | 3.9 | 4.05 | 2.67 | 5.35 |
| 500 | N–Na | 3.12 | 3.8 | 4.20 | 2.75 | 5.51 |
| 300 | N–Hg | 3.08 | 5.1 | 3.90 | 1.59 | 4.76 |
| 350 | N–Hg | 3.03 | 4.4 | 3.95 | 1.60 | 4.79 |
| 400 | N–Hg | 3.03 | 4.3 | 3.85 | 1.52 | 4.56 |
| 450 | N–Hg | 3.03 | 4.1 | 4.10 | 1.66 | 4.97 |
| 500 | N–Hg | 2.98 | 3.9 | 4.05 | 1.59 | 4.78 |
| 300 | O–O | 2.18 | 6.4 | 2.45 | 1.90 | 1.90 |
| 350 | O–O | 2.18 | 6.3 | 2.45 | 1.90 | 1.90 |
| 400 | O–O | 2.18 | 6.4 | 2.45 | 1.90 | 1.90 |
| 450 | O–O | 2.18 | 6.0 | 2.45 | 1.90 | 1.90 |
| 500 | O–O | 2.18 | 5.5 | 2.45 | 1.90 | 1.90 |
| 300 | O–Na | 2.43 | 4.4 | 3.35 | 1.32 | 8.38 |
| 350 | O–Na | 2.43 | 4.2 | 3.45 | 1.36 | 8.63 |
| 400 | O–Na | 2.43 | 3.9 | 3.45 | 1.36 | 8.61 |
| 450 | O–Na | 2.38 | 3.5 | 3.40 | 1.32 | 8.35 |
| 500 | O–Na | 2.43 | 3.5 | 3.55 | 1.39 | 8.81 |
| 400 | O–Hg | 2.18 | 2.9 | 3.50 | 0.99 | 9.43 |
| 450 | O–Hg | 2.18 | 3.0 | 3.65 | 1.05 | 9.96 |
| 500 | O–Hg | 2.12 | 3.0 | 3.60 | 1.01 | 9.64 |
| 300 | Na–Na | 3.83 | 2.3 | 4.45 | 2.02 | 2.02 |
| 350 | Na–Na | 3.83 | 2.5 | 4.45 | 2.03 | 2.03 |
| 400 | Na–Na | 3.88 | 2.3 | 4.35 | 1.95 | 1.95 |
| 450 | Na–Na | 3.93 | 2.2 | 4.50 | 2.12 | 2.12 |
| 500 | Na–Na | 3.88 | 2.0 | 4.60 | 2.19 | 2.19 |
| 300 | Hg–Hg | 3.58 | 4.0 | 4.10 | 1.00 | 1.00 |
| 350 | Hg–Hg | 3.58 | 4.2 | 4.15 | 1.00 | 1.00 |
| 400 | Hg–Hg | 3.58 | 4.2 | 4.15 | 1.00 | 1.00 |
| 450 | Hg–Hg | 3.58 | 3.9 | 4.15 | 1.00 | 1.00 |
| 500 | Hg–Hg | 3.53 | 3.3 | 4.15 | 1.01 | 1.01 |

### Vibrational spectra

Each element's spectrum is the power of the Fourier transform of its velocities, in overlapping windows of 4 ps, with the frequencies corrected for the time step. For comparison the 1488 harmonic modes of the same box were found at 0 K by finite displacements, up to 106.7 THz, and none is imaginary beyond 0.3i THz. The difference between the two is from expansion and anharmonic motion.

The spectrum of H in 1/THz, smoothed by a Gaussian of σ = 1.20 THz, up to 121.0 THz and without the empty rows:

| THz | Harmonic | 300 K | 350 K | 400 K | 450 K | 500 K |
| --- | --- | --- | --- | --- | --- | --- |
| 1.00 | 0.001 | 0.001 | 0.001 | 0.002 | 0.001 | 0.001 |
| 3.00 | 0.002 | 0.003 | 0.002 | 0.003 | 0.002 | 0.003 |
| 5.00 | 0.002 | 0.004 | 0.004 | 0.005 | 0.004 | 0.005 |
| 7.00 | 0.005 | 0.008 | 0.007 | 0.008 | 0.007 | 0.007 |
| 9.00 | 0.004 | 0.005 | 0.004 | 0.005 | 0.005 | 0.004 |
| 11.00 | 0.003 | 0.005 | 0.004 | 0.004 | 0.004 | 0.004 |
| 13.00 | 0.005 | 0.007 | 0.005 | 0.006 | 0.005 | 0.006 |
| 15.00 | 0.005 | 0.007 | 0.005 | 0.005 | 0.006 | 0.007 |
| 17.00 | 0.001 | 0.003 | 0.005 | 0.005 | 0.007 | 0.009 |
| 19.00 | 0.000 | 0.009 | 0.016 | 0.014 | 0.018 | 0.022 |
| 21.00 | 0.003 | 0.036 | 0.045 | 0.040 | 0.044 | 0.037 |
| 23.00 | 0.024 | 0.073 | 0.057 | 0.047 | 0.047 | 0.037 |
| 25.00 | 0.099 | 0.047 | 0.032 | 0.026 | 0.026 | 0.027 |
| 27.00 | 0.031 | 0.017 | 0.016 | 0.016 | 0.019 | 0.028 |
| 29.00 | 0.002 | 0.028 | 0.036 | 0.041 | 0.047 | 0.056 |
| 31.00 | 0.040 | 0.078 | 0.074 | 0.070 | 0.073 | 0.061 |
| 33.00 | 0.096 | 0.048 | 0.037 | 0.030 | 0.034 | 0.029 |
| 35.00 | 0.016 | 0.009 | 0.007 | 0.006 | 0.009 | 0.010 |
| 37.00 | 0.000 | 0.002 | 0.002 | 0.002 | 0.003 | 0.004 |
| 39.00 | 0.000 | 0.002 | 0.001 | 0.001 | 0.002 | 0.002 |
| 41.00 | 0.001 | 0.002 | 0.001 | 0.001 | 0.002 | 0.002 |
| 43.00 | 0.000 | 0.001 | 0.001 | 0.001 | 0.001 | 0.001 |
| 45.00 | 0.000 | 0.001 | 0.001 | 0.001 | 0.001 | 0.001 |
| 47.00 | 0.000 | 0.001 | 0.001 | 0.001 | 0.001 | 0.001 |
| 57.00 | 0.000 | 0.000 | 0.000 | 0.000 | 0.000 | 0.001 |
| 59.00 | 0.000 | 0.000 | 0.000 | 0.000 | 0.001 | 0.001 |
| 61.00 | 0.000 | 0.000 | 0.001 | 0.001 | 0.001 | 0.001 |
| 63.00 | 0.000 | 0.000 | 0.001 | 0.000 | 0.001 | 0.001 |
| 77.00 | 0.000 | 0.000 | 0.000 | 0.000 | 0.001 | 0.000 |
| 79.00 | 0.000 | 0.000 | 0.000 | 0.000 | 0.001 | 0.001 |
| 87.00 | 0.000 | 0.000 | 0.000 | 0.001 | 0.001 | 0.000 |
| 91.00 | 0.000 | 0.000 | 0.000 | 0.000 | 0.000 | 0.001 |
| 93.00 | 0.000 | 0.000 | 0.000 | 0.000 | 0.000 | 0.001 |
| 95.00 | 0.000 | 0.000 | 0.000 | 0.000 | 0.000 | 0.001 |
| 97.00 | 0.000 | 0.000 | 0.000 | 0.000 | 0.001 | 0.001 |
| 99.00 | 0.000 | 0.000 | 0.000 | 0.001 | 0.001 | 0.002 |
| 101.00 | 0.000 | 0.001 | 0.001 | 0.002 | 0.002 | 0.004 |
| 103.00 | 0.001 | 0.003 | 0.004 | 0.006 | 0.006 | 0.009 |
| 105.00 | 0.045 | 0.013 | 0.017 | 0.023 | 0.017 | 0.015 |
| 107.00 | 0.097 | 0.042 | 0.049 | 0.058 | 0.042 | 0.035 |
| 109.00 | 0.013 | 0.031 | 0.042 | 0.047 | 0.039 | 0.040 |
| 111.00 | 0.000 | 0.006 | 0.010 | 0.012 | 0.012 | 0.014 |
| 113.00 | 0.000 | 0.001 | 0.001 | 0.002 | 0.002 | 0.002 |

The spectrum of N in 1/THz, smoothed by a Gaussian of σ = 1.20 THz, up to 121.0 THz and without the empty rows:

| THz | Harmonic | 300 K | 350 K | 400 K | 450 K | 500 K |
| --- | --- | --- | --- | --- | --- | --- |
| 1.00 | 0.020 | 0.021 | 0.025 | 0.026 | 0.024 | 0.026 |
| 3.00 | 0.042 | 0.040 | 0.042 | 0.045 | 0.040 | 0.040 |
| 5.00 | 0.031 | 0.028 | 0.027 | 0.029 | 0.026 | 0.024 |
| 7.00 | 0.013 | 0.012 | 0.012 | 0.012 | 0.011 | 0.011 |
| 9.00 | 0.005 | 0.005 | 0.005 | 0.005 | 0.005 | 0.005 |
| 11.00 | 0.001 | 0.001 | 0.001 | 0.001 | 0.001 | 0.001 |
| 19.00 | 0.001 | 0.001 | 0.001 | 0.001 | 0.001 | 0.002 |
| 21.00 | 0.009 | 0.011 | 0.010 | 0.010 | 0.011 | 0.012 |
| 23.00 | 0.039 | 0.045 | 0.043 | 0.045 | 0.047 | 0.054 |
| 25.00 | 0.083 | 0.080 | 0.075 | 0.077 | 0.077 | 0.081 |
| 27.00 | 0.016 | 0.014 | 0.014 | 0.014 | 0.014 | 0.014 |
| 29.00 | 0.000 | 0.002 | 0.002 | 0.002 | 0.003 | 0.004 |
| 31.00 | 0.002 | 0.003 | 0.004 | 0.004 | 0.004 | 0.005 |
| 33.00 | 0.002 | 0.002 | 0.002 | 0.002 | 0.002 | 0.002 |
| 35.00 | 0.000 | 0.001 | 0.001 | 0.001 | 0.002 | 0.002 |
| 37.00 | 0.001 | 0.006 | 0.007 | 0.007 | 0.009 | 0.011 |
| 39.00 | 0.028 | 0.038 | 0.042 | 0.040 | 0.042 | 0.042 |
| 41.00 | 0.066 | 0.060 | 0.061 | 0.056 | 0.057 | 0.054 |
| 43.00 | 0.051 | 0.058 | 0.058 | 0.054 | 0.056 | 0.051 |
| 45.00 | 0.067 | 0.054 | 0.048 | 0.047 | 0.045 | 0.039 |
| 47.00 | 0.019 | 0.013 | 0.012 | 0.014 | 0.013 | 0.011 |
| 49.00 | 0.001 | 0.001 | 0.001 | 0.002 | 0.002 | 0.002 |
| 53.00 | 0.000 | 0.000 | 0.000 | 0.000 | 0.000 | 0.001 |

The spectrum of O in 1/THz, smoothed by a Gaussian of σ = 1.20 THz, up to 121.0 THz and without the empty rows:

| THz | Harmonic | 300 K | 350 K | 400 K | 450 K | 500 K |
| --- | --- | --- | --- | --- | --- | --- |
| 1.00 | 0.035 | 0.038 | 0.045 | 0.050 | 0.049 | 0.051 |
| 3.00 | 0.093 | 0.093 | 0.098 | 0.103 | 0.097 | 0.095 |
| 5.00 | 0.094 | 0.085 | 0.083 | 0.085 | 0.080 | 0.074 |
| 7.00 | 0.046 | 0.039 | 0.039 | 0.039 | 0.038 | 0.035 |
| 9.00 | 0.017 | 0.015 | 0.016 | 0.016 | 0.016 | 0.015 |
| 11.00 | 0.005 | 0.007 | 0.007 | 0.007 | 0.008 | 0.007 |
| 13.00 | 0.006 | 0.006 | 0.005 | 0.006 | 0.006 | 0.005 |
| 15.00 | 0.005 | 0.004 | 0.004 | 0.004 | 0.004 | 0.004 |
| 17.00 | 0.000 | 0.001 | 0.001 | 0.001 | 0.002 | 0.002 |
| 19.00 | 0.003 | 0.005 | 0.005 | 0.005 | 0.006 | 0.007 |
| 21.00 | 0.040 | 0.047 | 0.041 | 0.040 | 0.044 | 0.050 |
| 23.00 | 0.053 | 0.054 | 0.047 | 0.044 | 0.048 | 0.051 |
| 25.00 | 0.015 | 0.014 | 0.013 | 0.012 | 0.013 | 0.013 |
| 27.00 | 0.002 | 0.002 | 0.002 | 0.002 | 0.002 | 0.003 |
| 29.00 | 0.001 | 0.003 | 0.004 | 0.004 | 0.005 | 0.006 |
| 31.00 | 0.020 | 0.026 | 0.027 | 0.024 | 0.025 | 0.026 |
| 33.00 | 0.028 | 0.023 | 0.023 | 0.019 | 0.017 | 0.017 |
| 35.00 | 0.003 | 0.002 | 0.002 | 0.002 | 0.002 | 0.002 |
| 37.00 | 0.000 | 0.001 | 0.001 | 0.001 | 0.002 | 0.002 |
| 39.00 | 0.004 | 0.006 | 0.006 | 0.006 | 0.007 | 0.006 |
| 41.00 | 0.009 | 0.008 | 0.008 | 0.008 | 0.008 | 0.007 |
| 43.00 | 0.007 | 0.008 | 0.008 | 0.007 | 0.008 | 0.007 |
| 45.00 | 0.009 | 0.007 | 0.006 | 0.006 | 0.006 | 0.005 |
| 47.00 | 0.003 | 0.002 | 0.002 | 0.002 | 0.002 | 0.002 |

The spectrum of Na in 1/THz, smoothed by a Gaussian of σ = 1.20 THz, up to 121.0 THz and without the empty rows:

| THz | Harmonic | 300 K | 350 K | 400 K | 450 K | 500 K |
| --- | --- | --- | --- | --- | --- | --- |
| 1.00 | 0.039 | 0.046 | 0.049 | 0.053 | 0.055 | 0.062 |
| 3.00 | 0.112 | 0.125 | 0.131 | 0.137 | 0.138 | 0.143 |
| 5.00 | 0.172 | 0.171 | 0.170 | 0.165 | 0.162 | 0.156 |
| 7.00 | 0.136 | 0.112 | 0.105 | 0.099 | 0.097 | 0.091 |
| 9.00 | 0.034 | 0.032 | 0.029 | 0.029 | 0.030 | 0.028 |
| 11.00 | 0.002 | 0.007 | 0.007 | 0.007 | 0.008 | 0.008 |
| 13.00 | 0.000 | 0.002 | 0.002 | 0.002 | 0.002 | 0.003 |
| 15.00 | 0.000 | 0.001 | 0.001 | 0.001 | 0.001 | 0.001 |

The spectrum of Hg in 1/THz, smoothed by a Gaussian of σ = 1.20 THz, up to 121.0 THz and without the empty rows:

| THz | Harmonic | 300 K | 350 K | 400 K | 450 K | 500 K |
| --- | --- | --- | --- | --- | --- | --- |
| 1.00 | 0.236 | 0.239 | 0.242 | 0.240 | 0.240 | 0.236 |
| 3.00 | 0.149 | 0.143 | 0.135 | 0.139 | 0.130 | 0.130 |
| 5.00 | 0.036 | 0.034 | 0.031 | 0.033 | 0.032 | 0.033 |
| 7.00 | 0.012 | 0.013 | 0.014 | 0.013 | 0.014 | 0.015 |
| 9.00 | 0.008 | 0.008 | 0.009 | 0.008 | 0.008 | 0.009 |
| 11.00 | 0.004 | 0.005 | 0.005 | 0.005 | 0.005 | 0.005 |
| 13.00 | 0.005 | 0.004 | 0.004 | 0.004 | 0.004 | 0.004 |
| 15.00 | 0.003 | 0.003 | 0.003 | 0.002 | 0.003 | 0.003 |
| 17.00 | 0.000 | 0.000 | 0.001 | 0.001 | 0.001 | 0.001 |

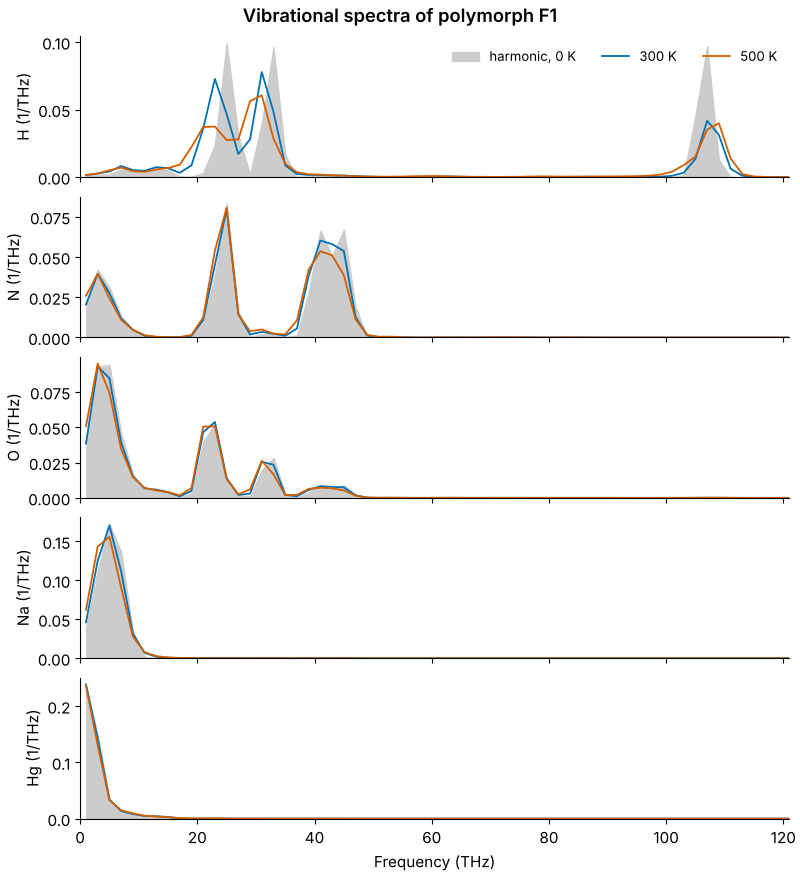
Each element's vibrational spectrum in polymorph F1, from its velocities at 300 and 500 K, over the harmonic spectrum of the same box at 0 K (grey). Each curve has an area of 1.

Each element's mean frequency is the first moment of its spectrum before smoothing, from 0.2 THz to a quarter above the highest harmonic mode. Broad tails count in it, so it can rise while the peaks fall. The table has it in THz, with the error from the scatter between parts of the run, as a root mean square over the temperatures, and its change from the harmonic one.

| Element | Harmonic | 300 K | 350 K | 400 K | 450 K | 500 K |
| --- | --- | --- | --- | --- | --- | --- |
| H | 52.15 | 42.19 ± 1.63 (−19.1%) | 47.00 ± 1.63 (−9.9%) | 51.29 ± 1.63 (−1.6%) | 46.63 ± 1.63 (−10.6%) | 46.76 ± 1.63 (−10.3%) |
| N | 28.38 | 28.47 ± 0.16 (+0.3%) | 28.08 ± 0.16 (−1.1%) | 27.48 ± 0.16 (−3.2%) | 28.13 ± 0.16 (−0.9%) | 27.49 ± 0.16 (−3.1%) |
| O | 14.12 | 14.46 ± 0.14 (+2.4%) | 14.02 ± 0.14 (−0.8%) | 13.33 ± 0.14 (−5.6%) | 13.85 ± 0.14 (−1.9%) | 14.03 ± 0.14 (−0.7%) |
| Na | 5.06 | 4.95 ± 0.04 (−2.3%) | 4.85 ± 0.04 (−4.1%) | 4.78 ± 0.04 (−5.7%) | 4.77 ± 0.04 (−5.9%) | 4.64 ± 0.04 (−8.3%) |
| Hg | 2.27 | 2.25 ± 0.06 (−0.9%) | 2.20 ± 0.06 (−2.9%) | 2.18 ± 0.06 (−4.0%) | 2.18 ± 0.06 (−4.0%) | 2.23 ± 0.06 (−1.5%) |

## NMR shieldings of Na3Hg2HN6O19, polymorph F1

A magnetic field drives currents in the electrons, whose own field at a nucleus is −σB. The shielding tensor σ has principal values σ₁₁ ≤ σ₂₂ ≤ σ₃₃. Their mean is the isotropic shielding, which places a line under fast spinning. The span σ₃₃ − σ₁₁ and the skew, 3(mean − σ₂₂)/span, give the shape of a powder's line at rest. A spectrum shows shifts and not shieldings, δ = σ(reference) − σ, so each reference here is calculated too.

VASP finds the currents by linear response with gauge-including projectors (GIPAW), at a cutoff of 600 eV and with scalar relativity. It has that response neither for hybrids nor with the kinetic-energy density, so the functional is r²SCAN-L, the form of r²SCAN that takes the density's Laplacian in its place, on the structures as r²SCAN+rVV10 relaxed them. Its gaps are too narrow, which tends to stretch the differences between sites. The k-meshes are moved off Γ, which makes them converge faster, and each crystal is run on two. Their difference is the error bar, which leaves out the functional's error, vibrations and spin–orbit coupling. That last omission matters at and beside Hg.

VASP lists each atom's tensor without and with the field of the sample's own magnetisation. The first is used here, and that field is added for a sphere from the valence electrons' susceptibility, since spherical cores add nothing to another nucleus's isotropic shielding. VASP has two approximations to that susceptibility, and this is the one called vGv, whereas its own second column takes pGv. The tensors are then averaged over the crystal's symmetry, of which VASP may use only a part.

Ordering of polymorph F1: F1-1, P21, 62 atoms, standing for orderings with 98% of the polymorph's weight at 300 K.

For reference, NaNO3, HgN2O6 and HgHNO4 are relaxed in the same way and put through the same calculation. They made up the lowest mixture of competing phases at 0 K in the learned potential of the structure search. DFT may favour another mixture, so a sample that split could hold other phases, with other spectra.

### Na3Hg2HN6O19, polymorph F1, ordering F1-1

Within 0.02 Å its space group is P21, and its cell of 62 atoms has these vectors in Å, which fix x, y and z: a₁ = (7.9218, 0.0000, 0.0000); a₂ = (0.0000, 8.0529, 0.0000); a₃ = (-0.2837, 0.0000, 11.7195). Each atom's number in VASP's tables for this cell (a supercell has its own), its site and its fractional coordinates are:

```
  1 H1    0.99600 0.27523 0.83054
  2 H1    0.00400 0.77523 0.16946
  3 N1    0.39514 0.12711 0.02585
  4 N2    0.11102 0.34032 0.36614
  5 N3    0.41327 0.98033 0.62721
  6 N2    0.88898 0.84032 0.63386
  7 N4    0.65040 0.28250 0.74530
  8 N1    0.60486 0.62711 0.97415
  9 N5    0.14602 0.71842 0.98103
 10 N5    0.85398 0.21841 0.01897
 11 N4    0.34960 0.78250 0.25470
 12 N6    0.79736 0.08482 0.39785
 13 N3    0.58673 0.48033 0.37279
 14 N6    0.20264 0.58482 0.60215
 15 O1    0.58278 0.49994 0.03465
 16 O2    0.15937 0.74148 0.87298
 17 O3    0.27766 0.64422 0.27080
 18 O4    0.83385 0.07429 0.98363
 19 O5    0.94696 0.05004 0.37940
 20 O6    0.50236 0.43064 0.45386
 21 O7    0.53406 0.29022 0.81368
 22 O8    0.23856 0.67977 0.51851
 23 O9    0.18185 0.30358 0.27705
 24 O10   0.27340 0.22280 0.00286
 25 O11   0.02245 0.92554 0.63388
 26 O12   0.40565 0.88978 0.71652
 27 O13   0.33703 0.11491 0.62282
 28 O14   0.82761 0.79006 0.53980
 29 O15   0.49260 0.15788 0.10735
 30 O11   0.97755 0.42554 0.36612
 31 O2    0.84063 0.24148 0.12702
 32 O16   0.11421 0.83692 0.04364
 33 O17   0.67874 0.03217 0.33804
 34 O7    0.46594 0.79022 0.18632
 35 O5    0.05304 0.55004 0.62060
 36 O12   0.59435 0.38978 0.28348
 37 O15   0.50740 0.65788 0.89265
 38 O3    0.72234 0.14422 0.72920
 39 O17   0.32126 0.53217 0.66196
 40 O18   0.70204 0.40761 0.69281
 41 O4    0.16615 0.57430 0.01636
 42 O10   0.72660 0.72280 0.99714
 43 O16   0.88579 0.33691 0.95636
 44 O18   0.29796 0.90761 0.30719
 45 O13   0.66297 0.61491 0.37718
 46 O8    0.76144 0.17977 0.48149
 47 O19   0.08780 0.24941 0.77875
 48 O19   0.91220 0.74941 0.22125
 49 O9    0.81815 0.80358 0.72294
 50 O1    0.41722 0.99994 0.96535
 51 O6    0.49764 0.93064 0.54614
 52 O14   0.17239 0.29006 0.46020
 53 Na1   0.70368 0.94567 0.15100
 54 Na2   0.42534 0.14716 0.40876
 55 Na3   0.64112 0.92786 0.85007
 56 Na2   0.57466 0.64716 0.59123
 57 Na1   0.29632 0.44567 0.84900
 58 Na3   0.35889 0.42786 0.14993
 59 Hg1   0.03143 0.74938 0.39280
 60 Hg2   0.16741 0.00750 0.82670
 61 Hg1   0.96857 0.24938 0.60720
 62 Hg2   0.83259 0.50750 0.17330
```

| Site | Atoms in the cell | Neighbours (within 1.2 times either atom's nearest, as they are or scaled by covalent radii, with no atom but hydrogen between; a cation among anions lists only those) |
| --- | --- | --- |
| H1 | 2 | 1 O at 0.98 Å |
| N1 | 2 | 3 O at 1.24–1.26 Å |
| N2 | 2 | 3 O at 1.23–1.26 Å |
| N3 | 2 | 3 O at 1.24–1.28 Å |
| N4 | 2 | 3 O at 1.24–1.27 Å |
| N5 | 2 | 3 O at 1.23–1.29 Å |
| N6 | 2 | 3 O at 1.23–1.28 Å |
| O1 | 2 | 1 N at 1.26 Å; 1 Na at 2.33 Å; 1 Hg at 2.53 Å |
| O2 | 2 | 1 N at 1.29 Å; 1 Hg at 2.21 Å; 1 Na at 2.64 Å |
| O3 | 2 | 1 N at 1.27 Å; 1 Na at 2.35 Å; 1 Hg at 2.59 Å |
| O4 | 2 | 1 N at 1.24 Å; 2 Na at 2.46–2.47 Å |
| O5 | 2 | 1 N at 1.24 Å; 1 Hg at 2.52 Å |
| O6 | 2 | 1 N at 1.24 Å; 2 Na at 2.42–2.43 Å |
| O7 | 2 | 1 N at 1.24 Å; 1 Na at 2.31 Å |
| O8 | 2 | 1 N at 1.28 Å; 1 Hg at 2.25 Å; 1 Na at 2.79 Å |
| O9 | 2 | 1 N at 1.23 Å; 1 Na at 2.30 Å; 1 Na at 2.75 Å |
| O10 | 2 | 1 N at 1.26 Å; 2 Na at 2.47–2.55 Å |
| O11 | 2 | 1 N at 1.26 Å |
| O12 | 2 | 1 N at 1.28 Å; 1 Na at 2.43 Å; 1 Hg at 2.50 Å; 1 Na at 2.80 Å |
| O13 | 2 | 1 N at 1.24 Å; 1 Na at 2.63 Å |
| O14 | 2 | 1 N at 1.26 Å; 1 Na at 2.40 Å; 1 Hg at 2.41 Å |
| O15 | 2 | 1 N at 1.24 Å; 2 Na at 2.44–2.47 Å |
| O16 | 2 | 1 N at 1.23 Å |
| O17 | 2 | 1 N at 1.23 Å; 2 Na at 2.31–2.38 Å |
| O18 | 2 | 1 N at 1.25 Å; 1 Na at 2.47 Å |
| O19 | 2 | 1 H at 0.98 Å; 2 Hg at 2.12–2.20 Å; 1 Na at 2.42 Å |
| Na1 | 2 | 7 O at 2.31–2.64 Å |
| Na2 | 2 | 9 O at 2.38–2.80 Å |
| Na3 | 2 | 7 O at 2.30–2.47 Å |
| Hg1 | 2 | 5 O at 2.20–2.59 Å |
| Hg2 | 2 | 4 O at 2.12–2.53 Å |

The main mesh makes the crystal repeat after at least 15.8 Å, with 8 k-points. On it r²SCAN-L's least direct gap is 2.77 eV. VASP's susceptibility, in 10⁻⁶ cm³ per mole of cells, and its tensors, in ppm, are:

```
Approximate magnetic susceptibility, vGv (10^-6 cm^3/mole)
     1       -358.092403          0.000000         -2.052093
     2          0.000000       -356.529782          0.000000
     3         -2.110810          0.000000       -353.162000

CSA tensor (J. Mason, Solid State Nucl. Magn. Reson. 2, 285 (1993))
  for chemical shielding  (including the isotropic core contribution)
  BDIR labels direction of applied magnetic field (i.e. B0)
  For BDIR==1, B0 along x-axis, etc.
  Induced field listed along cartesian directions for each BDIR
 ------------------------------------------------------------------------------------------
                 EXCLUDING G=0 CONTRIBUTION              INCLUDING G=0 CONTRIBUTION
 ------------------------------------------------------------------------------------------
  ion  BDIR            X           Y           Z                X           Y           Z
          (   iso_shield        span        skew ) (   iso_shield        span        skew )
 ------------------------------------------------------------------------------------------
    1     1      17.4404     -7.8226    -11.6307          24.4890     -7.8226    -11.6466
          2      -6.2664     10.0973      3.9452          -6.2664     17.2034      3.9452
          3     -10.3342      4.8232     22.1399         -10.3593      4.8232     29.1560
          (      16.5592     28.2858      0.6278 ) (      23.6161     28.2695      0.6297 )
    2     1      17.4404      7.8226    -11.6307          24.4890      7.8226    -11.6466
          2       6.2664     10.0973     -3.9452           6.2664     17.2034     -3.9452
          3     -10.3342     -4.8232     22.1399         -10.3593     -4.8232     29.1560
          (      16.5592     28.2858      0.6278 ) (      23.6161     28.2695      0.6297 )
    3     1    -125.6554     67.7625    -57.8150        -118.6069     67.7625    -57.8309
          2      64.5267   -153.3859    -64.8082          64.5267   -146.2798    -64.8082
          3     -57.4777    -59.9853   -119.8713         -57.5028    -59.9853   -112.8553
          (    -132.9709    202.5594      0.6957 ) (    -125.9140    202.5351      0.6965 )
    4     1    -139.7579     87.9659     -9.4429        -132.7093     87.9659     -9.4589
          2      79.9120    -60.8490     24.3565          79.9120    -53.7429     24.3565
          3       3.8769     16.1691   -186.5092           3.8518     16.1691   -179.4932
          (    -129.0387    197.6805      0.7285 ) (    -121.9818    197.7367      0.7284 )
    5     1     -70.7441     62.9504     55.2174         -63.6955     62.9504     55.2015
          2      57.9840   -151.9883     53.0346          57.9840   -144.8822     53.0346
          3      53.9369     47.8182   -180.8491          53.9119     47.8182   -173.8331
          (    -134.5272    211.2309      0.5873 ) (    -127.4703    211.2286      0.5870 )
    6     1    -139.7579    -87.9659     -9.4429        -132.7093    -87.9659     -9.4589
          2     -79.9120    -60.8490    -24.3565         -79.9120    -53.7429    -24.3565
          3       3.8769    -16.1691   -186.5092           3.8518    -16.1691   -179.4932
          (    -129.0387    197.6805      0.7285 ) (    -121.9818    197.7367      0.7284 )
    7     1    -110.7515     31.2736     79.4271        -103.7029     31.2736     79.4111
          2      28.3190   -196.3326     26.4402          28.3190   -189.2265     26.4402
          3      77.6737     24.9763    -82.6456          77.6487     24.9763    -75.6295
          (    -129.9099    196.8570      0.6899 ) (    -122.8530    196.7693      0.6902 )
    8     1    -125.6554    -67.7625    -57.8150        -118.6069    -67.7625    -57.8309
          2     -64.5267   -153.3859     64.8082         -64.5267   -146.2798     64.8082
          3     -57.4777     59.9853   -119.8713         -57.5028     59.9853   -112.8553
          (    -132.9709    202.5594      0.6957 ) (    -125.9140    202.5351      0.6965 )
    9     1     -17.3096     18.0347     26.6885         -10.2611     18.0347     26.6725
          2      26.3605   -156.6934     12.0956          26.3605   -149.5873     12.0956
          3      20.5469     30.4905   -208.8507          20.5218     30.4905   -201.8346
          (    -127.6179    207.3444      0.3961 ) (    -120.5610    207.3610      0.3954 )
   10     1     -17.3096    -18.0347     26.6885         -10.2611    -18.0347     26.6725
          2     -26.3605   -156.6934    -12.0956         -26.3605   -149.5873    -12.0956
          3      20.5469    -30.4905   -208.8507          20.5218    -30.4905   -201.8346
          (    -127.6179    207.3444      0.3961 ) (    -120.5610    207.3610      0.3954 )
   11     1    -110.7515    -31.2736     79.4271        -103.7029    -31.2736     79.4111
          2     -28.3190   -196.3326    -26.4402         -28.3190   -189.2265    -26.4402
          3      77.6737    -24.9763    -82.6456          77.6487    -24.9763    -75.6295
          (    -129.9099    196.8570      0.6899 ) (    -122.8530    196.7693      0.6902 )
   12     1    -164.4687     21.9428      4.4763        -157.4201     21.9428      4.4604
          2       8.4792    -81.2864    -97.0178           8.4792    -74.1803    -97.0178
          3      -7.3375    -93.6932   -136.5126          -7.3626    -93.6932   -129.4965
          (    -127.4225    201.0783      0.5474 ) (    -120.3656    201.0989      0.5476 )
   13     1     -70.7441    -62.9504     55.2174         -63.6955    -62.9504     55.2015
          2     -57.9840   -151.9883    -53.0346         -57.9840   -144.8822    -53.0346
          3      53.9369    -47.8182   -180.8491          53.9119    -47.8182   -173.8331
          (    -134.5272    211.2309      0.5873 ) (    -127.4703    211.2286      0.5870 )
   14     1    -164.4687    -21.9428      4.4763        -157.4201    -21.9428      4.4604
          2      -8.4792    -81.2864     97.0178          -8.4792    -74.1803     97.0178
          3      -7.3375     93.6932   -136.5126          -7.3626     93.6932   -129.4965
          (    -127.4225    201.0783      0.5474 ) (    -120.3656    201.0989      0.5476 )
   15     1    -202.8409    -39.9710   -103.7236        -195.7923    -39.9710   -103.7395
          2     -50.1776    -84.6873     -9.6619         -50.1776    -77.5812     -9.6619
          3    -113.4678     -8.9649   -143.4131        -113.4929     -8.9649   -136.3970
          (    -143.6471    246.6622     -0.6574 ) (    -136.5901    246.7097     -0.6575 )
   16     1     -96.1833     52.1321    -22.0507         -89.1347     52.1321    -22.0667
          2      23.2631   -295.7674     14.6789          23.2631   -288.6613     14.6789
          3      -8.1353    -41.6437     -4.4745          -8.1603    -41.6437      2.5416
          (    -132.1417    302.2868     -0.3918 ) (    -125.0848    302.2073     -0.3918 )
   17     1    -160.2672     42.4299    106.5941        -153.2186     42.4299    106.5782
          2      53.2822   -139.4858    -60.0687          53.2822   -132.3797    -60.0687
          3     100.8714    -66.9475   -167.9399         100.8463    -66.9475   -160.9239
          (    -155.8976    247.0242     -0.6342 ) (    -148.8407    246.9760     -0.6348 )
   18     1      68.8701    -64.4473     46.0070          75.9187    -64.4473     45.9911
          2     -60.0883   -194.6938     59.6228         -60.0883   -187.5877     59.6228
          3      45.4184    -19.9751   -257.3446          45.3933    -19.9751   -250.3285
          (    -127.7228    362.4658      0.5640 ) (    -120.6659    362.4751      0.5637 )
   19     1    -207.7441    -32.0684    -58.1959        -200.6955    -32.0684    -58.2119
          2      13.7646    -91.4135   -131.8699          13.7646    -84.3073   -131.8699
          3     -30.0013   -149.1700   -177.7368         -30.0263   -149.1700   -170.7207
          (    -158.9648    314.0155      0.3062 ) (    -151.9079    314.0572      0.3061 )
   20     1     -30.2993   -124.7175     45.9646         -23.2507   -124.7175     45.9487
          2    -118.5081   -213.6122   -106.9061        -118.5081   -206.5061   -106.9061
          3      87.0474    -77.4364   -184.9512          87.0224    -77.4364   -177.9351
          (    -142.9542    376.3756      0.4134 ) (    -135.8973    376.3446      0.4135 )
   21     1     -82.3294     31.4693    132.8612         -75.2808     31.4693    132.8453
          2      54.0285   -263.6147     54.2562          54.0285   -256.5086     54.2562
          3     148.9757     72.7869    -45.0424         148.9507     72.7869    -38.0263
          (    -130.3288    375.4999      0.5937 ) (    -123.2719    375.4132      0.5939 )
   22     1    -269.7959     52.9959   -110.4037        -262.7473     52.9959   -110.4196
          2      27.1011    -63.1990      5.1925          27.1011    -56.0929      5.1925
          3     -65.6548      3.4324    -65.5343         -65.6799      3.4324    -58.5182
          (    -132.8431    279.3545     -0.7774 ) (    -125.7861    279.3648     -0.7778 )
   23     1    -177.4101    155.6478    -21.9411        -170.3616    155.6478    -21.9570
          2     160.6444    -46.4935     24.3500         160.6444    -39.3873     24.3500
          3      15.4742     43.3193   -255.5094          15.4491     43.3193   -248.4933
          (    -159.8043    356.7150      0.7207 ) (    -152.7474    356.7596      0.7208 )
   24     1     -99.8908     -7.0845    -70.6861         -92.8423     -7.0845    -70.7021
          2       1.9783   -148.0686    -98.9151           1.9783   -140.9625    -98.9151
          3     -61.6328   -110.9725   -191.2722         -61.6579   -110.9725   -184.2561
          (    -146.4105    258.3390     -0.3797 ) (    -139.3536    258.3680     -0.3797 )
   25     1    -104.6127    -41.5871     43.2377         -97.5641    -41.5871     43.2217
          2     -39.9439    -45.0758      0.4270         -39.9439    -37.9697      0.4270
          3      -8.0651    -11.9524   -298.6545          -8.0902    -11.9524   -291.6385
          (    -149.4477    276.5149     -0.2723 ) (    -142.3907    276.5880     -0.2722 )
   26     1    -151.1208     82.6386     54.7048        -144.0722     82.6386     54.6889
          2     103.5031   -159.4809    -86.7469         103.5031   -152.3748    -86.7469
          3      52.5337    -73.6125    -95.1266          52.5086    -73.6125    -88.1106
          (    -135.2428    254.5019     -0.7452 ) (    -128.1859    254.4810     -0.7450 )
   27     1     -90.7714     69.4188    106.0335         -83.7229     69.4188    106.0176
          2      76.6358   -155.3012     32.9696          76.6358   -148.1951     32.9696
          3      91.0455     63.1688   -265.9376          91.0204     63.1688   -258.9216
          (    -170.6701    312.9594      0.2961 ) (    -163.6132    312.9687      0.2958 )
   28     1    -189.5267    -91.9608     81.4467        -182.4782    -91.9608     81.4308
          2    -113.1250    -70.4128     41.1303        -113.1250    -63.3067     41.1303
          3      80.8246     42.0549   -180.4105          80.7995     42.0549   -173.3945
          (    -146.7834    300.4958     -0.2936 ) (    -139.7264    300.5221     -0.2932 )
   29     1    -132.5377    136.1104    -82.3670        -125.4892    136.1104    -82.3830
          2     133.9073   -195.5048   -109.3836         133.9073   -188.3987   -109.3836
          3    -104.4731   -107.6008   -118.3518        -104.4981   -107.6008   -111.3357
          (    -148.7981    385.5493      0.5122 ) (    -141.7412    385.5267      0.5126 )
   30     1    -104.6127     41.5871     43.2377         -97.5641     41.5871     43.2217
          2      39.9439    -45.0758     -0.4270          39.9439    -37.9697     -0.4270
          3      -8.0651     11.9524   -298.6545          -8.0902     11.9524   -291.6385
          (    -149.4477    276.5149     -0.2723 ) (    -142.3907    276.5880     -0.2722 )
   31     1     -96.1833    -52.1321    -22.0507         -89.1347    -52.1321    -22.0667
          2     -23.2631   -295.7674    -14.6789         -23.2631   -288.6613    -14.6789
          3      -8.1353     41.6437     -4.4745          -8.1603     41.6437      2.5416
          (    -132.1417    302.2868     -0.3918 ) (    -125.0848    302.2073     -0.3918 )
   32     1      -3.7158     31.1482     10.7208           3.3327     31.1482     10.7049
          2      33.1746   -260.6062     74.0032          33.1746   -253.5001     74.0032
          3      26.5248     20.2247   -265.2244          26.4998     20.2247   -258.2084
          (    -176.5155    312.8518      0.4334 ) (    -169.4586    312.8384      0.4333 )
   33     1    -244.2533     62.8811     35.7264        -237.2047     62.8811     35.7104
          2      17.6020    -40.7309   -174.8005          17.6020    -33.6248   -174.8005
          3     -22.1606   -154.9713   -141.7956         -22.1857   -154.9713   -134.7796
          (    -142.2599    369.3601      0.6699 ) (    -135.2030    369.3704      0.6701 )
   34     1     -82.3294    -31.4693    132.8612         -75.2808    -31.4693    132.8453
          2     -54.0285   -263.6147    -54.2562         -54.0285   -256.5086    -54.2562
          3     148.9757    -72.7869    -45.0424         148.9507    -72.7869    -38.0263
          (    -130.3288    375.4999      0.5937 ) (    -123.2719    375.4132      0.5939 )
   35     1    -207.7441     32.0684    -58.1959        -200.6955     32.0684    -58.2119
          2     -13.7646    -91.4135    131.8699         -13.7646    -84.3073    131.8699
          3     -30.0013    149.1700   -177.7368         -30.0263    149.1700   -170.7207
          (    -158.9648    314.0155      0.3062 ) (    -151.9079    314.0572      0.3061 )
   36     1    -151.1208    -82.6386     54.7048        -144.0722    -82.6386     54.6889
          2    -103.5031   -159.4809     86.7469        -103.5031   -152.3748     86.7469
          3      52.5337     73.6125    -95.1266          52.5086     73.6125    -88.1106
          (    -135.2428    254.5019     -0.7452 ) (    -128.1859    254.4810     -0.7450 )
   37     1    -132.5377   -136.1104    -82.3670        -125.4892   -136.1104    -82.3830
          2    -133.9073   -195.5048    109.3836        -133.9073   -188.3987    109.3836
          3    -104.4731    107.6008   -118.3518        -104.4981    107.6008   -111.3357
          (    -148.7981    385.5493      0.5122 ) (    -141.7412    385.5267      0.5126 )
   38     1    -160.2672    -42.4299    106.5941        -153.2186    -42.4299    106.5782
          2     -53.2822   -139.4858     60.0687         -53.2822   -132.3797     60.0687
          3     100.8714     66.9475   -167.9399         100.8463     66.9475   -160.9239
          (    -155.8976    247.0242     -0.6342 ) (    -148.8407    246.9760     -0.6348 )
   39     1    -244.2533    -62.8811     35.7264        -237.2047    -62.8811     35.7104
          2     -17.6020    -40.7309    174.8005         -17.6020    -33.6248    174.8005
          3     -22.1606    154.9713   -141.7956         -22.1857    154.9713   -134.7796
          (    -142.2599    369.3601      0.6699 ) (    -135.2030    369.3704      0.6701 )
   40     1    -182.2692     68.9595    113.3291        -175.2206     68.9595    113.3131
          2      63.3303   -170.3673    -12.2801          63.3303   -163.2612    -12.2801
          3     109.1700    -24.9414   -126.2587         109.1450    -24.9414   -119.2426
          (    -159.6317    266.7843     -0.1719 ) (    -152.5748    266.7317     -0.1723 )
   41     1      68.8701     64.4473     46.0070          75.9187     64.4473     45.9911
          2      60.0883   -194.6938    -59.6228          60.0883   -187.5877    -59.6228
          3      45.4184     19.9751   -257.3446          45.3933     19.9751   -250.3285
          (    -127.7228    362.4658      0.5640 ) (    -120.6659    362.4751      0.5637 )
   42     1     -99.8908      7.0845    -70.6861         -92.8423      7.0845    -70.7021
          2      -1.9783   -148.0686     98.9151          -1.9783   -140.9625     98.9151
          3     -61.6328    110.9725   -191.2722         -61.6579    110.9725   -184.2561
          (    -146.4105    258.3390     -0.3797 ) (    -139.3536    258.3680     -0.3797 )
   43     1      -3.7158    -31.1482     10.7208           3.3327    -31.1482     10.7049
          2     -33.1746   -260.6062    -74.0032         -33.1746   -253.5001    -74.0032
          3      26.5248    -20.2247   -265.2244          26.4998    -20.2247   -258.2084
          (    -176.5155    312.8518      0.4334 ) (    -169.4586    312.8384      0.4333 )
   44     1    -182.2692    -68.9595    113.3291        -175.2206    -68.9595    113.3131
          2     -63.3303   -170.3673     12.2801         -63.3303   -163.2612     12.2801
          3     109.1700     24.9414   -126.2587         109.1450     24.9414   -119.2426
          (    -159.6317    266.7843     -0.1719 ) (    -152.5748    266.7317     -0.1723 )
   45     1     -90.7714    -69.4188    106.0335         -83.7229    -69.4188    106.0176
          2     -76.6358   -155.3012    -32.9696         -76.6358   -148.1951    -32.9696
          3      91.0455    -63.1688   -265.9376          91.0204    -63.1688   -258.9216
          (    -170.6701    312.9594      0.2961 ) (    -163.6132    312.9687      0.2958 )
   46     1    -269.7959    -52.9959   -110.4037        -262.7473    -52.9959   -110.4196
          2     -27.1011    -63.1990     -5.1925         -27.1011    -56.0929     -5.1925
          3     -65.6548     -3.4324    -65.5343         -65.6799     -3.4324    -58.5182
          (    -132.8431    279.3545     -0.7774 ) (    -125.7861    279.3648     -0.7778 )
   47     1     196.7095      3.9736     33.2959         203.7581      3.9736     33.2799
          2      -4.9665    234.8185      4.5208          -4.9665    241.9246      4.5208
          3      42.0711     -1.8356    269.5616          42.0460     -1.8356    276.5777
          (     233.6965    104.8610     -0.0320 ) (     240.7535    104.8089     -0.0334 )
   48     1     196.7095     -3.9736     33.2959         203.7581     -3.9736     33.2799
          2       4.9665    234.8185     -4.5208           4.9665    241.9246     -4.5208
          3      42.0711      1.8356    269.5616          42.0460      1.8356    276.5777
          (     233.6965    104.8610     -0.0320 ) (     240.7535    104.8089     -0.0334 )
   49     1    -177.4101   -155.6478    -21.9411        -170.3616   -155.6478    -21.9570
          2    -160.6444    -46.4935    -24.3500        -160.6444    -39.3873    -24.3500
          3      15.4742    -43.3193   -255.5094          15.4491    -43.3193   -248.4933
          (    -159.8043    356.7150      0.7207 ) (    -152.7474    356.7596      0.7208 )
   50     1    -202.8409     39.9710   -103.7236        -195.7923     39.9710   -103.7395
          2      50.1776    -84.6873      9.6619          50.1776    -77.5812      9.6619
          3    -113.4678      8.9649   -143.4131        -113.4929      8.9649   -136.3970
          (    -143.6471    246.6622     -0.6574 ) (    -136.5901    246.7097     -0.6575 )
   51     1     -30.2993    124.7175     45.9646         -23.2507    124.7175     45.9487
          2     118.5081   -213.6122    106.9061         118.5081   -206.5061    106.9061
          3      87.0474     77.4364   -184.9512          87.0224     77.4364   -177.9351
          (    -142.9542    376.3756      0.4134 ) (    -135.8973    376.3446      0.4135 )
   52     1    -189.5267     91.9608     81.4467        -182.4782     91.9608     81.4308
          2     113.1250    -70.4128    -41.1303         113.1250    -63.3067    -41.1303
          3      80.8246    -42.0549   -180.4105          80.7995    -42.0549   -173.3945
          (    -146.7834    300.4958     -0.2936 ) (    -139.7264    300.5221     -0.2932 )
   53     1     564.7093     -5.0297      0.8870         571.7579     -5.0297      0.8710
          2      -6.3993    564.5225     -3.4759          -6.3993    571.6286     -3.4759
          3       1.6268     -3.3387    563.9237           1.6017     -3.3387    570.9398
          (     564.3852     13.3609      0.3051 ) (     571.4421     13.3525      0.3086 )
   54     1     572.6067     -2.1671     -1.4883         579.6552     -2.1671     -1.5043
          2      -1.5754    573.5746      0.9651          -1.5754    580.6807      0.9651
          3      -1.1469      1.2810    563.0793          -1.1719      1.2810    570.0953
          (     569.7535     12.4311     -0.3423 ) (     576.8104     12.5050     -0.3440 )
   55     1     566.0806      0.1104     -3.7115         573.1292      0.1104     -3.7275
          2       0.5074    563.0901     -2.6127           0.5074    570.1962     -2.6127
          3      -4.3744     -1.8098    567.7002          -4.3995     -1.8098    574.7163
          (     565.6236      9.8831      0.5409 ) (     572.6806      9.8773      0.5394 )
   56     1     572.6067      2.1671     -1.4883         579.6552      2.1671     -1.5043
          2       1.5754    573.5746     -0.9651           1.5754    580.6807     -0.9651
          3      -1.1469     -1.2810    563.0793          -1.1719     -1.2810    570.0953
          (     569.7535     12.4311     -0.3423 ) (     576.8104     12.5050     -0.3440 )
   57     1     564.7093      5.0297      0.8870         571.7579      5.0297      0.8710
          2       6.3993    564.5225      3.4759           6.3993    571.6286      3.4759
          3       1.6268      3.3387    563.9237           1.6017      3.3387    570.9398
          (     564.3852     13.3609      0.3051 ) (     571.4421     13.3525      0.3086 )
   58     1     566.0806     -0.1104     -3.7115         573.1292     -0.1104     -3.7275
          2      -0.5074    563.0901      2.6127          -0.5074    570.1962      2.6127
          3      -4.3744      1.8098    567.7002          -4.3995      1.8098    574.7163
          (     565.6236      9.8831      0.5409 ) (     572.6806      9.8773      0.5394 )
   59     1    8675.8025    -77.1862    353.2997        8682.8511    -77.1862    353.2838
          2     -95.1385   8400.8058    -28.3834         -95.1385   8407.9119    -28.3834
          3     383.2062    -81.3877   9161.6481         383.1812    -81.3877   9168.6642
          (    8746.0855    998.3992      0.7382 ) (    8753.1424    998.3090      0.7383 )
   60     1    8370.5609   -296.7755     91.7536        8377.6095   -296.7755     91.7377
          2    -257.8329   9323.7893   -321.6400        -257.8329   9330.8954   -321.6400
          3      70.1614   -339.3105   8182.5176          70.1363   -339.3105   8189.5337
          (    8625.6226   1393.7254      0.7094 ) (    8632.6795   1393.7965      0.7094 )
   61     1    8675.8025     77.1862    353.2997        8682.8511     77.1862    353.2838
          2      95.1385   8400.8058     28.3834          95.1385   8407.9119     28.3834
          3     383.2062     81.3877   9161.6481         383.1812     81.3877   9168.6642
          (    8746.0855    998.3992      0.7382 ) (    8753.1424    998.3090      0.7383 )
   62     1    8370.5609    296.7755     91.7536        8377.6095    296.7755     91.7377
          2     257.8329   9323.7893    321.6400         257.8329   9330.8954    321.6400
          3      70.1614    339.3105   8182.5176          70.1363    339.3105   8189.5337
          (    8625.6226   1393.7254      0.7094 ) (    8632.6795   1393.7965      0.7094 )
```

The susceptibility's mean is -355.9. For a cell of 747.6 Å³ that is -0.791×10⁻⁶ by volume, so the sample's own field adds −(8π/3) × (-0.791) = 6.62 ppm. Atom 1's tensor without that term has the diagonal 17.44, 10.10, 22.14, whose mean is 16.56. With the term, and averaged over like atoms, H1 has 23.18 ppm. Like atoms differ by at most 0.00 ppm before they are averaged.

| Site | σ₁₁ | σ₂₂ | σ₃₃ | Isotropic |
| --- | --- | --- | --- | --- |
| H1 | 12.0 | 17.3 | 40.2 | 23.2 |
| N1 | -204.1 | -173.3 | -1.6 | -126.3 |
| N2 | -197.2 | -170.5 | 0.5 | -122.4 |
| N3 | -212.9 | -169.3 | -1.6 | -127.9 |
| N4 | -199.1 | -168.6 | -2.2 | -123.3 |
| N5 | -211.0 | -148.4 | -3.6 | -121.0 |
| N6 | -203.0 | -157.4 | -1.9 | -120.8 |
| O1 | -287.3 | -83.0 | -40.7 | -137.0 |
| O2 | -296.4 | -86.0 | 5.8 | -125.5 |
| O3 | -298.9 | -97.0 | -51.8 | -149.3 |
| O4 | -268.3 | -189.2 | 94.3 | -121.1 |
| O5 | -293.3 | -184.4 | 20.7 | -152.3 |
| O6 | -298.6 | -188.2 | 77.8 | -136.3 |
| O7 | -274.3 | -198.1 | 101.2 | -123.7 |
| O8 | -302.0 | -53.8 | -22.8 | -126.2 |
| O9 | -288.7 | -238.9 | 68.0 | -153.2 |
| O10 | -285.3 | -107.1 | -27.0 | -139.8 |
| O11 | -293.7 | -117.7 | -17.1 | -142.8 |
| O12 | -287.5 | -65.4 | -33.0 | -128.6 |
| O13 | -305.1 | -194.9 | 7.9 | -164.0 |
| O14 | -305.1 | -110.7 | -4.6 | -140.2 |
| O15 | -302.0 | -208.0 | 83.5 | -142.2 |
| O16 | -303.7 | -215.1 | 9.2 | -169.9 |
| O17 | -279.1 | -218.1 | 90.3 | -135.6 |
| O18 | -294.1 | -137.7 | -27.2 | -153.0 |
| O19 | 187.3 | 241.4 | 292.2 | 240.3 |
| Na1 | 565.0 | 569.6 | 578.4 | 571.0 |
| Na2 | 569.4 | 577.8 | 581.9 | 576.4 |
| Na3 | 568.2 | 570.5 | 578.0 | 572.2 |
| Hg1 | 8376.4 | 8507.0 | 9374.8 | 8752.7 |
| Hg2 | 8100.1 | 8302.7 | 9493.9 | 8632.2 |

The coarser mesh makes the crystal repeat after at least 11.7 Å, with 4 k-points. On it r²SCAN-L's least direct gap is 2.79 eV. VASP's susceptibility, in 10⁻⁶ cm³ per mole of cells, and its tensors, in ppm, are:

```
Approximate magnetic susceptibility, vGv (10^-6 cm^3/mole)
     1       -353.329490          0.000000         -2.224215
     2          0.000000       -354.832844          0.000000
     3         -1.498070          0.000000       -353.154534

CSA tensor (J. Mason, Solid State Nucl. Magn. Reson. 2, 285 (1993))
  for chemical shielding  (including the isotropic core contribution)
  BDIR labels direction of applied magnetic field (i.e. B0)
  For BDIR==1, B0 along x-axis, etc.
  Induced field listed along cartesian directions for each BDIR
 ------------------------------------------------------------------------------------------
                 EXCLUDING G=0 CONTRIBUTION              INCLUDING G=0 CONTRIBUTION
 ------------------------------------------------------------------------------------------
  ion  BDIR            X           Y           Z                X           Y           Z
          (   iso_shield        span        skew ) (   iso_shield        span        skew )
 ------------------------------------------------------------------------------------------
    1     1      17.4339     -7.9265    -11.8356          24.3838     -7.9265    -11.8507
          2      -6.3062      9.9693      4.0049          -6.3062     17.0292      4.0049
          3     -10.2825      4.7877     22.1373         -10.3250      4.7877     29.1624
          (      16.5135     28.5293      0.6244 ) (      23.5252     28.5487      0.6248 )
    2     1      17.4339      7.9265    -11.8356          24.3838      7.9265    -11.8507
          2       6.3062      9.9693     -4.0049           6.3062     17.0292     -4.0049
          3     -10.2825     -4.7877     22.1373         -10.3250     -4.7877     29.1624
          (      16.5135     28.5293      0.6244 ) (      23.5252     28.5487      0.6248 )
    3     1    -125.6106     67.7589    -57.8826        -118.6607     67.7589    -57.8977
          2      64.7336   -154.1488    -65.2660          64.7336   -147.0888    -65.2660
          3     -57.4753    -59.9422   -119.8570         -57.5178    -59.9422   -112.8318
          (    -133.2055    203.2858      0.6902 ) (    -126.1938    203.2731      0.6910 )
    4     1    -140.2650     88.8710     -9.2398        -133.3151     88.8710     -9.2549
          2      80.1979    -62.0831     24.1801          80.1979    -55.0232     24.1801
          3       3.8411     16.1986   -186.4279           3.7986     16.1986   -179.4028
          (    -129.5920    197.8619      0.7270 ) (    -122.5803    197.9084      0.7266 )
    5     1     -70.6073     63.1631     55.5225         -63.6574     63.1631     55.5075
          2      58.2678   -151.9318     53.2454          58.2678   -144.8719     53.2454
          3      53.7323     47.9428   -180.7828          53.6898     47.9428   -173.7577
          (    -134.4407    211.6902      0.5880 ) (    -127.4290    211.6190      0.5880 )
    6     1    -140.2650    -88.8710     -9.2398        -133.3151    -88.8710     -9.2549
          2     -80.1979    -62.0831    -24.1801         -80.1979    -55.0232    -24.1801
          3       3.8411    -16.1986   -186.4279           3.7986    -16.1986   -179.4028
          (    -129.5920    197.8619      0.7270 ) (    -122.5803    197.9084      0.7266 )
    7     1    -110.9808     31.4540     79.5982        -104.0309     31.4540     79.5831
          2      28.4441   -196.6230     26.4524          28.4441   -189.5631     26.4524
          3      77.6517     25.0267    -82.6875          77.6091     25.0267    -75.6624
          (    -130.0971    197.2185      0.6886 ) (    -123.0855    197.1371      0.6888 )
    8     1    -125.6106    -67.7589    -57.8826        -118.6607    -67.7589    -57.8977
          2     -64.7336   -154.1488     65.2660         -64.7336   -147.0888     65.2660
          3     -57.4753     59.9422   -119.8570         -57.5178     59.9422   -112.8318
          (    -133.2055    203.2858      0.6902 ) (    -126.1938    203.2731      0.6910 )
    9     1     -17.0884     18.1980     26.2279         -10.1385     18.1980     26.2128
          2      26.6159   -158.2416     12.2400          26.6159   -151.1816     12.2400
          3      20.6195     30.4094   -208.6374          20.5769     30.4094   -201.6122
          (    -127.9891    207.4687      0.4103 ) (    -120.9775    207.3833      0.4098 )
   10     1     -17.0884    -18.1980     26.2279         -10.1385    -18.1980     26.2128
          2     -26.6159   -158.2416    -12.2400         -26.6159   -151.1816    -12.2400
          3      20.6195    -30.4094   -208.6374          20.5769    -30.4094   -201.6122
          (    -127.9891    207.4687      0.4103 ) (    -120.9775    207.3833      0.4098 )
   11     1    -110.9808    -31.4540     79.5982        -104.0309    -31.4540     79.5831
          2     -28.4441   -196.6230    -26.4524         -28.4441   -189.5631    -26.4524
          3      77.6517    -25.0267    -82.6875          77.6091    -25.0267    -75.6624
          (    -130.0971    197.2185      0.6886 ) (    -123.0855    197.1371      0.6888 )
   12     1    -164.9052     22.1072      4.2986        -157.9553     22.1072      4.2835
          2       8.5715    -81.5139    -96.8207           8.5715    -74.4540    -96.8207
          3      -7.3047    -93.6662   -136.4599          -7.3473    -93.6662   -129.4347
          (    -127.6263    200.8331      0.5515 ) (    -120.6147    200.8395      0.5526 )
   13     1     -70.6073    -63.1631     55.5225         -63.6574    -63.1631     55.5075
          2     -58.2678   -151.9318    -53.2454         -58.2678   -144.8719    -53.2454
          3      53.7323    -47.9428   -180.7828          53.6898    -47.9428   -173.7577
          (    -134.4407    211.6902      0.5880 ) (    -127.4290    211.6190      0.5880 )
   14     1    -164.9052    -22.1072      4.2986        -157.9553    -22.1072      4.2835
          2      -8.5715    -81.5139     96.8207          -8.5715    -74.4540     96.8207
          3      -7.3047     93.6662   -136.4599          -7.3473     93.6662   -129.4347
          (    -127.6263    200.8331      0.5515 ) (    -120.6147    200.8395      0.5526 )
   15     1    -199.9701    -39.2822   -106.9283        -193.0202    -39.2822   -106.9434
          2     -54.7388    -86.7606     -4.6194         -54.7388    -79.7007     -4.6194
          3    -112.9073     -8.5335   -144.3742        -112.9499     -8.5335   -137.3490
          (    -143.7016    250.4432     -0.5964 ) (    -136.6900    250.5196     -0.5967 )
   16     1     -90.2418     52.6861    -24.5236         -83.2919     52.6861    -24.5387
          2      28.2558   -293.3316      7.8091          28.2558   -286.2717      7.8091
          3      -8.5293    -41.6095     -4.0705          -8.5718    -41.6095      2.9547
          (    -129.2146    302.7584     -0.4185 ) (    -122.2030    302.7358     -0.4179 )
   17     1    -157.7750     45.7825    106.7648        -150.8251     45.7825    106.7497
          2      53.2191   -137.6933    -60.2674          53.2191   -130.6334    -60.2674
          3     101.0367    -66.8824   -168.1168         100.9942    -66.8824   -161.0917
          (    -154.5284    247.7410     -0.6533 ) (    -147.5167    247.6783     -0.6538 )
   18     1      69.4654    -61.4858     46.0180          76.4153    -61.4858     46.0029
          2     -61.1215   -196.8893     60.5824         -61.1215   -189.8293     60.5824
          3      45.0528    -19.7277   -257.1663          45.0102    -19.7277   -250.1411
          (    -128.1967    362.8485      0.5684 ) (    -121.1850    362.7600      0.5683 )
   19     1    -204.1265    -32.4111    -58.5000        -197.1766    -32.4111    -58.5151
          2      15.8744    -90.9521   -132.2175          15.8744    -83.8922   -132.2175
          3     -29.2740   -149.0918   -177.8123         -29.3166   -149.0918   -170.7871
          (    -157.6303    313.4746      0.2964 ) (    -150.6186    313.5183      0.2966 )
   20     1     -29.8535   -125.3015     46.8591         -22.9036   -125.3015     46.8440
          2    -117.0009   -213.6109   -108.1791        -117.0009   -206.5510   -108.1791
          3      86.9141    -77.3166   -184.9320          86.8716    -77.3166   -177.9069
          (    -142.7988    376.9203      0.4120 ) (    -135.7872    376.8495      0.4119 )
   21     1     -82.1936     31.2942    133.4251         -75.2437     31.2942    133.4100
          2      54.1290   -264.1941     55.3485          54.1290   -257.1342     55.3485
          3     148.8708     72.7002    -45.3632         148.8283     72.7002    -38.3381
          (    -130.5836    376.5063      0.5916 ) (    -123.5720    376.4176      0.5918 )
   22     1    -270.7320     53.1290   -110.6312        -263.7821     53.1290   -110.6463
          2      25.2598    -62.1258     11.0252          25.2598    -55.0659     11.0252
          3     -65.7616      3.3142    -65.5672         -65.8042      3.3142    -58.5421
          (    -132.8083    278.6640     -0.8078 ) (    -125.7967    278.7571     -0.8080 )
   23     1    -176.6780    157.3399    -21.8880        -169.7281    157.3399    -21.9031
          2     163.5678    -43.4616     22.0623         163.5678    -36.4017     22.0623
          3      15.1856     42.8733   -255.3895          15.1430     42.8733   -248.3643
          (    -158.5097    360.8266      0.7272 ) (    -151.4980    360.8738      0.7269 )
   24     1     -98.8587     -5.1230    -71.8535         -91.9088     -5.1230    -71.8686
          2       2.3590   -137.6475   -102.6029           2.3590   -130.5876   -102.6029
          3     -61.1665   -110.4778   -191.6843         -61.2091   -110.4778   -184.6592
          (    -142.7302    261.9284     -0.3737 ) (    -135.7185    261.9439     -0.3733 )
   25     1    -103.4722    -41.3572     43.6613         -96.5223    -41.3572     43.6463
          2     -39.3343    -44.9644      0.7927         -39.3343    -37.9045      0.7927
          3      -8.4907    -11.8637   -298.4077          -8.5333    -11.8637   -291.3826
          (    -148.9481    276.2253     -0.2810 ) (    -141.9365    276.2311     -0.2805 )
   26     1    -151.5801     83.6239     53.0133        -144.6302     83.6239     52.9982
          2     103.4779   -158.2491    -88.6769         103.4779   -151.1892    -88.6769
          3      52.4380    -73.8064    -94.6970          52.3955    -73.8064    -87.6719
          (    -134.8420    256.6583     -0.7248 ) (    -127.8304    256.6745     -0.7241 )
   27     1     -89.6292     69.8790    106.8466         -82.6793     69.8790    106.8315
          2      77.5578   -153.1588     33.2278          77.5578   -146.0989     33.2278
          3      90.7799     63.5223   -265.8841          90.7374     63.5223   -258.8590
          (    -169.5574    314.9505      0.2927 ) (    -162.5457    314.8852      0.2926 )
   28     1    -189.9453    -92.9080     79.5145        -182.9954    -92.9080     79.4995
          2    -119.4773    -70.2219     34.5240        -119.4773    -63.1619     34.5240
          3      79.7339     42.3548   -181.7153          79.6913     42.3548   -174.6901
          (    -147.2941    303.9497     -0.2471 ) (    -140.2825    303.9633     -0.2469 )
   29     1    -131.8702    136.5782    -83.5123        -124.9203    136.5782    -83.5274
          2     135.1635   -195.4784   -113.1951         135.1635   -188.4185   -113.1951
          3    -103.9830   -107.2498   -118.7289        -104.0255   -107.2498   -111.7037
          (    -148.6925    388.6723      0.5133 ) (    -141.6808    388.6644      0.5136 )
   30     1    -103.4722     41.3572     43.6613         -96.5223     41.3572     43.6463
          2      39.3343    -44.9644     -0.7927          39.3343    -37.9045     -0.7927
          3      -8.4907     11.8637   -298.4077          -8.5333     11.8637   -291.3826
          (    -148.9481    276.2253     -0.2810 ) (    -141.9365    276.2311     -0.2805 )
   31     1     -90.2418    -52.6861    -24.5236         -83.2919    -52.6861    -24.5387
          2     -28.2558   -293.3316     -7.8091         -28.2558   -286.2717     -7.8091
          3      -8.5293     41.6095     -4.0705          -8.5718     41.6095      2.9547
          (    -129.2146    302.7584     -0.4185 ) (    -122.2030    302.7358     -0.4179 )
   32     1      -3.2974     34.2229     11.9292           3.6525     34.2229     11.9141
          2      34.3361   -263.4143     73.2352          34.3361   -256.3544     73.2352
          3      26.0470     19.9706   -265.5154          26.0044     19.9706   -258.4903
          (    -177.4090    314.9438      0.4464 ) (    -170.3974    314.8502      0.4462 )
   33     1    -242.8681     62.0100     36.8794        -235.9182     62.0100     36.8643
          2      15.4243    -39.1878   -175.6465          15.4243    -32.1278   -175.6465
          3     -21.9291   -154.9681   -141.9591         -21.9717   -154.9681   -134.9339
          (    -141.3383    369.4586      0.6714 ) (    -134.3267    369.4790      0.6719 )
   34     1     -82.1936    -31.2942    133.4251         -75.2437    -31.2942    133.4100
          2     -54.1290   -264.1941    -55.3485         -54.1290   -257.1342    -55.3485
          3     148.8708    -72.7002    -45.3632         148.8283    -72.7002    -38.3381
          (    -130.5836    376.5063      0.5916 ) (    -123.5720    376.4176      0.5918 )
   35     1    -204.1265     32.4111    -58.5000        -197.1766     32.4111    -58.5151
          2     -15.8744    -90.9521    132.2175         -15.8744    -83.8922    132.2175
          3     -29.2740    149.0918   -177.8123         -29.3166    149.0918   -170.7871
          (    -157.6303    313.4746      0.2964 ) (    -150.6186    313.5183      0.2966 )
   36     1    -151.5801    -83.6239     53.0133        -144.6302    -83.6239     52.9982
          2    -103.4779   -158.2491     88.6769        -103.4779   -151.1892     88.6769
          3      52.4380     73.8064    -94.6970          52.3955     73.8064    -87.6719
          (    -134.8420    256.6583     -0.7248 ) (    -127.8304    256.6745     -0.7241 )
   37     1    -131.8702   -136.5782    -83.5123        -124.9203   -136.5782    -83.5274
          2    -135.1635   -195.4784    113.1951        -135.1635   -188.4185    113.1951
          3    -103.9830    107.2498   -118.7289        -104.0255    107.2498   -111.7037
          (    -148.6925    388.6723      0.5133 ) (    -141.6808    388.6644      0.5136 )
   38     1    -157.7750    -45.7825    106.7648        -150.8251    -45.7825    106.7497
          2     -53.2191   -137.6933     60.2674         -53.2191   -130.6334     60.2674
          3     101.0367     66.8824   -168.1168         100.9942     66.8824   -161.0917
          (    -154.5284    247.7410     -0.6533 ) (    -147.5167    247.6783     -0.6538 )
   39     1    -242.8681    -62.0100     36.8794        -235.9182    -62.0100     36.8643
          2     -15.4243    -39.1878    175.6465         -15.4243    -32.1278    175.6465
          3     -21.9291    154.9681   -141.9591         -21.9717    154.9681   -134.9339
          (    -141.3383    369.4586      0.6714 ) (    -134.3267    369.4790      0.6719 )
   40     1    -181.2527     68.3381    114.0301        -174.3028     68.3381    114.0151
          2      63.8558   -169.4994    -11.8111          63.8558   -162.4394    -11.8111
          3     108.8945    -24.2561   -126.4584         108.8519    -24.2561   -119.4333
          (    -159.0702    266.7126     -0.1674 ) (    -152.0585    266.6672     -0.1679 )
   41     1      69.4654     61.4858     46.0180          76.4153     61.4858     46.0029
          2      61.1215   -196.8893    -60.5824          61.1215   -189.8293    -60.5824
          3      45.0528     19.7277   -257.1663          45.0102     19.7277   -250.1411
          (    -128.1967    362.8485      0.5684 ) (    -121.1850    362.7600      0.5683 )
   42     1     -98.8587      5.1230    -71.8535         -91.9088      5.1230    -71.8686
          2      -2.3590   -137.6475    102.6029          -2.3590   -130.5876    102.6029
          3     -61.1665    110.4778   -191.6843         -61.2091    110.4778   -184.6592
          (    -142.7302    261.9284     -0.3737 ) (    -135.7185    261.9439     -0.3733 )
   43     1      -3.2974    -34.2229     11.9292           3.6525    -34.2229     11.9141
          2     -34.3361   -263.4143    -73.2352         -34.3361   -256.3544    -73.2352
          3      26.0470    -19.9706   -265.5154          26.0044    -19.9706   -258.4903
          (    -177.4090    314.9438      0.4464 ) (    -170.3974    314.8502      0.4462 )
   44     1    -181.2527    -68.3381    114.0301        -174.3028    -68.3381    114.0151
          2     -63.8558   -169.4994     11.8111         -63.8558   -162.4394     11.8111
          3     108.8945     24.2561   -126.4584         108.8519     24.2561   -119.4333
          (    -159.0702    266.7126     -0.1674 ) (    -152.0585    266.6672     -0.1679 )
   45     1     -89.6292    -69.8790    106.8466         -82.6793    -69.8790    106.8315
          2     -77.5578   -153.1588    -33.2278         -77.5578   -146.0989    -33.2278
          3      90.7799    -63.5223   -265.8841          90.7374    -63.5223   -258.8590
          (    -169.5574    314.9505      0.2927 ) (    -162.5457    314.8852      0.2926 )
   46     1    -270.7320    -53.1290   -110.6312        -263.7821    -53.1290   -110.6463
          2     -25.2598    -62.1258    -11.0252         -25.2598    -55.0659    -11.0252
          3     -65.7616     -3.3142    -65.5672         -65.8042     -3.3142    -58.5421
          (    -132.8083    278.6640     -0.8078 ) (    -125.7967    278.7571     -0.8080 )
   47     1     202.6839      2.6773     33.0069         209.6338      2.6773     32.9919
          2      -5.4637    242.9664      6.5430          -5.4637    250.0263      6.5430
          3      43.9648     -2.0487    268.3837          43.9222     -2.0487    275.4089
          (     238.0113    101.3314     -0.1477 ) (     245.0230    101.3364     -0.1491 )
   48     1     202.6839     -2.6773     33.0069         209.6338     -2.6773     32.9919
          2       5.4637    242.9664     -6.5430           5.4637    250.0263     -6.5430
          3      43.9648      2.0487    268.3837          43.9222      2.0487    275.4089
          (     238.0113    101.3314     -0.1477 ) (     245.0230    101.3364     -0.1491 )
   49     1    -176.6780   -157.3399    -21.8880        -169.7281   -157.3399    -21.9031
          2    -163.5678    -43.4616    -22.0623        -163.5678    -36.4017    -22.0623
          3      15.1856    -42.8733   -255.3895          15.1430    -42.8733   -248.3643
          (    -158.5097    360.8266      0.7272 ) (    -151.4980    360.8738      0.7269 )
   50     1    -199.9701     39.2822   -106.9283        -193.0202     39.2822   -106.9434
          2      54.7388    -86.7606      4.6194          54.7388    -79.7007      4.6194
          3    -112.9073      8.5335   -144.3742        -112.9499      8.5335   -137.3490
          (    -143.7016    250.4432     -0.5964 ) (    -136.6900    250.5196     -0.5967 )
   51     1     -29.8535    125.3015     46.8591         -22.9036    125.3015     46.8440
          2     117.0009   -213.6109    108.1791         117.0009   -206.5510    108.1791
          3      86.9141     77.3166   -184.9320          86.8716     77.3166   -177.9069
          (    -142.7988    376.9203      0.4120 ) (    -135.7872    376.8495      0.4119 )
   52     1    -189.9453     92.9080     79.5145        -182.9954     92.9080     79.4995
          2     119.4773    -70.2219    -34.5240         119.4773    -63.1619    -34.5240
          3      79.7339    -42.3548   -181.7153          79.6913    -42.3548   -174.6901
          (    -147.2941    303.9497     -0.2471 ) (    -140.2825    303.9633     -0.2469 )
   53     1     565.4187     -5.5060      1.0433         572.3686     -5.5060      1.0282
          2      -6.6702    565.0244     -3.6527          -6.6702    572.0843     -3.6527
          3       1.6264     -3.2576    563.9191           1.5838     -3.2576    570.9442
          (     564.7874     14.0498      0.3521 ) (     571.7990     14.0409      0.3480 )
   54     1     572.6722     -2.1294     -1.5035         579.6221     -2.1294     -1.5186
          2      -1.4182    573.8287      0.9013          -1.4182    580.8886      0.9013
          3      -1.1163      1.3073    563.0933          -1.1589      1.3073    570.1185
          (     569.8647     12.4947     -0.3695 ) (     576.8764     12.5030     -0.3644 )
   55     1     566.7280      0.3043     -3.6102         573.6779      0.3043     -3.6253
          2       0.7123    563.6803     -2.2244           0.7123    570.7402     -2.2244
          3      -4.3695     -1.7753    567.6398          -4.4121     -1.7753    574.6650
          (     566.0160      9.3455      0.6025 ) (     573.0277      9.3606      0.6048 )
   56     1     572.6722      2.1294     -1.5035         579.6221      2.1294     -1.5186
          2       1.4182    573.8287     -0.9013           1.4182    580.8886     -0.9013
          3      -1.1163     -1.3073    563.0933          -1.1589     -1.3073    570.1185
          (     569.8647     12.4947     -0.3695 ) (     576.8764     12.5030     -0.3644 )
   57     1     565.4187      5.5060      1.0433         572.3686      5.5060      1.0282
          2       6.6702    565.0244      3.6527           6.6702    572.0843      3.6527
          3       1.6264      3.2576    563.9191           1.5838      3.2576    570.9442
          (     564.7874     14.0498      0.3521 ) (     571.7990     14.0409      0.3480 )
   58     1     566.7280     -0.3043     -3.6102         573.6779     -0.3043     -3.6253
          2      -0.7123    563.6803      2.2244          -0.7123    570.7402      2.2244
          3      -4.3695      1.7753    567.6398          -4.4121      1.7753    574.6650
          (     566.0160      9.3455      0.6025 ) (     573.0277      9.3606      0.6048 )
   59     1    8696.3448    -75.3768    359.4035        8703.2948    -75.3768    359.3884
          2     -89.8581   8416.9884    -33.4148         -89.8581   8424.0483    -33.4148
          3     383.6970    -81.6090   9161.9693         383.6544    -81.6090   9168.9944
          (    8758.4342    986.9500      0.7553 ) (    8765.4458    986.8880      0.7554 )
   60     1    8389.2141   -292.1682     82.5808        8396.1640   -292.1682     82.5657
          2    -247.4850   9327.4130   -317.6923        -247.4850   9334.4729   -317.6923
          3      69.3796   -339.6377   8180.7436          69.3370   -339.6377   8187.7688
          (    8632.4569   1393.3799      0.6777 ) (    8639.4686   1393.3990      0.6778 )
   61     1    8696.3448     75.3768    359.4035        8703.2948     75.3768    359.3884
          2      89.8581   8416.9884     33.4148          89.8581   8424.0483     33.4148
          3     383.6970     81.6090   9161.9693         383.6544     81.6090   9168.9944
          (    8758.4342    986.9500      0.7553 ) (    8765.4458    986.8880      0.7554 )
   62     1    8389.2141    292.1682     82.5808        8396.1640    292.1682     82.5657
          2     247.4850   9327.4130    317.6923         247.4850   9334.4729    317.6923
          3      69.3796    339.6377   8180.7436          69.3370    339.6377   8187.7688
          (    8632.4569   1393.3799      0.6777 ) (    8639.4686   1393.3990      0.6778 )
```

The susceptibility's mean is -353.8. For a cell of 747.6 Å³ that is -0.786×10⁻⁶ by volume, so the sample's own field adds −(8π/3) × (-0.786) = 6.58 ppm. Atom 1's tensor without that term has the diagonal 17.43, 9.97, 22.14, whose mean is 16.51. With the term, and averaged over like atoms, H1 has 23.10 ppm. Like atoms differ by at most 0.00 ppm before they are averaged.

| Site | σ₁₁ | σ₂₂ | σ₃₃ | Isotropic |
| --- | --- | --- | --- | --- |
| H1 | 11.8 | 17.2 | 40.3 | 23.1 |
| N1 | -204.9 | -173.4 | -1.6 | -126.6 |
| N2 | -197.9 | -171.0 | -0.1 | -123.0 |
| N3 | -213.0 | -169.4 | -1.2 | -127.9 |
| N4 | -199.5 | -168.8 | -2.2 | -123.5 |
| N5 | -211.0 | -149.8 | -3.5 | -121.4 |
| N6 | -203.0 | -158.0 | -2.2 | -121.0 |
| O1 | -287.2 | -87.3 | -36.8 | -137.1 |
| O2 | -295.1 | -80.4 | 7.6 | -122.6 |
| O3 | -298.8 | -94.0 | -51.0 | -147.9 |
| O4 | -268.7 | -190.3 | 94.2 | -121.6 |
| O5 | -292.3 | -182.0 | 21.2 | -151.0 |
| O6 | -298.8 | -188.0 | 78.1 | -136.2 |
| O7 | -275.1 | -198.3 | 101.4 | -124.0 |
| O8 | -303.1 | -51.2 | -24.4 | -126.2 |
| O9 | -288.6 | -239.4 | 72.2 | -151.9 |
| O10 | -283.4 | -103.5 | -21.5 | -136.1 |
| O11 | -293.4 | -116.5 | -17.2 | -142.4 |
| O12 | -287.6 | -66.2 | -30.9 | -128.3 |
| O13 | -305.1 | -193.7 | 9.9 | -163.0 |
| O14 | -305.2 | -115.7 | -1.2 | -140.7 |
| O15 | -303.2 | -208.6 | 85.5 | -142.1 |
| O16 | -304.9 | -217.7 | 10.1 | -170.8 |
| O17 | -278.2 | -217.4 | 91.3 | -134.8 |
| O18 | -293.3 | -137.6 | -26.5 | -152.5 |
| O19 | 191.4 | 249.6 | 292.8 | 244.6 |
| Na1 | 565.2 | 569.7 | 579.2 | 571.4 |
| Na2 | 569.4 | 578.0 | 581.9 | 576.4 |
| Na3 | 568.9 | 570.7 | 578.2 | 572.6 |
| Hg1 | 8395.8 | 8516.5 | 9382.7 | 8765.0 |
| Hg2 | 8099.7 | 8324.3 | 9493.1 | 8639.0 |

| Site | Atoms | Isotropic shielding (ppm) | Span (ppm) | Skew |
| --- | --- | --- | --- | --- |
| H1 | 2 | 23.2 ± 0.1 | 28.2 ± 0.3 | +0.63 |
| N1 | 2 | -126.3 ± 0.3 | 202.5 ± 0.7 | +0.70 |
| N2 | 2 | -122.4 ± 0.6 | 197.7 ± 0.2 | +0.73 |
| N3 | 2 | -127.9 ± <0.1 | 211.3 ± 0.4 | +0.59 |
| N4 | 2 | -123.3 ± 0.2 | 196.9 ± 0.4 | +0.69 |
| N5 | 2 | -121.0 ± 0.4 | 207.4 ± <0.1 | +0.40 |
| N6 | 2 | -120.8 ± 0.2 | 201.1 ± 0.3 | +0.55 |
| O1 | 2 | -137.0 ± 0.1 | 246.6 ± 3.8 | -0.66 |
| O2 | 2 | -125.5 ± 2.9 | 302.2 ± 0.5 | -0.39 |
| O3 | 2 | -149.3 ± 1.3 | 247.1 ± 0.7 | -0.63 |
| O4 | 2 | -121.1 ± 0.5 | 362.6 ± 0.3 | +0.56 |
| O5 | 2 | -152.3 ± 1.3 | 314.0 ± 0.5 | +0.31 |
| O6 | 2 | -136.3 ± 0.1 | 376.4 ± 0.5 | +0.41 |
| O7 | 2 | -123.7 ± 0.3 | 375.5 ± 1.0 | +0.59 |
| O8 | 2 | -126.2 ± <0.1 | 279.2 ± 0.6 | -0.78 |
| O9 | 2 | -153.2 ± 1.3 | 356.7 ± 4.1 | +0.72 |
| O10 | 2 | -139.8 ± 3.6 | 258.3 ± 3.6 | -0.38 |
| O11 | 2 | -142.8 ± 0.5 | 276.6 ± 0.3 | -0.27 |
| O12 | 2 | -128.6 ± 0.4 | 254.5 ± 2.2 | -0.75 |
| O13 | 2 | -164.0 ± 1.1 | 313.1 ± 1.9 | +0.30 |
| O14 | 2 | -140.2 ± 0.6 | 300.5 ± 3.5 | -0.29 |
| O15 | 2 | -142.2 ± 0.1 | 385.5 ± 3.1 | +0.51 |
| O16 | 2 | -169.9 ± 0.9 | 312.9 ± 2.0 | +0.43 |
| O17 | 2 | -135.6 ± 0.9 | 369.4 ± 0.1 | +0.67 |
| O18 | 2 | -153.0 ± 0.5 | 266.8 ± 0.1 | -0.17 |
| O19 | 2 | 240.3 ± 4.3 | 104.9 ± 3.5 | -0.03 |
| Na1 | 2 | 571.0 ± 0.4 | 13.4 ± 0.7 | +0.32 |
| Na2 | 2 | 576.4 ± 0.1 | 12.5 ± <0.1 | -0.35 |
| Na3 | 2 | 572.2 ± 0.4 | 9.8 ± 0.5 | +0.53 |
| Hg1 | 2 | 8752.7 ± 12.3 | 998.4 ± 11.4 | +0.74 |
| Hg2 | 2 | 8632.2 ± 6.8 | 1393.8 ± 0.4 | +0.71 |

### NaNO3, a competing phase

Within 0.02 Å its space group is R-3c, and its cell of 10 atoms has these vectors in Å, which fix x, y and z: a₁ = (-5.0371, 0.0000, 0.0000); a₂ = (2.5186, -4.3623, 0.0000); a₃ = (2.5186, 1.4541, 5.3463). Each atom's number in VASP's tables for this cell (a supercell has its own), its site and its fractional coordinates are:

```
  1 N1    0.50000 0.75000 0.25000
  2 N1    0.50000 0.25000 0.75000
  3 O1    0.74834 0.75000 0.25000
  4 O1    0.25166 0.50166 0.25000
  5 O1    0.50000 0.00166 0.75000
  6 O1    0.25166 0.25000 0.75000
  7 O1    0.74834 0.49834 0.75000
  8 O1    0.50000 0.99834 0.25000
  9 Na1   0.00000 0.00000 0.00000
 10 Na1   0.00000 0.50000 0.50000
```

| Site | Atoms in the cell | Neighbours (within 1.2 times either atom's nearest, as they are or scaled by covalent radii, with no atom but hydrogen between; a cation among anions lists only those) |
| --- | --- | --- |
| N1 | 2 | 3 O at 1.25 Å |
| O1 | 6 | 1 N at 1.25 Å; 2 Na at 2.35 Å |
| Na1 | 2 | 6 O at 2.35 Å |

The main mesh makes the crystal repeat after at least 30.2 Å, with 216 k-points. On it r²SCAN-L's least direct gap is 3.58 eV. VASP's susceptibility, in 10⁻⁶ cm³ per mole of cells, and its tensors, in ppm, are:

```
Approximate magnetic susceptibility, vGv (10^-6 cm^3/mole)
     1        -44.803365         -0.000000          0.000000
     2         -0.000000        -44.787103         -0.233282
     3          0.000000         -0.176839        -52.492839

CSA tensor (J. Mason, Solid State Nucl. Magn. Reson. 2, 285 (1993))
  for chemical shielding  (including the isotropic core contribution)
  BDIR labels direction of applied magnetic field (i.e. B0)
  For BDIR==1, B0 along x-axis, etc.
  Induced field listed along cartesian directions for each BDIR
 ------------------------------------------------------------------------------------------
                 EXCLUDING G=0 CONTRIBUTION              INCLUDING G=0 CONTRIBUTION
 ------------------------------------------------------------------------------------------
  ion  BDIR            X           Y           Z                X           Y           Z
          (   iso_shield        span        skew ) (   iso_shield        span        skew )
 ------------------------------------------------------------------------------------------
    1     1    -189.5123     -0.0000      0.0000        -184.0897     -0.0000      0.0000
          2      -0.0000   -189.5032     -0.0004          -0.0000   -184.0801      0.0256
          3       0.0000     -0.0048     -9.1042           0.0000      0.0032     -3.2224
          (    -129.3733    180.4081      0.9999 ) (    -123.7974    180.8673      0.9999 )
    2     1    -189.5123     -0.0000      0.0000        -184.0897     -0.0000      0.0000
          2      -0.0000   -189.5032     -0.0004          -0.0000   -184.0801      0.0256
          3       0.0000     -0.0048     -9.1042           0.0000      0.0032     -3.2224
          (    -129.3733    180.4081      0.9999 ) (    -123.7974    180.8673      0.9999 )
    3     1    -151.2870     -0.0000      0.0000        -145.8644     -0.0000      0.0000
          2      -0.0000   -297.8059    -21.6305          -0.0000   -292.3828    -21.6046
          3       0.0000      0.4217     26.8535           0.0000      0.4297     32.7354
          (    -140.7464    325.3514      0.0972 ) (    -135.1706    325.8070      0.0985 )
    4     1    -261.1892     63.4503    -18.7303        -255.7666     63.4503    -18.7303
          2      63.4634   -187.8987     10.8118          63.4634   -182.4756     10.8378
          3       0.3683     -0.2070     26.8274           0.3683     -0.1990     32.7092
          (    -140.7535    325.3410      0.0969 ) (    -135.1777    325.8002      0.0982 )
    5     1    -261.1892    -63.4503     18.7303        -255.7666    -63.4503     18.7303
          2     -63.4634   -187.8987     10.8118         -63.4634   -182.4756     10.8378
          3      -0.3683     -0.2070     26.8274          -0.3683     -0.1990     32.7092
          (    -140.7535    325.3410      0.0969 ) (    -135.1777    325.8002      0.0982 )
    6     1    -151.2870     -0.0000      0.0000        -145.8644     -0.0000      0.0000
          2      -0.0000   -297.8059    -21.6305          -0.0000   -292.3828    -21.6046
          3       0.0000      0.4217     26.8535           0.0000      0.4297     32.7354
          (    -140.7464    325.3514      0.0972 ) (    -135.1706    325.8070      0.0985 )
    7     1    -261.1892     63.4503    -18.7303        -255.7666     63.4503    -18.7303
          2      63.4634   -187.8987     10.8118          63.4634   -182.4756     10.8378
          3       0.3683     -0.2070     26.8274           0.3683     -0.1990     32.7092
          (    -140.7535    325.3410      0.0969 ) (    -135.1777    325.8002      0.0982 )
    8     1    -261.1892    -63.4503     18.7303        -255.7666    -63.4503     18.7303
          2     -63.4634   -187.8987     10.8118         -63.4634   -182.4756     10.8378
          3      -0.3683     -0.2070     26.8274          -0.3683     -0.1990     32.7092
          (    -140.7535    325.3410      0.0969 ) (    -135.1777    325.8002      0.0982 )
    9     1     562.9514      3.3957     -0.0016         568.3740      3.3957     -0.0016
          2      -3.3944    562.9366      0.0072          -3.3944    568.3597      0.0332
          3      -0.0015      0.0073    557.5704          -0.0015      0.0153    563.4522
          (     561.1528      5.3810     -0.9945 ) (     566.7286      4.9219     -0.9942 )
   10     1     562.9514     -3.3957      0.0016         568.3740     -3.3957      0.0016
          2       3.3944    562.9366      0.0072           3.3944    568.3597      0.0332
          3       0.0015      0.0073    557.5704           0.0015      0.0153    563.4522
          (     561.1528      5.3810     -0.9945 ) (     566.7286      4.9219     -0.9942 )
```

The susceptibility's mean is -47.4. For a cell of 117.5 Å³ that is -0.669×10⁻⁶ by volume, so the sample's own field adds −(8π/3) × (-0.669) = 5.61 ppm. Atom 1's tensor without that term has the diagonal -189.51, -189.50, -9.10, whose mean is -129.37. With the term, and averaged over like atoms, N1 has -123.76 ppm. Like atoms differ by at most 0.01 ppm before they are averaged.

| Site | σ₁₁ | σ₂₂ | σ₃₃ | Isotropic |
| --- | --- | --- | --- | --- |
| N1 | -184.2 | -184.2 | -2.9 | -123.8 |
| O1 | -292.9 | -146.0 | 33.4 | -135.1 |
| Na1 | 563.8 | 568.2 | 568.2 | 566.8 |

The coarser mesh makes the crystal repeat after at least 25.2 Å, with 150 k-points. On it r²SCAN-L's least direct gap is 3.59 eV. VASP's susceptibility, in 10⁻⁶ cm³ per mole of cells, and its tensors, in ppm, are:

```
Approximate magnetic susceptibility, vGv (10^-6 cm^3/mole)
     1        -44.714165         -0.000000          0.000000
     2         -0.000000        -44.811940         -0.235875
     3          0.000000         -0.202033        -52.451718

CSA tensor (J. Mason, Solid State Nucl. Magn. Reson. 2, 285 (1993))
  for chemical shielding  (including the isotropic core contribution)
  BDIR labels direction of applied magnetic field (i.e. B0)
  For BDIR==1, B0 along x-axis, etc.
  Induced field listed along cartesian directions for each BDIR
 ------------------------------------------------------------------------------------------
                 EXCLUDING G=0 CONTRIBUTION              INCLUDING G=0 CONTRIBUTION
 ------------------------------------------------------------------------------------------
  ion  BDIR            X           Y           Z                X           Y           Z
          (   iso_shield        span        skew ) (   iso_shield        span        skew )
 ------------------------------------------------------------------------------------------
    1     1    -189.5209     -0.0000      0.0000        -184.1092     -0.0000      0.0000
          2      -0.0000   -189.5092      0.0001          -0.0000   -184.0830      0.0281
          3       0.0000     -0.0047     -9.1149           0.0000      0.0082     -3.2382
          (    -129.3817    180.4060      0.9999 ) (    -123.8101    180.8711      0.9997 )
    2     1    -189.5209     -0.0000      0.0000        -184.1092     -0.0000      0.0000
          2      -0.0000   -189.5092      0.0001          -0.0000   -184.0830      0.0281
          3       0.0000     -0.0047     -9.1149           0.0000      0.0082     -3.2382
          (    -129.3817    180.4060      0.9999 ) (    -123.8101    180.8711      0.9997 )
    3     1    -151.2988     -0.0000      0.0000        -145.8871     -0.0000      0.0000
          2      -0.0000   -297.8316    -21.6328          -0.0000   -292.4054    -21.6048
          3       0.0000      0.4391     26.8244           0.0000      0.4519     32.7011
          (    -140.7687    325.3470      0.0971 ) (    -135.1971    325.7939      0.0984 )
    4     1    -261.2036     63.4674    -18.7340        -255.7919     63.4674    -18.7340
          2      63.4743   -187.9036     10.8138          63.4743   -182.4773     10.8418
          3       0.3849     -0.2145     26.8247           0.3849     -0.2017     32.7014
          (    -140.7608    325.3615      0.0968 ) (    -135.1893    325.8232      0.0981 )
    5     1    -261.2036    -63.4674     18.7340        -255.7919    -63.4674     18.7340
          2     -63.4743   -187.9036     10.8138         -63.4743   -182.4773     10.8418
          3      -0.3849     -0.2145     26.8247          -0.3849     -0.2017     32.7014
          (    -140.7608    325.3615      0.0968 ) (    -135.1893    325.8232      0.0981 )
    6     1    -151.2988     -0.0000      0.0000        -145.8871     -0.0000      0.0000
          2      -0.0000   -297.8316    -21.6328          -0.0000   -292.4054    -21.6048
          3       0.0000      0.4391     26.8244           0.0000      0.4519     32.7011
          (    -140.7687    325.3470      0.0971 ) (    -135.1971    325.7939      0.0984 )
    7     1    -261.2036     63.4674    -18.7340        -255.7919     63.4674    -18.7340
          2      63.4743   -187.9036     10.8138          63.4743   -182.4773     10.8418
          3       0.3849     -0.2145     26.8247           0.3849     -0.2017     32.7014
          (    -140.7608    325.3615      0.0968 ) (    -135.1893    325.8232      0.0981 )
    8     1    -261.2036    -63.4674     18.7340        -255.7919    -63.4674     18.7340
          2     -63.4743   -187.9036     10.8138         -63.4743   -182.4773     10.8418
          3      -0.3849     -0.2145     26.8247          -0.3849     -0.2017     32.7014
          (    -140.7608    325.3615      0.0968 ) (    -135.1893    325.8232      0.0981 )
    9     1     562.9526      3.3972     -0.0002         568.3642      3.3972     -0.0002
          2      -3.3955    562.9314      0.0051          -3.3955    568.3577      0.0331
          3       0.0003      0.0087    557.5719           0.0003      0.0215    563.4486
          (     561.1520      5.3807     -0.9921 ) (     566.7235      4.9159     -0.9973 )
   10     1     562.9526     -3.3972      0.0002         568.3642     -3.3972      0.0002
          2       3.3955    562.9314      0.0051           3.3955    568.3577      0.0331
          3      -0.0003      0.0087    557.5719          -0.0003      0.0215    563.4486
          (     561.1520      5.3807     -0.9921 ) (     566.7235      4.9159     -0.9973 )
```

The susceptibility's mean is -47.3. For a cell of 117.5 Å³ that is -0.669×10⁻⁶ by volume, so the sample's own field adds −(8π/3) × (-0.669) = 5.60 ppm. Atom 1's tensor without that term has the diagonal -189.52, -189.51, -9.11, whose mean is -129.38. With the term, and averaged over like atoms, N1 has -123.78 ppm. Like atoms differ by at most 0.01 ppm before they are averaged.

| Site | σ₁₁ | σ₂₂ | σ₃₃ | Isotropic |
| --- | --- | --- | --- | --- |
| N1 | -184.2 | -184.2 | -2.9 | -123.8 |
| O1 | -292.9 | -146.0 | 33.4 | -135.2 |
| Na1 | 563.8 | 568.2 | 568.2 | 566.8 |

| Site | Atoms | Isotropic shielding (ppm) | Span (ppm) | Skew |
| --- | --- | --- | --- | --- |
| N1 | 2 | -123.8 ± <0.1 | 181.3 ± <0.1 | +1.00 |
| O1 | 6 | -135.1 ± <0.1 | 326.3 ± <0.1 | +0.10 |
| Na1 | 2 | 566.8 ± <0.1 | 4.5 ± <0.1 | -1.00 |

### HgN2O6, a competing phase

Within 0.02 Å its space group is Pca21, and its cell of 72 atoms has these vectors in Å, which fix x, y and z: a₁ = (7.5244, 0.0000, 0.0000); a₂ = (0.0000, 0.0000, 7.5877); a₃ = (0.0000, -15.3197, 0.0000). Each atom's number in VASP's tables for this cell (a supercell has its own), its site and its fractional coordinates are:

```
  1 N1    0.84449 0.62968 0.20762
  2 N2    0.17141 0.92136 0.54990
  3 N2    0.82859 0.42136 0.45010
  4 N2    0.32859 0.42136 0.54990
  5 N2    0.67141 0.92136 0.45010
  6 N3    0.86808 0.59380 0.71216
  7 N3    0.13192 0.09380 0.28783
  8 N3    0.63192 0.09380 0.71216
  9 N3    0.36808 0.59380 0.28783
 10 N1    0.15551 0.12968 0.79238
 11 N1    0.65551 0.12968 0.20762
 12 N1    0.34449 0.62968 0.79238
 13 N4    0.16704 0.93492 0.05278
 14 N4    0.83296 0.43492 0.94722
 15 N4    0.33296 0.43492 0.05278
 16 N4    0.66704 0.93492 0.94722
 17 O1    0.16214 0.23588 0.24888
 18 O2    0.18144 0.05973 0.86539
 19 O2    0.68144 0.05973 0.13461
 20 O2    0.31856 0.55973 0.86539
 21 O3    0.97454 0.58188 0.25309
 22 O3    0.02546 0.08188 0.74691
 23 O3    0.52546 0.08188 0.25309
 24 O3    0.47454 0.58188 0.74691
 25 O4    0.24093 0.74617 0.76532
 26 O4    0.75908 0.24617 0.23468
 27 O4    0.25908 0.24617 0.76532
 28 O4    0.74093 0.74617 0.23468
 29 O5    0.70222 0.80428 0.99424
 30 O5    0.29778 0.30428 0.00576
 31 O5    0.79778 0.30428 0.99424
 32 O5    0.20222 0.80428 0.00576
 33 O6    0.77297 0.98159 0.88882
 34 O6    0.22703 0.48159 0.11118
 35 O6    0.72703 0.48159 0.88882
 36 O6    0.27297 0.98159 0.11118
 37 O7    0.52513 0.01802 0.95910
 38 O7    0.47487 0.51802 0.04090
 39 O7    0.97487 0.51802 0.95910
 40 O7    0.02513 0.01802 0.04090
 41 O8    0.27652 0.96403 0.60951
 42 O9    0.53158 0.00639 0.46240
 43 O9    0.46842 0.50639 0.53760
 44 O9    0.96842 0.50639 0.46240
 45 O1    0.33786 0.73588 0.24888
 46 O1    0.66214 0.23588 0.75112
 47 O2    0.81856 0.55973 0.13461
 48 O1    0.83786 0.73588 0.75112
 49 O10   0.29162 0.56366 0.35929
 50 O10   0.70838 0.06366 0.64071
 51 O10   0.20838 0.06366 0.35929
 52 O10   0.79162 0.56366 0.64071
 53 O11   0.47305 0.48278 0.25702
 54 O11   0.52695 0.98278 0.74298
 55 O12   0.20702 0.79160 0.50202
 56 O11   0.97305 0.48278 0.74298
 57 O9    0.03158 0.00639 0.53760
 58 O8    0.77652 0.96403 0.39049
 59 O8    0.22348 0.46403 0.60951
 60 O8    0.72348 0.46403 0.39049
 61 O12   0.70702 0.79160 0.49798
 62 O12   0.29298 0.29160 0.50202
 63 O12   0.79298 0.29160 0.49798
 64 O11   0.02695 0.98278 0.25702
 65 Hg1   0.48574 0.27956 0.87829
 66 Hg1   0.51426 0.77956 0.12171
 67 Hg1   0.01426 0.77956 0.87829
 68 Hg1   0.98574 0.27956 0.12171
 69 Hg2   0.97772 0.26709 0.62297
 70 Hg2   0.02228 0.76709 0.37703
 71 Hg2   0.52228 0.76709 0.62297
 72 Hg2   0.47772 0.26709 0.37703
```

| Site | Atoms in the cell | Neighbours (within 1.2 times either atom's nearest, as they are or scaled by covalent radii, with no atom but hydrogen between; a cation among anions lists only those) |
| --- | --- | --- |
| N1 | 4 | 3 O at 1.25–1.25 Å |
| N2 | 4 | 3 O at 1.25–1.26 Å |
| N3 | 4 | 3 O at 1.25–1.26 Å |
| N4 | 4 | 3 O at 1.25 Å |
| O1 | 4 | 1 N at 1.25 Å; 1 Hg at 2.38 Å |
| O2 | 4 | 1 N at 1.25 Å; 1 Hg at 2.48 Å |
| O3 | 4 | 1 N at 1.25 Å; 1 Hg at 2.39 Å |
| O4 | 4 | 1 N at 1.25 Å; 1 Hg at 2.44 Å |
| O5 | 4 | 1 N at 1.25 Å; 1 Hg at 2.42 Å |
| O6 | 4 | 1 N at 1.25 Å; 1 Hg at 2.38 Å |
| O7 | 4 | 1 N at 1.25 Å; 1 Hg at 2.36 Å |
| O8 | 4 | 1 N at 1.25 Å; 1 Hg at 2.39 Å |
| O9 | 4 | 1 N at 1.25 Å; 1 Hg at 2.41 Å |
| O10 | 4 | 1 N at 1.26 Å; 2 Hg at 2.56–2.66 Å |
| O11 | 4 | 1 N at 1.25 Å; 1 Hg at 2.46 Å |
| O12 | 4 | 1 N at 1.26 Å; 1 Hg at 2.37 Å |
| Hg1 | 4 | 6 O at 2.36–2.48 Å |
| Hg2 | 4 | 7 O at 2.37–2.66 Å |

The main mesh makes the crystal repeat after at least 15.2 Å, with 6 k-points. On it r²SCAN-L's least direct gap is 2.82 eV. VASP's susceptibility, in 10⁻⁶ cm³ per mole of cells, and its tensors, in ppm, are:

```
Approximate magnetic susceptibility, vGv (10^-6 cm^3/mole)
     1       -453.071894          0.000000          0.000000
     2          0.000000       -460.812411          0.000000
     3          0.000000          0.000000       -460.851836

CSA tensor (J. Mason, Solid State Nucl. Magn. Reson. 2, 285 (1993))
  for chemical shielding  (including the isotropic core contribution)
  BDIR labels direction of applied magnetic field (i.e. B0)
  For BDIR==1, B0 along x-axis, etc.
  Induced field listed along cartesian directions for each BDIR
 ------------------------------------------------------------------------------------------
                 EXCLUDING G=0 CONTRIBUTION              INCLUDING G=0 CONTRIBUTION
 ------------------------------------------------------------------------------------------
  ion  BDIR            X           Y           Z                X           Y           Z
          (   iso_shield        span        skew ) (   iso_shield        span        skew )
 ------------------------------------------------------------------------------------------
    1     1    -130.1850     58.6941     63.4952        -122.1107     58.6941     63.4952
          2      41.8633   -159.1808     61.5803          41.8633   -150.9462     61.5803
          3      80.5888     49.9342   -101.3038          80.5888     49.9342    -93.0898
          (    -130.2232    191.4769      0.9043 ) (    -122.0489    191.4622      0.9045 )
    2     1    -140.6115     41.3500     63.7516        -132.5372     41.3500     63.7516
          2      65.9528   -116.0735     63.0228          65.9528   -107.8388     63.0228
          3      44.7306     79.9923   -125.5499          44.7306     79.9923   -117.3358
          (    -127.4116    187.2160      0.8921 ) (    -119.2373    187.1912      0.8931 )
    3     1    -140.6115     41.3500    -63.7516        -132.5372     41.3500    -63.7516
          2      65.9528   -116.0735    -63.0228          65.9528   -107.8388    -63.0228
          3     -44.7306    -79.9923   -125.5499         -44.7306    -79.9923   -117.3358
          (    -127.4116    187.2160      0.8921 ) (    -119.2373    187.1912      0.8931 )
    4     1    -140.6115    -41.3500    -63.7516        -132.5372    -41.3500    -63.7516
          2     -65.9528   -116.0735     63.0228         -65.9528   -107.8388     63.0228
          3     -44.7306     79.9923   -125.5499         -44.7306     79.9923   -117.3358
          (    -127.4116    187.2160      0.8921 ) (    -119.2373    187.1912      0.8931 )
    5     1    -140.6115    -41.3500     63.7516        -132.5372    -41.3500     63.7516
          2     -65.9528   -116.0735    -63.0228         -65.9528   -107.8388    -63.0228
          3      44.7306    -79.9923   -125.5499          44.7306    -79.9923   -117.3358
          (    -127.4116    187.2160      0.8921 ) (    -119.2373    187.1912      0.8931 )
    6     1     -84.9303     65.8888     65.6043         -76.8560     65.8888     65.6043
          2      73.4535   -151.5128     37.4214          73.4535   -143.2781     37.4214
          3      49.2076     52.6264   -152.3248          49.2076     52.6264   -144.1107
          (    -129.5893    194.3073      0.8426 ) (    -121.4149    194.2304      0.8431 )
    7     1     -84.9303     65.8888    -65.6043         -76.8560     65.8888    -65.6043
          2      73.4535   -151.5128    -37.4214          73.4535   -143.2781    -37.4214
          3     -49.2076    -52.6264   -152.3248         -49.2076    -52.6264   -144.1107
          (    -129.5893    194.3073      0.8426 ) (    -121.4149    194.2304      0.8431 )
    8     1     -84.9303    -65.8888    -65.6043         -76.8560    -65.8888    -65.6043
          2     -73.4535   -151.5128     37.4214         -73.4535   -143.2781     37.4214
          3     -49.2076     52.6264   -152.3248         -49.2076     52.6264   -144.1107
          (    -129.5893    194.3073      0.8426 ) (    -121.4149    194.2304      0.8431 )
    9     1     -84.9303    -65.8888     65.6043         -76.8560    -65.8888     65.6043
          2     -73.4535   -151.5128    -37.4214         -73.4535   -143.2781    -37.4214
          3      49.2076    -52.6264   -152.3248          49.2076    -52.6264   -144.1107
          (    -129.5893    194.3073      0.8426 ) (    -121.4149    194.2304      0.8431 )
   10     1    -130.1850     58.6941    -63.4952        -122.1107     58.6941    -63.4952
          2      41.8633   -159.1808    -61.5803          41.8633   -150.9462    -61.5803
          3     -80.5888    -49.9342   -101.3038         -80.5888    -49.9342    -93.0898
          (    -130.2232    191.4769      0.9043 ) (    -122.0489    191.4622      0.9045 )
   11     1    -130.1850    -58.6941    -63.4952        -122.1107    -58.6941    -63.4952
          2     -41.8633   -159.1808     61.5803         -41.8633   -150.9462     61.5803
          3     -80.5888     49.9342   -101.3038         -80.5888     49.9342    -93.0898
          (    -130.2232    191.4769      0.9043 ) (    -122.0489    191.4622      0.9045 )
   12     1    -130.1850    -58.6941     63.4952        -122.1107    -58.6941     63.4952
          2     -41.8633   -159.1808    -61.5803         -41.8633   -150.9462    -61.5803
          3      80.5888    -49.9342   -101.3038          80.5888    -49.9342    -93.0898
          (    -130.2232    191.4769      0.9043 ) (    -122.0489    191.4622      0.9045 )
   13     1    -147.0709     42.3326     63.7268        -138.9966     42.3326     63.7268
          2      66.0781   -110.3926     61.1904          66.0781   -102.1579     61.1904
          3      43.8869     79.6582   -126.5199          43.8869     79.6582   -118.3058
          (    -127.9945    186.2418      0.9224 ) (    -119.8201    186.2651      0.9225 )
   14     1    -147.0709     42.3326    -63.7268        -138.9966     42.3326    -63.7268
          2      66.0781   -110.3926    -61.1904          66.0781   -102.1579    -61.1904
          3     -43.8869    -79.6582   -126.5199         -43.8869    -79.6582   -118.3058
          (    -127.9945    186.2418      0.9224 ) (    -119.8201    186.2651      0.9225 )
   15     1    -147.0709    -42.3326    -63.7268        -138.9966    -42.3326    -63.7268
          2     -66.0781   -110.3926     61.1904         -66.0781   -102.1579     61.1904
          3     -43.8869     79.6582   -126.5199         -43.8869     79.6582   -118.3058
          (    -127.9945    186.2418      0.9224 ) (    -119.8201    186.2651      0.9225 )
   16     1    -147.0709    -42.3326     63.7268        -138.9966    -42.3326     63.7268
          2     -66.0781   -110.3926    -61.1904         -66.0781   -102.1579    -61.1904
          3      43.8869    -79.6582   -126.5199          43.8869    -79.6582   -118.3058
          (    -127.9945    186.2418      0.9224 ) (    -119.8201    186.2651      0.9225 )
   17     1    -101.8172    131.2226    -47.8517         -93.7428    131.2226    -47.8517
          2     109.7387   -185.2795    -21.1435         109.7387   -177.0448    -21.1435
          3     -83.5894      2.8234   -121.3146         -83.5894      2.8234   -113.1006
          (    -136.1371    288.4601      0.0572 ) (    -127.9628    288.4219      0.0568 )
   18     1    -207.8859     52.3790    -99.9799        -199.8115     52.3790    -99.9799
          2      43.2524   -127.8102    -20.8108          43.2524   -119.5756    -20.8108
          3    -105.4352    -19.8941   -135.4765        -105.4352    -19.8941   -127.2625
          (    -157.0575    245.8252     -0.1368 ) (    -148.8832    245.8806     -0.1374 )
   19     1    -207.8859    -52.3790    -99.9799        -199.8115    -52.3790    -99.9799
          2     -43.2524   -127.8102     20.8108         -43.2524   -119.5756     20.8108
          3    -105.4352     19.8941   -135.4765        -105.4352     19.8941   -127.2625
          (    -157.0575    245.8252     -0.1368 ) (    -148.8832    245.8806     -0.1374 )
   20     1    -207.8859    -52.3790     99.9799        -199.8115    -52.3790     99.9799
          2     -43.2524   -127.8102    -20.8108         -43.2524   -119.5756    -20.8108
          3     105.4352    -19.8941   -135.4765         105.4352    -19.8941   -127.2625
          (    -157.0575    245.8252     -0.1368 ) (    -148.8832    245.8806     -0.1374 )
   21     1    -107.6886      3.2706     80.6912         -99.6143      3.2706     80.6912
          2      22.8685   -195.1721     99.6564          22.8685   -186.9375     99.6564
          3      67.3999    104.9272   -131.7639          67.3999    104.9272   -123.5498
          (    -144.8749    269.4573      0.0355 ) (    -136.7005    269.4096      0.0360 )
   22     1    -107.6886      3.2706    -80.6912         -99.6143      3.2706    -80.6912
          2      22.8685   -195.1721    -99.6564          22.8685   -186.9375    -99.6564
          3     -67.3999   -104.9272   -131.7639         -67.3999   -104.9272   -123.5498
          (    -144.8749    269.4573      0.0355 ) (    -136.7005    269.4096      0.0360 )
   23     1    -107.6886     -3.2706    -80.6912         -99.6143     -3.2706    -80.6912
          2     -22.8685   -195.1721     99.6564         -22.8685   -186.9375     99.6564
          3     -67.3999    104.9272   -131.7639         -67.3999    104.9272   -123.5498
          (    -144.8749    269.4573      0.0355 ) (    -136.7005    269.4096      0.0360 )
   24     1    -107.6886     -3.2706     80.6912         -99.6143     -3.2706     80.6912
          2     -22.8685   -195.1721    -99.6564         -22.8685   -186.9375    -99.6564
          3      67.3999   -104.9272   -131.7639          67.3999   -104.9272   -123.5498
          (    -144.8749    269.4573      0.0355 ) (    -136.7005    269.4096      0.0360 )
   25     1    -164.8392    -86.3765     58.3286        -156.7649    -86.3765     58.3286
          2     -89.1857   -228.3950    -41.3563         -89.1857   -220.1604    -41.3563
          3      38.6938    -37.2088   -111.0623          38.6938    -37.2088   -102.8483
          (    -168.0988    245.3590      0.0168 ) (    -159.9245    245.3451      0.0169 )
   26     1    -164.8392    -86.3765    -58.3286        -156.7649    -86.3765    -58.3286
          2     -89.1857   -228.3950     41.3563         -89.1857   -220.1604     41.3563
          3     -38.6938     37.2088   -111.0623         -38.6938     37.2088   -102.8483
          (    -168.0988    245.3590      0.0168 ) (    -159.9245    245.3451      0.0169 )
   27     1    -164.8392     86.3765    -58.3286        -156.7649     86.3765    -58.3286
          2      89.1857   -228.3950    -41.3563          89.1857   -220.1604    -41.3563
          3     -38.6938    -37.2088   -111.0623         -38.6938    -37.2088   -102.8483
          (    -168.0988    245.3590      0.0168 ) (    -159.9245    245.3451      0.0169 )
   28     1    -164.8392     86.3765     58.3286        -156.7649     86.3765     58.3286
          2      89.1857   -228.3950     41.3563          89.1857   -220.1604     41.3563
          3      38.6938     37.2088   -111.0623          38.6938     37.2088   -102.8483
          (    -168.0988    245.3590      0.0168 ) (    -159.9245    245.3451      0.0169 )
   29     1    -226.9355    -99.4040     54.1352        -218.8612    -99.4040     54.1352
          2     -88.0626   -135.5290    -43.2475         -88.0626   -127.2944    -43.2475
          3      44.9033    -25.5291   -100.3086          44.9033    -25.5291    -92.0946
          (    -154.2577    257.6471     -0.1323 ) (    -146.0834    257.7237     -0.1327 )
   30     1    -226.9355    -99.4040    -54.1352        -218.8612    -99.4040    -54.1352
          2     -88.0626   -135.5290     43.2475         -88.0626   -127.2944     43.2475
          3     -44.9033     25.5291   -100.3086         -44.9033     25.5291    -92.0946
          (    -154.2577    257.6471     -0.1323 ) (    -146.0834    257.7237     -0.1327 )
   31     1    -226.9355     99.4040    -54.1352        -218.8612     99.4040    -54.1352
          2      88.0626   -135.5290    -43.2475          88.0626   -127.2944    -43.2475
          3     -44.9033    -25.5291   -100.3086         -44.9033    -25.5291    -92.0946
          (    -154.2577    257.6471     -0.1323 ) (    -146.0834    257.7237     -0.1327 )
   32     1    -226.9355     99.4040     54.1352        -218.8612     99.4040     54.1352
          2      88.0626   -135.5290     43.2475          88.0626   -127.2944     43.2475
          3      44.9033     25.5291   -100.3086          44.9033     25.5291    -92.0946
          (    -154.2577    257.6471     -0.1323 ) (    -146.0834    257.7237     -0.1327 )
   33     1    -184.6786    -26.4474     91.9697        -176.6042    -26.4474     91.9697
          2     -13.0943   -107.6063    -68.9919         -13.0943    -99.3717    -68.9919
          3      99.0423    -75.8730   -185.6540          99.0423    -75.8730   -177.4399
          (    -159.3130    258.9446     -0.0139 ) (    -151.1386    258.9803     -0.0139 )
   34     1    -184.6786    -26.4474    -91.9697        -176.6042    -26.4474    -91.9697
          2     -13.0943   -107.6063     68.9919         -13.0943    -99.3717     68.9919
          3     -99.0423     75.8730   -185.6540         -99.0423     75.8730   -177.4399
          (    -159.3130    258.9446     -0.0139 ) (    -151.1386    258.9803     -0.0139 )
   35     1    -184.6786     26.4474    -91.9697        -176.6042     26.4474    -91.9697
          2      13.0943   -107.6063    -68.9919          13.0943    -99.3717    -68.9919
          3     -99.0423    -75.8730   -185.6540         -99.0423    -75.8730   -177.4399
          (    -159.3130    258.9446     -0.0139 ) (    -151.1386    258.9803     -0.0139 )
   36     1    -184.6786     26.4474     91.9697        -176.6042     26.4474     91.9697
          2      13.0943   -107.6063     68.9919          13.0943    -99.3717     68.9919
          3      99.0423     75.8730   -185.6540          99.0423     75.8730   -177.4399
          (    -159.3130    258.9446     -0.0139 ) (    -151.1386    258.9803     -0.0139 )
   37     1    -108.5753    -69.1054     11.2405        -100.5010    -69.1054     11.2405
          2     -58.0047   -161.2607   -126.5261         -58.0047   -153.0261   -126.5261
          3      29.9125   -107.2805   -159.7584          29.9125   -107.2805   -151.5444
          (    -143.1981    275.7862     -0.0472 ) (    -135.0238    275.7511     -0.0466 )
   38     1    -108.5753    -69.1054    -11.2405        -100.5010    -69.1054    -11.2405
          2     -58.0047   -161.2607    126.5261         -58.0047   -153.0261    126.5261
          3     -29.9125    107.2805   -159.7584         -29.9125    107.2805   -151.5444
          (    -143.1981    275.7862     -0.0472 ) (    -135.0238    275.7511     -0.0466 )
   39     1    -108.5753     69.1054    -11.2405        -100.5010     69.1054    -11.2405
          2      58.0047   -161.2607   -126.5261          58.0047   -153.0261   -126.5261
          3     -29.9125   -107.2805   -159.7584         -29.9125   -107.2805   -151.5444
          (    -143.1981    275.7862     -0.0472 ) (    -135.0238    275.7511     -0.0466 )
   40     1    -108.5753     69.1054     11.2405        -100.5010     69.1054     11.2405
          2      58.0047   -161.2607    126.5261          58.0047   -153.0261    126.5261
          3      29.9125    107.2805   -159.7584          29.9125    107.2805   -151.5444
          (    -143.1981    275.7862     -0.0472 ) (    -135.0238    275.7511     -0.0466 )
   41     1    -186.5934     32.3933     99.0542        -178.5190     32.3933     99.0542
          2      13.5819    -97.9391     69.1322          13.5819    -89.7045     69.1322
          3      98.4180     80.6020   -179.8078          98.4180     80.6020   -171.5938
          (    -154.7801    270.6724      0.0136 ) (    -146.6058    270.7139      0.0137 )
   42     1    -126.6229    -77.9625     22.3405        -118.5485    -77.9625     22.3405
          2     -69.3688   -168.4466   -124.0820         -69.3688   -160.2119   -124.0820
          3      43.7668   -109.3743   -155.2505          43.7668   -109.3743   -147.0364
          (    -150.1066    285.9431      0.1537 ) (    -141.9323    285.9091      0.1543 )
   43     1    -126.6229    -77.9625    -22.3405        -118.5485    -77.9625    -22.3405
          2     -69.3688   -168.4466    124.0820         -69.3688   -160.2119    124.0820
          3     -43.7668    109.3743   -155.2505         -43.7668    109.3743   -147.0364
          (    -150.1066    285.9431      0.1537 ) (    -141.9323    285.9091      0.1543 )
   44     1    -126.6229     77.9625    -22.3405        -118.5485     77.9625    -22.3405
          2      69.3688   -168.4466   -124.0820          69.3688   -160.2119   -124.0820
          3     -43.7668   -109.3743   -155.2505         -43.7668   -109.3743   -147.0364
          (    -150.1066    285.9431      0.1537 ) (    -141.9323    285.9091      0.1543 )
   45     1    -101.8172   -131.2226     47.8517         -93.7428   -131.2226     47.8517
          2    -109.7387   -185.2795    -21.1435        -109.7387   -177.0448    -21.1435
          3      83.5894      2.8234   -121.3146          83.5894      2.8234   -113.1006
          (    -136.1371    288.4601      0.0572 ) (    -127.9628    288.4219      0.0568 )
   46     1    -101.8172   -131.2226    -47.8517         -93.7428   -131.2226    -47.8517
          2    -109.7387   -185.2795     21.1435        -109.7387   -177.0448     21.1435
          3     -83.5894     -2.8234   -121.3146         -83.5894     -2.8234   -113.1006
          (    -136.1371    288.4601      0.0572 ) (    -127.9628    288.4219      0.0568 )
   47     1    -207.8859     52.3790     99.9799        -199.8115     52.3790     99.9799
          2      43.2524   -127.8102     20.8108          43.2524   -119.5756     20.8108
          3     105.4352     19.8941   -135.4765         105.4352     19.8941   -127.2625
          (    -157.0575    245.8252     -0.1368 ) (    -148.8832    245.8806     -0.1374 )
   48     1    -101.8172    131.2226     47.8517         -93.7428    131.2226     47.8517
          2     109.7387   -185.2795     21.1435         109.7387   -177.0448     21.1435
          3      83.5894     -2.8234   -121.3146          83.5894     -2.8234   -113.1006
          (    -136.1371    288.4601      0.0572 ) (    -127.9628    288.4219      0.0568 )
   49     1    -115.4896      2.3677     79.8928        -107.4152      2.3677     79.8928
          2     -12.1331   -107.3076    -25.1456         -12.1331    -99.0730    -25.1456
          3      75.0782    -37.7179   -248.7454          75.0782    -37.7179   -240.5314
          (    -157.1809    217.5475     -0.6144 ) (    -149.0065    217.4894     -0.6149 )
   50     1    -115.4896      2.3677    -79.8928        -107.4152      2.3677    -79.8928
          2     -12.1331   -107.3076     25.1456         -12.1331    -99.0730     25.1456
          3     -75.0782     37.7179   -248.7454         -75.0782     37.7179   -240.5314
          (    -157.1809    217.5475     -0.6144 ) (    -149.0065    217.4894     -0.6149 )
   51     1    -115.4896     -2.3677    -79.8928        -107.4152     -2.3677    -79.8928
          2      12.1331   -107.3076    -25.1456          12.1331    -99.0730    -25.1456
          3     -75.0782    -37.7179   -248.7454         -75.0782    -37.7179   -240.5314
          (    -157.1809    217.5475     -0.6144 ) (    -149.0065    217.4894     -0.6149 )
   52     1    -115.4896     -2.3677     79.8928        -107.4152     -2.3677     79.8928
          2      12.1331   -107.3076     25.1456          12.1331    -99.0730     25.1456
          3      75.0782     37.7179   -248.7454          75.0782     37.7179   -240.5314
          (    -157.1809    217.5475     -0.6144 ) (    -149.0065    217.4894     -0.6149 )
   53     1    -122.8379    -53.2162     23.9991        -114.7635    -53.2162     23.9991
          2     -56.3864   -218.9961    -79.5120         -56.3864   -210.7614    -79.5120
          3      19.5659    -84.3504   -198.6828          19.5659    -84.3504   -190.4688
          (    -180.1722    225.6862     -0.0774 ) (    -171.9979    225.6097     -0.0771 )
   54     1    -122.8379    -53.2162    -23.9991        -114.7635    -53.2162    -23.9991
          2     -56.3864   -218.9961     79.5120         -56.3864   -210.7614     79.5120
          3     -19.5659     84.3504   -198.6828         -19.5659     84.3504   -190.4688
          (    -180.1722    225.6862     -0.0774 ) (    -171.9979    225.6097     -0.0771 )
   55     1    -226.3232     95.7263     49.9066        -218.2489     95.7263     49.9066
          2      85.6637   -142.9337     33.1967          85.6637   -134.6990     33.1967
          3      44.4977     10.0995    -98.1895          44.4977     10.0995    -89.9755
          (    -155.8155    242.9293     -0.2843 ) (    -147.6411    243.0013     -0.2847 )
   56     1    -122.8379     53.2162     23.9991        -114.7635     53.2162     23.9991
          2      56.3864   -218.9961     79.5120          56.3864   -210.7614     79.5120
          3      19.5659     84.3504   -198.6828          19.5659     84.3504   -190.4688
          (    -180.1722    225.6862     -0.0774 ) (    -171.9979    225.6097     -0.0771 )
   57     1    -126.6229     77.9625     22.3405        -118.5485     77.9625     22.3405
          2      69.3688   -168.4466    124.0820          69.3688   -160.2119    124.0820
          3      43.7668    109.3743   -155.2505          43.7668    109.3743   -147.0364
          (    -150.1066    285.9431      0.1537 ) (    -141.9323    285.9091      0.1543 )
   58     1    -186.5934    -32.3933     99.0542        -178.5190    -32.3933     99.0542
          2     -13.5819    -97.9391    -69.1322         -13.5819    -89.7045    -69.1322
          3      98.4180    -80.6020   -179.8078          98.4180    -80.6020   -171.5938
          (    -154.7801    270.6724      0.0136 ) (    -146.6058    270.7139      0.0137 )
   59     1    -186.5934    -32.3933    -99.0542        -178.5190    -32.3933    -99.0542
          2     -13.5819    -97.9391     69.1322         -13.5819    -89.7045     69.1322
          3     -98.4180     80.6020   -179.8078         -98.4180     80.6020   -171.5938
          (    -154.7801    270.6724      0.0136 ) (    -146.6058    270.7139      0.0137 )
   60     1    -186.5934     32.3933    -99.0542        -178.5190     32.3933    -99.0542
          2      13.5819    -97.9391    -69.1322          13.5819    -89.7045    -69.1322
          3     -98.4180    -80.6020   -179.8078         -98.4180    -80.6020   -171.5938
          (    -154.7801    270.6724      0.0136 ) (    -146.6058    270.7139      0.0137 )
   61     1    -226.3232    -95.7263     49.9066        -218.2489    -95.7263     49.9066
          2     -85.6637   -142.9337    -33.1967         -85.6637   -134.6990    -33.1967
          3      44.4977    -10.0995    -98.1895          44.4977    -10.0995    -89.9755
          (    -155.8155    242.9293     -0.2843 ) (    -147.6411    243.0013     -0.2847 )
   62     1    -226.3232    -95.7263    -49.9066        -218.2489    -95.7263    -49.9066
          2     -85.6637   -142.9337     33.1967         -85.6637   -134.6990     33.1967
          3     -44.4977     10.0995    -98.1895         -44.4977     10.0995    -89.9755
          (    -155.8155    242.9293     -0.2843 ) (    -147.6411    243.0013     -0.2847 )
   63     1    -226.3232     95.7263    -49.9066        -218.2489     95.7263    -49.9066
          2      85.6637   -142.9337    -33.1967          85.6637   -134.6990    -33.1967
          3     -44.4977    -10.0995    -98.1895         -44.4977    -10.0995    -89.9755
          (    -155.8155    242.9293     -0.2843 ) (    -147.6411    243.0013     -0.2847 )
   64     1    -122.8379     53.2162    -23.9991        -114.7635     53.2162    -23.9991
          2      56.3864   -218.9961    -79.5120          56.3864   -210.7614    -79.5120
          3     -19.5659    -84.3504   -198.6828         -19.5659    -84.3504   -190.4688
          (    -180.1722    225.6862     -0.0774 ) (    -171.9979    225.6097     -0.0771 )
   65     1    8999.6637     46.0119      3.0328        9007.7381     46.0119      3.0328
          2      57.5825   9027.3095     50.0987          57.5825   9035.5442     50.0987
          3     -32.3467     50.9458   8962.8300         -32.3467     50.9458   8971.0441
          (    8996.6011    161.2013     -0.0106 ) (    9004.7754    161.2043     -0.0099 )
   66     1    8999.6637     46.0119     -3.0328        9007.7381     46.0119     -3.0328
          2      57.5825   9027.3095    -50.0987          57.5825   9035.5442    -50.0987
          3      32.3467    -50.9458   8962.8300          32.3467    -50.9458   8971.0441
          (    8996.6011    161.2013     -0.0106 ) (    9004.7754    161.2043     -0.0099 )
   67     1    8999.6637    -46.0119     -3.0328        9007.7381    -46.0119     -3.0328
          2     -57.5825   9027.3095     50.0987         -57.5825   9035.5442     50.0987
          3      32.3467     50.9458   8962.8300          32.3467     50.9458   8971.0441
          (    8996.6011    161.2013     -0.0106 ) (    9004.7754    161.2043     -0.0099 )
   68     1    8999.6637    -46.0119      3.0328        9007.7381    -46.0119      3.0328
          2     -57.5825   9027.3095    -50.0987         -57.5825   9035.5442    -50.0987
          3     -32.3467    -50.9458   8962.8300         -32.3467    -50.9458   8971.0441
          (    8996.6011    161.2013     -0.0106 ) (    9004.7754    161.2043     -0.0099 )
   69     1    8998.1783    -61.6266     99.7387        9006.2526    -61.6266     99.7387
          2     -65.0504   9037.9068     31.6098         -65.0504   9046.1415     31.6098
          3      92.6821    -19.1094   9091.4590          92.6821    -19.1094   9099.6731
          (    9042.5147    247.7576     -0.1727 ) (    9050.6891    247.7984     -0.1733 )
   70     1    8998.1783    -61.6266    -99.7387        9006.2526    -61.6266    -99.7387
          2     -65.0504   9037.9068    -31.6098         -65.0504   9046.1415    -31.6098
          3     -92.6821     19.1094   9091.4590         -92.6821     19.1094   9099.6731
          (    9042.5147    247.7576     -0.1727 ) (    9050.6891    247.7984     -0.1733 )
   71     1    8998.1783     61.6266    -99.7387        9006.2526     61.6266    -99.7387
          2      65.0504   9037.9068     31.6098          65.0504   9046.1415     31.6098
          3     -92.6821    -19.1094   9091.4590         -92.6821    -19.1094   9099.6731
          (    9042.5147    247.7576     -0.1727 ) (    9050.6891    247.7984     -0.1733 )
   72     1    8998.1783     61.6266     99.7387        9006.2526     61.6266     99.7387
          2      65.0504   9037.9068    -31.6098          65.0504   9046.1415    -31.6098
          3      92.6821     19.1094   9091.4590          92.6821     19.1094   9099.6731
          (    9042.5147    247.7576     -0.1727 ) (    9050.6891    247.7984     -0.1733 )
```

The susceptibility's mean is -458.2. For a cell of 874.7 Å³ that is -0.870×10⁻⁶ by volume, so the sample's own field adds −(8π/3) × (-0.870) = 7.29 ppm. Atom 1's tensor without that term has the diagonal -130.19, -159.18, -101.30, whose mean is -130.22. With the term, and averaged over like atoms, N1 has -122.93 ppm. Like atoms differ by at most 0.00 ppm before they are averaged.

| Site | σ₁₁ | σ₂₂ | σ₃₃ | Isotropic |
| --- | --- | --- | --- | --- |
| N1 | -189.8 | -180.7 | 1.7 | -122.9 |
| N2 | -185.9 | -175.8 | 1.3 | -120.1 |
| N3 | -192.1 | -176.9 | 2.1 | -122.3 |
| N4 | -185.2 | -178.0 | 1.1 | -120.7 |
| O1 | -270.3 | -134.3 | 18.1 | -128.8 |
| O2 | -278.3 | -138.5 | -32.5 | -149.8 |
| O3 | -270.7 | -140.8 | -1.3 | -137.6 |
| O4 | -282.8 | -162.2 | -37.4 | -160.8 |
| O5 | -281.5 | -135.6 | -23.8 | -147.0 |
| O6 | -282.1 | -150.8 | -23.1 | -152.0 |
| O7 | -275.9 | -131.6 | -0.2 | -135.9 |
| O8 | -282.2 | -148.7 | -11.5 | -147.5 |
| O9 | -278.4 | -157.5 | 7.5 | -142.8 |
| O10 | -280.9 | -105.3 | -63.4 | -149.9 |
| O11 | -288.6 | -167.1 | -63.0 | -172.9 |
| O12 | -281.6 | -125.5 | -38.6 | -148.5 |
| Hg1 | 8923.0 | 9004.4 | 9084.2 | 9003.9 |
| Hg2 | 8918.8 | 9064.1 | 9166.6 | 9049.8 |

The coarser mesh makes the crystal repeat after at least 15 Å, with 4 k-points. On it r²SCAN-L's least direct gap is 2.88 eV. VASP's susceptibility, in 10⁻⁶ cm³ per mole of cells, and its tensors, in ppm, are:

```
Approximate magnetic susceptibility, vGv (10^-6 cm^3/mole)
     1       -451.747329          0.000000          0.000000
     2          0.000000       -459.831201          0.000000
     3          0.000000          0.000000       -460.371043

CSA tensor (J. Mason, Solid State Nucl. Magn. Reson. 2, 285 (1993))
  for chemical shielding  (including the isotropic core contribution)
  BDIR labels direction of applied magnetic field (i.e. B0)
  For BDIR==1, B0 along x-axis, etc.
  Induced field listed along cartesian directions for each BDIR
 ------------------------------------------------------------------------------------------
                 EXCLUDING G=0 CONTRIBUTION              INCLUDING G=0 CONTRIBUTION
 ------------------------------------------------------------------------------------------
  ion  BDIR            X           Y           Z                X           Y           Z
          (   iso_shield        span        skew ) (   iso_shield        span        skew )
 ------------------------------------------------------------------------------------------
    1     1    -130.1784     58.6923     63.4896        -122.1102     58.6923     63.4896
          2      41.8668   -159.1787     61.5985          41.8668   -150.9440     61.5985
          3      80.6470     49.9231   -101.2977          80.6470     49.9231    -93.0795
          (    -130.2183    191.5014      0.9045 ) (    -122.0446    191.4886      0.9047 )
    2     1    -140.6203     41.3574     63.7362        -132.5521     41.3574     63.7362
          2      65.9685   -116.0897     62.9908          65.9685   -107.8551     62.9908
          3      44.7451     80.0109   -125.5865          44.7451     80.0109   -117.3682
          (    -127.4321    187.2154      0.8921 ) (    -119.2584    187.1883      0.8932 )
    3     1    -140.6203     41.3574    -63.7362        -132.5521     41.3574    -63.7362
          2      65.9685   -116.0897    -62.9908          65.9685   -107.8551    -62.9908
          3     -44.7451    -80.0109   -125.5865         -44.7451    -80.0109   -117.3682
          (    -127.4321    187.2154      0.8921 ) (    -119.2584    187.1883      0.8932 )
    4     1    -140.6203    -41.3574    -63.7362        -132.5521    -41.3574    -63.7362
          2     -65.9685   -116.0897     62.9908         -65.9685   -107.8551     62.9908
          3     -44.7451     80.0109   -125.5865         -44.7451     80.0109   -117.3682
          (    -127.4321    187.2154      0.8921 ) (    -119.2584    187.1883      0.8932 )
    5     1    -140.6203    -41.3574     63.7362        -132.5521    -41.3574     63.7362
          2     -65.9685   -116.0897    -62.9908         -65.9685   -107.8551    -62.9908
          3      44.7451    -80.0109   -125.5865          44.7451    -80.0109   -117.3682
          (    -127.4321    187.2154      0.8921 ) (    -119.2584    187.1883      0.8932 )
    6     1     -84.9175     65.8974     65.5983         -76.8493     65.8974     65.5983
          2      73.4451   -151.4913     37.4433          73.4451   -143.2567     37.4433
          3      49.2064     52.6439   -152.2962          49.2064     52.6439   -144.0780
          (    -129.5683    194.3257      0.8423 ) (    -121.3947    194.2457      0.8428 )
    7     1     -84.9175     65.8974    -65.5983         -76.8493     65.8974    -65.5983
          2      73.4451   -151.4913    -37.4433          73.4451   -143.2567    -37.4433
          3     -49.2064    -52.6439   -152.2962         -49.2064    -52.6439   -144.0780
          (    -129.5683    194.3257      0.8423 ) (    -121.3947    194.2457      0.8428 )
    8     1     -84.9175    -65.8974    -65.5983         -76.8493    -65.8974    -65.5983
          2     -73.4451   -151.4913     37.4433         -73.4451   -143.2567     37.4433
          3     -49.2064     52.6439   -152.2962         -49.2064     52.6439   -144.0780
          (    -129.5683    194.3257      0.8423 ) (    -121.3947    194.2457      0.8428 )
    9     1     -84.9175    -65.8974     65.5983         -76.8493    -65.8974     65.5983
          2     -73.4451   -151.4913    -37.4433         -73.4451   -143.2567    -37.4433
          3      49.2064    -52.6439   -152.2962          49.2064    -52.6439   -144.0780
          (    -129.5683    194.3257      0.8423 ) (    -121.3947    194.2457      0.8428 )
   10     1    -130.1784     58.6923    -63.4896        -122.1102     58.6923    -63.4896
          2      41.8668   -159.1787    -61.5985          41.8668   -150.9440    -61.5985
          3     -80.6470    -49.9231   -101.2977         -80.6470    -49.9231    -93.0795
          (    -130.2183    191.5014      0.9045 ) (    -122.0446    191.4886      0.9047 )
   11     1    -130.1784    -58.6923    -63.4896        -122.1102    -58.6923    -63.4896
          2     -41.8668   -159.1787     61.5985         -41.8668   -150.9440     61.5985
          3     -80.6470     49.9231   -101.2977         -80.6470     49.9231    -93.0795
          (    -130.2183    191.5014      0.9045 ) (    -122.0446    191.4886      0.9047 )
   12     1    -130.1784    -58.6923     63.4896        -122.1102    -58.6923     63.4896
          2     -41.8668   -159.1787    -61.5985         -41.8668   -150.9440    -61.5985
          3      80.6470    -49.9231   -101.2977          80.6470    -49.9231    -93.0795
          (    -130.2183    191.5014      0.9045 ) (    -122.0446    191.4886      0.9047 )
   13     1    -147.0893     42.3393     63.7176        -139.0211     42.3393     63.7176
          2      66.1661   -110.4394     61.1826          66.1661   -102.2047     61.1826
          3      43.9045     79.6924   -126.5624          43.9045     79.6924   -118.3441
          (    -128.0304    186.2737      0.9230 ) (    -119.8567    186.2965      0.9231 )
   14     1    -147.0893     42.3393    -63.7176        -139.0211     42.3393    -63.7176
          2      66.1661   -110.4394    -61.1826          66.1661   -102.2047    -61.1826
          3     -43.9045    -79.6924   -126.5624         -43.9045    -79.6924   -118.3441
          (    -128.0304    186.2737      0.9230 ) (    -119.8567    186.2965      0.9231 )
   15     1    -147.0893    -42.3393    -63.7176        -139.0211    -42.3393    -63.7176
          2     -66.1661   -110.4394     61.1826         -66.1661   -102.2047     61.1826
          3     -43.9045     79.6924   -126.5624         -43.9045     79.6924   -118.3441
          (    -128.0304    186.2737      0.9230 ) (    -119.8567    186.2965      0.9231 )
   16     1    -147.0893    -42.3393     63.7176        -139.0211    -42.3393     63.7176
          2     -66.1661   -110.4394    -61.1826         -66.1661   -102.2047    -61.1826
          3      43.9045    -79.6924   -126.5624          43.9045    -79.6924   -118.3441
          (    -128.0304    186.2737      0.9230 ) (    -119.8567    186.2965      0.9231 )
   17     1    -101.7914    131.2602    -47.8441         -93.7233    131.2602    -47.8441
          2     109.6268   -185.5836    -21.1670         109.6268   -177.3490    -21.1670
          3     -83.6528      2.8456   -121.3508         -83.6528      2.8456   -113.1325
          (    -136.2419    288.5302      0.0571 ) (    -128.0682    288.4911      0.0566 )
   18     1    -207.8513     52.3814   -100.0005        -199.7831     52.3814   -100.0005
          2      43.3580   -127.9580    -20.8096          43.3580   -119.7234    -20.8096
          3    -105.6555    -19.7959   -135.4162        -105.6555    -19.7959   -127.1979
          (    -157.0751    246.0182     -0.1363 ) (    -148.9015    246.0766     -0.1369 )
   19     1    -207.8513    -52.3814   -100.0005        -199.7831    -52.3814   -100.0005
          2     -43.3580   -127.9580     20.8096         -43.3580   -119.7234     20.8096
          3    -105.6555     19.7959   -135.4162        -105.6555     19.7959   -127.1979
          (    -157.0751    246.0182     -0.1363 ) (    -148.9015    246.0766     -0.1369 )
   20     1    -207.8513    -52.3814    100.0005        -199.7831    -52.3814    100.0005
          2     -43.3580   -127.9580    -20.8096         -43.3580   -119.7234    -20.8096
          3     105.6555    -19.7959   -135.4162         105.6555    -19.7959   -127.1979
          (    -157.0751    246.0182     -0.1363 ) (    -148.9015    246.0766     -0.1369 )
   21     1    -107.7302      3.3101     80.7170         -99.6620      3.3101     80.7170
          2      22.5606   -195.3832     99.4570          22.5606   -187.1486     99.4570
          3      67.3039    104.9090   -131.6062          67.3039    104.9090   -123.3879
          (    -144.9065    269.3126      0.0349 ) (    -136.7328    269.2636      0.0354 )
   22     1    -107.7302      3.3101    -80.7170         -99.6620      3.3101    -80.7170
          2      22.5606   -195.3832    -99.4570          22.5606   -187.1486    -99.4570
          3     -67.3039   -104.9090   -131.6062         -67.3039   -104.9090   -123.3879
          (    -144.9065    269.3126      0.0349 ) (    -136.7328    269.2636      0.0354 )
   23     1    -107.7302     -3.3101    -80.7170         -99.6620     -3.3101    -80.7170
          2     -22.5606   -195.3832     99.4570         -22.5606   -187.1486     99.4570
          3     -67.3039    104.9090   -131.6062         -67.3039    104.9090   -123.3879
          (    -144.9065    269.3126      0.0349 ) (    -136.7328    269.2636      0.0354 )
   24     1    -107.7302     -3.3101     80.7170         -99.6620     -3.3101     80.7170
          2     -22.5606   -195.3832    -99.4570         -22.5606   -187.1486    -99.4570
          3      67.3039   -104.9090   -131.6062          67.3039   -104.9090   -123.3879
          (    -144.9065    269.3126      0.0349 ) (    -136.7328    269.2636      0.0354 )
   25     1    -164.8238    -86.3726     58.4227        -156.7557    -86.3726     58.4227
          2     -89.0774   -228.4796    -41.2052         -89.0774   -220.2450    -41.2052
          3      38.4648    -37.0707   -111.0672          38.4648    -37.0707   -102.8490
          (    -168.1236    245.1747      0.0153 ) (    -159.9499    245.1627      0.0153 )
   26     1    -164.8238    -86.3726    -58.4227        -156.7557    -86.3726    -58.4227
          2     -89.0774   -228.4796     41.2052         -89.0774   -220.2450     41.2052
          3     -38.4648     37.0707   -111.0672         -38.4648     37.0707   -102.8490
          (    -168.1236    245.1747      0.0153 ) (    -159.9499    245.1627      0.0153 )
   27     1    -164.8238     86.3726    -58.4227        -156.7557     86.3726    -58.4227
          2      89.0774   -228.4796    -41.2052          89.0774   -220.2450    -41.2052
          3     -38.4648    -37.0707   -111.0672         -38.4648    -37.0707   -102.8490
          (    -168.1236    245.1747      0.0153 ) (    -159.9499    245.1627      0.0153 )
   28     1    -164.8238     86.3726     58.4227        -156.7557     86.3726     58.4227
          2      89.0774   -228.4796     41.2052          89.0774   -220.2450     41.2052
          3      38.4648     37.0707   -111.0672          38.4648     37.0707   -102.8490
          (    -168.1236    245.1747      0.0153 ) (    -159.9499    245.1627      0.0153 )
   29     1    -226.9822    -99.4064     54.0384        -218.9140    -99.4064     54.0384
          2     -88.0530   -135.5190    -43.3791         -88.0530   -127.2843    -43.3791
          3      44.8854    -25.4235   -100.0002          44.8854    -25.4235    -91.7820
          (    -154.1671    257.7493     -0.1333 ) (    -145.9934    257.8308     -0.1338 )
   30     1    -226.9822    -99.4064    -54.0384        -218.9140    -99.4064    -54.0384
          2     -88.0530   -135.5190     43.3791         -88.0530   -127.2843     43.3791
          3     -44.8854     25.4235   -100.0002         -44.8854     25.4235    -91.7820
          (    -154.1671    257.7493     -0.1333 ) (    -145.9934    257.8308     -0.1338 )
   31     1    -226.9822     99.4064    -54.0384        -218.9140     99.4064    -54.0384
          2      88.0530   -135.5190    -43.3791          88.0530   -127.2843    -43.3791
          3     -44.8854    -25.4235   -100.0002         -44.8854    -25.4235    -91.7820
          (    -154.1671    257.7493     -0.1333 ) (    -145.9934    257.8308     -0.1338 )
   32     1    -226.9822     99.4064     54.0384        -218.9140     99.4064     54.0384
          2      88.0530   -135.5190     43.3791          88.0530   -127.2843     43.3791
          3      44.8854     25.4235   -100.0002          44.8854     25.4235    -91.7820
          (    -154.1671    257.7493     -0.1333 ) (    -145.9934    257.8308     -0.1338 )
   33     1    -184.7056    -26.4934     91.9531        -176.6374    -26.4934     91.9531
          2     -13.4669   -107.7606    -69.4512         -13.4669    -99.5260    -69.4512
          3      99.5627    -76.0211   -184.6456          99.5627    -76.0211   -176.4273
          (    -159.0372    259.4681     -0.0083 ) (    -150.8636    259.5043     -0.0083 )
   34     1    -184.7056    -26.4934    -91.9531        -176.6374    -26.4934    -91.9531
          2     -13.4669   -107.7606     69.4512         -13.4669    -99.5260     69.4512
          3     -99.5627     76.0211   -184.6456         -99.5627     76.0211   -176.4273
          (    -159.0372    259.4681     -0.0083 ) (    -150.8636    259.5043     -0.0083 )
   35     1    -184.7056     26.4934    -91.9531        -176.6374     26.4934    -91.9531
          2      13.4669   -107.7606    -69.4512          13.4669    -99.5260    -69.4512
          3     -99.5627    -76.0211   -184.6456         -99.5627    -76.0211   -176.4273
          (    -159.0372    259.4681     -0.0083 ) (    -150.8636    259.5043     -0.0083 )
   36     1    -184.7056     26.4934     91.9531        -176.6374     26.4934     91.9531
          2      13.4669   -107.7606     69.4512          13.4669    -99.5260     69.4512
          3      99.5627     76.0211   -184.6456          99.5627     76.0211   -176.4273
          (    -159.0372    259.4681     -0.0083 ) (    -150.8636    259.5043     -0.0083 )
   37     1    -108.5291    -69.1752     11.2902        -100.4609    -69.1752     11.2902
          2     -58.2591   -160.9448   -126.4765         -58.2591   -152.7102   -126.4765
          3      30.2592   -107.6142   -159.4968          30.2592   -107.6142   -151.2785
          (    -142.9902    276.1881     -0.0440 ) (    -134.8165    276.1511     -0.0434 )
   38     1    -108.5291    -69.1752    -11.2902        -100.4609    -69.1752    -11.2902
          2     -58.2591   -160.9448    126.4765         -58.2591   -152.7102    126.4765
          3     -30.2592    107.6142   -159.4968         -30.2592    107.6142   -151.2785
          (    -142.9902    276.1881     -0.0440 ) (    -134.8165    276.1511     -0.0434 )
   39     1    -108.5291     69.1752    -11.2902        -100.4609     69.1752    -11.2902
          2      58.2591   -160.9448   -126.4765          58.2591   -152.7102   -126.4765
          3     -30.2592   -107.6142   -159.4968         -30.2592   -107.6142   -151.2785
          (    -142.9902    276.1881     -0.0440 ) (    -134.8165    276.1511     -0.0434 )
   40     1    -108.5291     69.1752     11.2902        -100.4609     69.1752     11.2902
          2      58.2591   -160.9448    126.4765          58.2591   -152.7102    126.4765
          3      30.2592    107.6142   -159.4968          30.2592    107.6142   -151.2785
          (    -142.9902    276.1881     -0.0440 ) (    -134.8165    276.1511     -0.0434 )
   41     1    -186.6602     32.5058     99.0077        -178.5920     32.5058     99.0077
          2      13.8048    -97.9919     69.4511          13.8048    -89.7573     69.4511
          3      98.6172     80.7202   -179.1389          98.6172     80.7202   -170.9206
          (    -154.5970    270.9482      0.0177 ) (    -146.4233    270.9905      0.0178 )
   42     1    -126.5771    -77.9330     22.3226        -118.5089    -77.9330     22.3226
          2     -69.7107   -168.3001   -123.8910         -69.7107   -160.0655   -123.8910
          3      43.9741   -109.4971   -155.1717          43.9741   -109.4971   -146.9534
          (    -150.0163    286.0518      0.1554 ) (    -141.8426    286.0162      0.1560 )
   43     1    -126.5771    -77.9330    -22.3226        -118.5089    -77.9330    -22.3226
          2     -69.7107   -168.3001    123.8910         -69.7107   -160.0655    123.8910
          3     -43.9741    109.4971   -155.1717         -43.9741    109.4971   -146.9534
          (    -150.0163    286.0518      0.1554 ) (    -141.8426    286.0162      0.1560 )
   44     1    -126.5771     77.9330    -22.3226        -118.5089     77.9330    -22.3226
          2      69.7107   -168.3001   -123.8910          69.7107   -160.0655   -123.8910
          3     -43.9741   -109.4971   -155.1717         -43.9741   -109.4971   -146.9534
          (    -150.0163    286.0518      0.1554 ) (    -141.8426    286.0162      0.1560 )
   45     1    -101.7914   -131.2602     47.8441         -93.7233   -131.2602     47.8441
          2    -109.6268   -185.5836    -21.1670        -109.6268   -177.3490    -21.1670
          3      83.6528      2.8456   -121.3508          83.6528      2.8456   -113.1325
          (    -136.2419    288.5302      0.0571 ) (    -128.0682    288.4911      0.0566 )
   46     1    -101.7914   -131.2602    -47.8441         -93.7233   -131.2602    -47.8441
          2    -109.6268   -185.5836     21.1670        -109.6268   -177.3490     21.1670
          3     -83.6528     -2.8456   -121.3508         -83.6528     -2.8456   -113.1325
          (    -136.2419    288.5302      0.0571 ) (    -128.0682    288.4911      0.0566 )
   47     1    -207.8513     52.3814    100.0005        -199.7831     52.3814    100.0005
          2      43.3580   -127.9580     20.8096          43.3580   -119.7234     20.8096
          3     105.6555     19.7959   -135.4162         105.6555     19.7959   -127.1979
          (    -157.0751    246.0182     -0.1363 ) (    -148.9015    246.0766     -0.1369 )
   48     1    -101.7914    131.2602     47.8441         -93.7233    131.2602     47.8441
          2     109.6268   -185.5836     21.1670         109.6268   -177.3490     21.1670
          3      83.6528     -2.8456   -121.3508          83.6528     -2.8456   -113.1325
          (    -136.2419    288.5302      0.0571 ) (    -128.0682    288.4911      0.0566 )
   49     1    -115.4119      2.3886     79.8990        -107.3437      2.3886     79.8990
          2     -11.9668   -107.4017    -24.9355         -11.9668    -99.1671    -24.9355
          3      74.9827    -37.8124   -248.9851          74.9827    -37.8124   -240.7669
          (    -157.2662    217.5613     -0.6159 ) (    -149.0925    217.4973     -0.6164 )
   50     1    -115.4119      2.3886    -79.8990        -107.3437      2.3886    -79.8990
          2     -11.9668   -107.4017     24.9355         -11.9668    -99.1671     24.9355
          3     -74.9827     37.8124   -248.9851         -74.9827     37.8124   -240.7669
          (    -157.2662    217.5613     -0.6159 ) (    -149.0925    217.4973     -0.6164 )
   51     1    -115.4119     -2.3886    -79.8990        -107.3437     -2.3886    -79.8990
          2      11.9668   -107.4017    -24.9355          11.9668    -99.1671    -24.9355
          3     -74.9827    -37.8124   -248.9851         -74.9827    -37.8124   -240.7669
          (    -157.2662    217.5613     -0.6159 ) (    -149.0925    217.4973     -0.6164 )
   52     1    -115.4119     -2.3886     79.8990        -107.3437     -2.3886     79.8990
          2      11.9668   -107.4017     24.9355          11.9668    -99.1671     24.9355
          3      74.9827     37.8124   -248.9851          74.9827     37.8124   -240.7669
          (    -157.2662    217.5613     -0.6159 ) (    -149.0925    217.4973     -0.6164 )
   53     1    -122.8485    -53.2477     24.0407        -114.7803    -53.2477     24.0407
          2     -56.1077   -218.8389    -79.6640         -56.1077   -210.6043    -79.6640
          3      19.4631    -84.4418   -198.4429          19.4631    -84.4418   -190.2246
          (    -180.0434    225.6221     -0.0792 ) (    -171.8698    225.5421     -0.0789 )
   54     1    -122.8485    -53.2477    -24.0407        -114.7803    -53.2477    -24.0407
          2     -56.1077   -218.8389     79.6640         -56.1077   -210.6043     79.6640
          3     -19.4631     84.4418   -198.4429         -19.4631     84.4418   -190.2246
          (    -180.0434    225.6221     -0.0792 ) (    -171.8698    225.5421     -0.0789 )
   55     1    -226.3125     95.7525     49.9210        -218.2443     95.7525     49.9210
          2      85.5714   -143.1054     33.3297          85.5714   -134.8708     33.3297
          3      44.4676     10.0693    -98.1488          44.4676     10.0693    -89.9306
          (    -155.8556    242.9048     -0.2836 ) (    -147.6819    242.9817     -0.2840 )
   56     1    -122.8485     53.2477     24.0407        -114.7803     53.2477     24.0407
          2      56.1077   -218.8389     79.6640          56.1077   -210.6043     79.6640
          3      19.4631     84.4418   -198.4429          19.4631     84.4418   -190.2246
          (    -180.0434    225.6221     -0.0792 ) (    -171.8698    225.5421     -0.0789 )
   57     1    -126.5771     77.9330     22.3226        -118.5089     77.9330     22.3226
          2      69.7107   -168.3001    123.8910          69.7107   -160.0655    123.8910
          3      43.9741    109.4971   -155.1717          43.9741    109.4971   -146.9534
          (    -150.0163    286.0518      0.1554 ) (    -141.8426    286.0162      0.1560 )
   58     1    -186.6602    -32.5058     99.0077        -178.5920    -32.5058     99.0077
          2     -13.8048    -97.9919    -69.4511         -13.8048    -89.7573    -69.4511
          3      98.6172    -80.7202   -179.1389          98.6172    -80.7202   -170.9206
          (    -154.5970    270.9482      0.0177 ) (    -146.4233    270.9905      0.0178 )
   59     1    -186.6602    -32.5058    -99.0077        -178.5920    -32.5058    -99.0077
          2     -13.8048    -97.9919     69.4511         -13.8048    -89.7573     69.4511
          3     -98.6172     80.7202   -179.1389         -98.6172     80.7202   -170.9206
          (    -154.5970    270.9482      0.0177 ) (    -146.4233    270.9905      0.0178 )
   60     1    -186.6602     32.5058    -99.0077        -178.5920     32.5058    -99.0077
          2      13.8048    -97.9919    -69.4511          13.8048    -89.7573    -69.4511
          3     -98.6172    -80.7202   -179.1389         -98.6172    -80.7202   -170.9206
          (    -154.5970    270.9482      0.0177 ) (    -146.4233    270.9905      0.0178 )
   61     1    -226.3125    -95.7525     49.9210        -218.2443    -95.7525     49.9210
          2     -85.5714   -143.1054    -33.3297         -85.5714   -134.8708    -33.3297
          3      44.4676    -10.0693    -98.1488          44.4676    -10.0693    -89.9306
          (    -155.8556    242.9048     -0.2836 ) (    -147.6819    242.9817     -0.2840 )
   62     1    -226.3125    -95.7525    -49.9210        -218.2443    -95.7525    -49.9210
          2     -85.5714   -143.1054     33.3297         -85.5714   -134.8708     33.3297
          3     -44.4676     10.0693    -98.1488         -44.4676     10.0693    -89.9306
          (    -155.8556    242.9048     -0.2836 ) (    -147.6819    242.9817     -0.2840 )
   63     1    -226.3125     95.7525    -49.9210        -218.2443     95.7525    -49.9210
          2      85.5714   -143.1054    -33.3297          85.5714   -134.8708    -33.3297
          3     -44.4676    -10.0693    -98.1488         -44.4676    -10.0693    -89.9306
          (    -155.8556    242.9048     -0.2836 ) (    -147.6819    242.9817     -0.2840 )
   64     1    -122.8485     53.2477    -24.0407        -114.7803     53.2477    -24.0407
          2      56.1077   -218.8389    -79.6640          56.1077   -210.6043    -79.6640
          3     -19.4631    -84.4418   -198.4429         -19.4631    -84.4418   -190.2246
          (    -180.0434    225.6221     -0.0792 ) (    -171.8698    225.5421     -0.0789 )
   65     1    9000.2848     45.9232      3.2589        9008.3530     45.9232      3.2589
          2      56.5431   9026.8781     50.7382          56.5431   9035.1127     50.7382
          3     -31.5520     50.9822   8964.3188         -31.5520     50.9822   8972.5371
          (    8997.1606    159.9634     -0.0135 ) (    9005.3343    159.9642     -0.0128 )
   66     1    9000.2848     45.9232     -3.2589        9008.3530     45.9232     -3.2589
          2      56.5431   9026.8781    -50.7382          56.5431   9035.1127    -50.7382
          3      31.5520    -50.9822   8964.3188          31.5520    -50.9822   8972.5371
          (    8997.1606    159.9634     -0.0135 ) (    9005.3343    159.9642     -0.0128 )
   67     1    9000.2848    -45.9232     -3.2589        9008.3530    -45.9232     -3.2589
          2     -56.5431   9026.8781     50.7382         -56.5431   9035.1127     50.7382
          3      31.5520     50.9822   8964.3188          31.5520     50.9822   8972.5371
          (    8997.1606    159.9634     -0.0135 ) (    9005.3343    159.9642     -0.0128 )
   68     1    9000.2848    -45.9232      3.2589        9008.3530    -45.9232      3.2589
          2     -56.5431   9026.8781    -50.7382         -56.5431   9035.1127    -50.7382
          3     -31.5520    -50.9822   8964.3188         -31.5520    -50.9822   8972.5371
          (    8997.1606    159.9634     -0.0135 ) (    9005.3343    159.9642     -0.0128 )
   69     1    8998.3658    -61.7725     99.9792        9006.4340    -61.7725     99.9792
          2     -64.5877   9037.0764     31.9428         -64.5877   9045.3110     31.9428
          3      93.1895    -19.9741   9091.0879          93.1895    -19.9741   9099.3061
          (    9042.1767    248.0870     -0.1641 ) (    9050.3504    248.1312     -0.1647 )
   70     1    8998.3658    -61.7725    -99.9792        9006.4340    -61.7725    -99.9792
          2     -64.5877   9037.0764    -31.9428         -64.5877   9045.3110    -31.9428
          3     -93.1895     19.9741   9091.0879         -93.1895     19.9741   9099.3061
          (    9042.1767    248.0870     -0.1641 ) (    9050.3504    248.1312     -0.1647 )
   71     1    8998.3658     61.7725    -99.9792        9006.4340     61.7725    -99.9792
          2      64.5877   9037.0764     31.9428          64.5877   9045.3110     31.9428
          3     -93.1895    -19.9741   9091.0879         -93.1895    -19.9741   9099.3061
          (    9042.1767    248.0870     -0.1641 ) (    9050.3504    248.1312     -0.1647 )
   72     1    8998.3658     61.7725     99.9792        9006.4340     61.7725     99.9792
          2      64.5877   9037.0764    -31.9428          64.5877   9045.3110    -31.9428
          3      93.1895     19.9741   9091.0879          93.1895     19.9741   9099.3061
          (    9042.1767    248.0870     -0.1641 ) (    9050.3504    248.1312     -0.1647 )
```

The susceptibility's mean is -457.3. For a cell of 874.7 Å³ that is -0.868×10⁻⁶ by volume, so the sample's own field adds −(8π/3) × (-0.868) = 7.27 ppm. Atom 1's tensor without that term has the diagonal -130.18, -159.18, -101.30, whose mean is -130.22. With the term, and averaged over like atoms, N1 has -122.94 ppm. Like atoms differ by at most 0.00 ppm before they are averaged.

| Site | σ₁₁ | σ₂₂ | σ₃₃ | Isotropic |
| --- | --- | --- | --- | --- |
| N1 | -189.8 | -180.7 | 1.7 | -122.9 |
| N2 | -185.9 | -175.9 | 1.3 | -120.2 |
| N3 | -192.1 | -176.9 | 2.1 | -122.3 |
| N4 | -185.2 | -178.1 | 1.0 | -120.8 |
| O1 | -270.5 | -134.4 | 18.0 | -129.0 |
| O2 | -278.4 | -138.6 | -32.4 | -149.8 |
| O3 | -270.7 | -140.8 | -1.4 | -137.6 |
| O4 | -282.8 | -162.1 | -37.6 | -160.8 |
| O5 | -281.6 | -135.4 | -23.7 | -146.9 |
| O6 | -281.9 | -151.1 | -22.4 | -151.8 |
| O7 | -275.8 | -131.7 | 0.4 | -135.7 |
| O8 | -282.0 | -148.9 | -11.0 | -147.3 |
| O9 | -278.3 | -157.6 | 7.7 | -142.7 |
| O10 | -281.1 | -105.3 | -63.6 | -150.0 |
| O11 | -288.5 | -166.8 | -63.0 | -172.8 |
| O12 | -281.6 | -125.6 | -38.6 | -148.6 |
| Hg1 | 8924.1 | 9005.1 | 9084.1 | 9004.4 |
| Hg2 | 8918.6 | 9063.1 | 9166.7 | 9049.5 |

| Site | Atoms | Isotropic shielding (ppm) | Span (ppm) | Skew |
| --- | --- | --- | --- | --- |
| N1 | 4 | -122.9 ± <0.1 | 191.5 ± <0.1 | +0.90 |
| N2 | 4 | -120.1 ± <0.1 | 187.2 ± <0.1 | +0.89 |
| N3 | 4 | -122.3 ± <0.1 | 194.2 ± <0.1 | +0.84 |
| N4 | 4 | -120.7 ± 0.1 | 186.3 ± <0.1 | +0.92 |
| O1 | 4 | -128.8 ± 0.1 | 288.4 ± 0.1 | +0.06 |
| O2 | 4 | -149.8 ± <0.1 | 245.9 ± 0.2 | -0.14 |
| O3 | 4 | -137.6 ± <0.1 | 269.4 ± 0.1 | +0.04 |
| O4 | 4 | -160.8 ± <0.1 | 245.4 ± 0.2 | +0.02 |
| O5 | 4 | -147.0 ± 0.1 | 257.7 ± 0.1 | -0.13 |
| O6 | 4 | -152.0 ± 0.3 | 259.0 ± 0.5 | -0.01 |
| O7 | 4 | -135.9 ± 0.2 | 275.8 ± 0.4 | -0.05 |
| O8 | 4 | -147.5 ± 0.2 | 270.7 ± 0.3 | +0.01 |
| O9 | 4 | -142.8 ± 0.1 | 285.9 ± 0.1 | +0.15 |
| O10 | 4 | -149.9 ± 0.1 | 217.5 ± <0.1 | -0.61 |
| O11 | 4 | -172.9 ± 0.1 | 225.6 ± 0.1 | -0.08 |
| O12 | 4 | -148.5 ± 0.1 | 243.0 ± <0.1 | -0.28 |
| Hg1 | 4 | 9003.9 ± 0.5 | 161.2 ± 1.2 | -0.01 |
| Hg2 | 4 | 9049.8 ± 0.4 | 247.8 ± 0.3 | -0.17 |

### HgHNO4, a competing phase

Within 0.02 Å its space group is P21/c, and its cell of 28 atoms has these vectors in Å, which fix x, y and z: a₁ = (6.5340, 0.0000, 0.0000); a₂ = (0.0000, 7.1406, 0.0000); a₃ = (-3.1956, 0.0000, 6.9605). Each atom's number in VASP's tables for this cell (a supercell has its own), its site and its fractional coordinates are:

```
  1 H1    0.77690 0.86251 0.94751
  2 H1    0.22310 0.36251 0.55249
  3 H1    0.22310 0.13749 0.05249
  4 H1    0.77690 0.63749 0.44751
  5 N1    0.08586 0.84037 0.41881
  6 N1    0.91414 0.34037 0.08119
  7 N1    0.91414 0.15963 0.58119
  8 N1    0.08586 0.65963 0.91881
  9 O1    0.28709 0.89293 0.46285
 10 O1    0.71291 0.39293 0.03715
 11 O1    0.71291 0.10707 0.53715
 12 O1    0.28709 0.60707 0.96285
 13 O2    0.05427 0.69880 0.50169
 14 O2    0.94573 0.19880 0.99831
 15 O2    0.94573 0.30120 0.49831
 16 O2    0.05427 0.80120 0.00169
 17 O3    0.92754 0.92933 0.29849
 18 O3    0.07246 0.42934 0.20151
 19 O3    0.07246 0.07066 0.70151
 20 O3    0.92754 0.57066 0.79849
 21 O4    0.38899 0.36836 0.59796
 22 O4    0.61101 0.86836 0.90204
 23 O4    0.61101 0.63164 0.40204
 24 O4    0.38899 0.13164 0.09796
 25 Hg1   0.49507 0.62940 0.72875
 26 Hg1   0.50493 0.12940 0.77125
 27 Hg1   0.50493 0.37060 0.27125
 28 Hg1   0.49507 0.87060 0.22875
```

| Site | Atoms in the cell | Neighbours (within 1.2 times either atom's nearest, as they are or scaled by covalent radii, with no atom but hydrogen between; a cation among anions lists only those) |
| --- | --- | --- |
| H1 | 4 | 1 O at 0.99 Å |
| N1 | 4 | 3 O at 1.24–1.27 Å |
| O1 | 4 | 1 N at 1.27 Å |
| O2 | 4 | 1 N at 1.26 Å |
| O3 | 4 | 1 N at 1.24 Å |
| O4 | 4 | 1 H at 0.99 Å; 2 Hg at 2.09–2.10 Å |
| Hg1 | 4 | 2 O at 2.09–2.10 Å |

The main mesh makes the crystal repeat after at least 26.1 Å, with 64 k-points. On it r²SCAN-L's least direct gap is 2.31 eV. VASP's susceptibility, in 10⁻⁶ cm³ per mole of cells, and its tensors, in ppm, are:

```
Approximate magnetic susceptibility, vGv (10^-6 cm^3/mole)
     1       -198.182049          0.000000          0.442725
     2          0.000000       -197.511788          0.000000
     3          0.330894          0.000000       -197.965035

CSA tensor (J. Mason, Solid State Nucl. Magn. Reson. 2, 285 (1993))
  for chemical shielding  (including the isotropic core contribution)
  BDIR labels direction of applied magnetic field (i.e. B0)
  For BDIR==1, B0 along x-axis, etc.
  Induced field listed along cartesian directions for each BDIR
 ------------------------------------------------------------------------------------------
                 EXCLUDING G=0 CONTRIBUTION              INCLUDING G=0 CONTRIBUTION
 ------------------------------------------------------------------------------------------
  ion  BDIR            X           Y           Z                X           Y           Z
          (   iso_shield        span        skew ) (   iso_shield        span        skew )
 ------------------------------------------------------------------------------------------
    1     1      25.8895     -3.3761     11.1903          35.3723     -3.3761     11.2492
          2      -2.9689      5.8021      0.9627          -2.9689     15.2994      0.9627
          3      10.0389     -0.1339      5.6333          10.0301     -0.1339     14.9329
          (      12.4416     30.1798      0.6375 ) (      21.8682     30.3233      0.6295 )
    2     1      25.8895      3.3761     11.1903          35.3723      3.3761     11.2492
          2       2.9689      5.8021     -0.9627           2.9689     15.2994     -0.9627
          3      10.0389      0.1339      5.6333          10.0301      0.1339     14.9329
          (      12.4416     30.1798      0.6375 ) (      21.8682     30.3233      0.6295 )
    3     1      25.8895     -3.3761     11.1903          35.3723     -3.3761     11.2492
          2      -2.9689      5.8021      0.9627          -2.9689     15.2994      0.9627
          3      10.0389     -0.1339      5.6333          10.0301     -0.1339     14.9329
          (      12.4416     30.1798      0.6375 ) (      21.8682     30.3233      0.6295 )
    4     1      25.8895      3.3761     11.1903          35.3723      3.3761     11.2492
          2       2.9689      5.8021     -0.9627           2.9689     15.2994     -0.9627
          3      10.0389      0.1339      5.6333          10.0301      0.1339     14.9329
          (      12.4416     30.1798      0.6375 ) (      21.8682     30.3233      0.6295 )
    5     1    -183.3707    -56.1668    -43.1770        -173.8879    -56.1668    -43.1181
          2     -52.8583   -125.2770     65.1831         -52.8583   -115.7796     65.1831
          3     -44.6272     66.9478    -86.4463         -44.6360     66.9478    -77.1466
          (    -131.6980    206.0902      0.5381 ) (    -122.2714    205.9818      0.5386 )
    6     1    -183.3707     56.1668    -43.1770        -173.8879     56.1668    -43.1181
          2      52.8583   -125.2770    -65.1831          52.8583   -115.7796    -65.1831
          3     -44.6272    -66.9478    -86.4463         -44.6360    -66.9478    -77.1466
          (    -131.6980    206.0902      0.5381 ) (    -122.2714    205.9818      0.5386 )
    7     1    -183.3707    -56.1668    -43.1770        -173.8879    -56.1668    -43.1181
          2     -52.8583   -125.2770     65.1831         -52.8583   -115.7796     65.1831
          3     -44.6272     66.9478    -86.4463         -44.6360     66.9478    -77.1466
          (    -131.6980    206.0902      0.5381 ) (    -122.2714    205.9818      0.5386 )
    8     1    -183.3707     56.1668    -43.1770        -173.8879     56.1668    -43.1181
          2      52.8583   -125.2770    -65.1831          52.8583   -115.7796    -65.1831
          3     -44.6272    -66.9478    -86.4463         -44.6360    -66.9478    -77.1466
          (    -131.6980    206.0902      0.5381 ) (    -122.2714    205.9818      0.5386 )
    9     1     -88.5253     14.9578    -31.3831         -79.0426     14.9578    -31.3242
          2      -3.9440   -178.8090    111.8347          -3.9440   -169.3117    111.8347
          3     -32.8658    111.8298   -148.1092         -32.8746    111.8298   -138.8096
          (    -138.4812    238.6149     -0.5512 ) (    -129.0546    238.5790     -0.5521 )
   10     1     -88.5253    -14.9578    -31.3831         -79.0426    -14.9578    -31.3242
          2       3.9440   -178.8090   -111.8347           3.9440   -169.3117   -111.8347
          3     -32.8658   -111.8298   -148.1092         -32.8746   -111.8298   -138.8096
          (    -138.4812    238.6149     -0.5512 ) (    -129.0546    238.5790     -0.5521 )
   11     1     -88.5253     14.9578    -31.3831         -79.0426     14.9578    -31.3242
          2      -3.9440   -178.8090    111.8347          -3.9440   -169.3117    111.8347
          3     -32.8658    111.8298   -148.1092         -32.8746    111.8298   -138.8096
          (    -138.4812    238.6149     -0.5512 ) (    -129.0546    238.5790     -0.5521 )
   12     1     -88.5253    -14.9578    -31.3831         -79.0426    -14.9578    -31.3242
          2       3.9440   -178.8090   -111.8347           3.9440   -169.3117   -111.8347
          3     -32.8658   -111.8298   -148.1092         -32.8746   -111.8298   -138.8096
          (    -138.4812    238.6149     -0.5512 ) (    -129.0546    238.5790     -0.5521 )
   13     1    -255.5988    -16.8803    -88.6336        -246.1160    -16.8803    -88.5746
          2      16.1926   -112.7716     64.3812          16.1926   -103.2743     64.3812
          3    -115.7893     46.4513   -139.1065        -115.7981     46.4513   -129.8068
          (    -169.1590    274.4298     -0.2730 ) (    -159.7324    274.3532     -0.2732 )
   14     1    -255.5988     16.8803    -88.6336        -246.1160     16.8803    -88.5746
          2     -16.1926   -112.7716    -64.3812         -16.1926   -103.2743    -64.3812
          3    -115.7893    -46.4513   -139.1065        -115.7981    -46.4513   -129.8068
          (    -169.1590    274.4298     -0.2730 ) (    -159.7324    274.3532     -0.2732 )
   15     1    -255.5988    -16.8803    -88.6336        -246.1160    -16.8803    -88.5746
          2      16.1926   -112.7716     64.3812          16.1926   -103.2743     64.3812
          3    -115.7893     46.4513   -139.1065        -115.7981     46.4513   -129.8068
          (    -169.1590    274.4298     -0.2730 ) (    -159.7324    274.3532     -0.2732 )
   16     1    -255.5988     16.8803    -88.6336        -246.1160     16.8803    -88.5746
          2     -16.1926   -112.7716    -64.3812         -16.1926   -103.2743    -64.3812
          3    -115.7893    -46.4513   -139.1065        -115.7981    -46.4513   -129.8068
          (    -169.1590    274.4298     -0.2730 ) (    -159.7324    274.3532     -0.2732 )
   17     1    -251.1930    -76.3316    -97.6259        -241.7103    -76.3316    -97.5670
          2     -95.8446   -176.1678    134.2712         -95.8446   -166.6705    134.2712
          3     -75.3889    138.3602    -84.3192         -75.3977    138.3602    -75.0195
          (    -170.5600    368.0141      0.7649 ) (    -161.1334    367.9002      0.7652 )
   18     1    -251.1930     76.3316    -97.6259        -241.7103     76.3316    -97.5670
          2      95.8446   -176.1678   -134.2712          95.8446   -166.6705   -134.2712
          3     -75.3889   -138.3602    -84.3192         -75.3977   -138.3602    -75.0195
          (    -170.5600    368.0141      0.7649 ) (    -161.1334    367.9002      0.7652 )
   19     1    -251.1930    -76.3316    -97.6259        -241.7103    -76.3316    -97.5670
          2     -95.8446   -176.1678    134.2712         -95.8446   -166.6705    134.2712
          3     -75.3889    138.3602    -84.3192         -75.3977    138.3602    -75.0195
          (    -170.5600    368.0141      0.7649 ) (    -161.1334    367.9002      0.7652 )
   20     1    -251.1930     76.3316    -97.6259        -241.7103     76.3316    -97.5670
          2      95.8446   -176.1678   -134.2712          95.8446   -166.6705   -134.2712
          3     -75.3889   -138.3602    -84.3192         -75.3977   -138.3602    -75.0195
          (    -170.5600    368.0141      0.7649 ) (    -161.1334    367.9002      0.7652 )
   21     1     255.3380      6.3107      6.3385         264.8207      6.3107      6.3975
          2      -6.6998    256.0537    -16.2797          -6.6998    265.5510    -16.2797
          3      -3.9597      2.5454    262.5381          -3.9685      2.5454    271.8378
          (     257.9766     15.3555      0.5241 ) (     267.4032     15.2813      0.5156 )
   22     1     255.3380     -6.3107      6.3385         264.8207     -6.3107      6.3975
          2       6.6998    256.0537     16.2797           6.6998    265.5510     16.2797
          3      -3.9597     -2.5454    262.5381          -3.9685     -2.5454    271.8378
          (     257.9766     15.3555      0.5241 ) (     267.4032     15.2813      0.5156 )
   23     1     255.3380      6.3107      6.3385         264.8207      6.3107      6.3975
          2      -6.6998    256.0537    -16.2797          -6.6998    265.5510    -16.2797
          3      -3.9597      2.5454    262.5381          -3.9685      2.5454    271.8378
          (     257.9766     15.3555      0.5241 ) (     267.4032     15.2813      0.5156 )
   24     1     255.3380     -6.3107      6.3385         264.8207     -6.3107      6.3975
          2       6.6998    256.0537     16.2797           6.6998    265.5510     16.2797
          3      -3.9597     -2.5454    262.5381          -3.9685     -2.5454    271.8378
          (     257.9766     15.3555      0.5241 ) (     267.4032     15.2813      0.5156 )
   25     1    7743.2317    213.5557    118.1852        7752.7144    213.5557    118.2441
          2     195.5605   9234.5691    901.4400         195.5605   9244.0665    901.4400
          3     105.0484    839.6445   8257.8503         105.0396    839.6445   8267.1499
          (    8411.8837   2056.1390      0.9664 ) (    8421.3103   2056.1027      0.9665 )
   26     1    7743.2317   -213.5557    118.1852        7752.7144   -213.5557    118.2441
          2    -195.5605   9234.5691   -901.4400        -195.5605   9244.0665   -901.4400
          3     105.0484   -839.6445   8257.8503         105.0396   -839.6445   8267.1499
          (    8411.8837   2056.1390      0.9664 ) (    8421.3103   2056.1027      0.9665 )
   27     1    7743.2317    213.5557    118.1852        7752.7144    213.5557    118.2441
          2     195.5605   9234.5691    901.4400         195.5605   9244.0665    901.4400
          3     105.0484    839.6445   8257.8503         105.0396    839.6445   8267.1499
          (    8411.8837   2056.1390      0.9664 ) (    8421.3103   2056.1027      0.9665 )
   28     1    7743.2317   -213.5557    118.1852        7752.7144   -213.5557    118.2441
          2    -195.5605   9234.5691   -901.4400        -195.5605   9244.0665   -901.4400
          3     105.0484   -839.6445   8257.8503         105.0396   -839.6445   8267.1499
          (    8411.8837   2056.1390      0.9664 ) (    8421.3103   2056.1027      0.9665 )
```

The susceptibility's mean is -197.9. For a cell of 324.8 Å³ that is -1.012×10⁻⁶ by volume, so the sample's own field adds −(8π/3) × (-1.012) = 8.48 ppm. Atom 1's tensor without that term has the diagonal 25.89, 5.80, 5.63, whose mean is 12.44. With the term, and averaged over like atoms, H1 has 20.92 ppm. Like atoms differ by at most 0.00 ppm before they are averaged.

| Site | σ₁₁ | σ₂₂ | σ₃₃ | Isotropic |
| --- | --- | --- | --- | --- |
| H1 | 9.0 | 14.5 | 39.2 | 20.9 |
| N1 | -207.8 | -160.2 | -1.7 | -123.2 |
| O1 | -271.2 | -86.2 | -32.6 | -130.0 |
| O2 | -310.4 | -135.7 | -35.9 | -160.7 |
| O3 | -299.2 | -255.9 | 68.8 | -162.1 |
| O4 | 260.1 | 263.8 | 275.5 | 266.5 |
| Hg1 | 7723.5 | 7758.0 | 9779.6 | 8420.4 |

The coarser mesh makes the crystal repeat after at least 19.6 Å, with 27 k-points. On it r²SCAN-L's least direct gap is 2.43 eV. VASP's susceptibility, in 10⁻⁶ cm³ per mole of cells, and its tensors, in ppm, are:

```
Approximate magnetic susceptibility, vGv (10^-6 cm^3/mole)
     1       -198.761457          0.000000          0.358809
     2          0.000000       -198.988705          0.000000
     3          0.431074          0.000000       -198.445274

CSA tensor (J. Mason, Solid State Nucl. Magn. Reson. 2, 285 (1993))
  for chemical shielding  (including the isotropic core contribution)
  BDIR labels direction of applied magnetic field (i.e. B0)
  For BDIR==1, B0 along x-axis, etc.
  Induced field listed along cartesian directions for each BDIR
 ------------------------------------------------------------------------------------------
                 EXCLUDING G=0 CONTRIBUTION              INCLUDING G=0 CONTRIBUTION
 ------------------------------------------------------------------------------------------
  ion  BDIR            X           Y           Z                X           Y           Z
          (   iso_shield        span        skew ) (   iso_shield        span        skew )
 ------------------------------------------------------------------------------------------
    1     1      25.8909     -3.3774     11.1867          35.3911     -3.3774     11.2410
          2      -2.9677      5.8077      0.9644          -2.9677     15.3625      0.9644
          3      10.0412     -0.1299      5.6390          10.0186     -0.1299     14.9485
          (      12.4458     30.1773      0.6372 ) (      21.9007     30.3094      0.6271 )
    2     1      25.8909      3.3774     11.1867          35.3911      3.3774     11.2410
          2       2.9677      5.8077     -0.9644           2.9677     15.3625     -0.9644
          3      10.0412      0.1299      5.6390          10.0186      0.1299     14.9485
          (      12.4458     30.1773      0.6372 ) (      21.9007     30.3094      0.6271 )
    3     1      25.8909     -3.3774     11.1867          35.3911     -3.3774     11.2410
          2      -2.9677      5.8077      0.9644          -2.9677     15.3625      0.9644
          3      10.0412     -0.1299      5.6390          10.0186     -0.1299     14.9485
          (      12.4458     30.1773      0.6372 ) (      21.9007     30.3094      0.6271 )
    4     1      25.8909      3.3774     11.1867          35.3911      3.3774     11.2410
          2       2.9677      5.8077     -0.9644           2.9677     15.3625     -0.9644
          3      10.0412      0.1299      5.6390          10.0186      0.1299     14.9485
          (      12.4458     30.1773      0.6372 ) (      21.9007     30.3094      0.6271 )
    5     1    -183.3975    -56.1543    -43.1721        -173.8973    -56.1543    -43.1178
          2     -52.8430   -125.3024     65.1423         -52.8430   -115.7476     65.1423
          3     -44.6014     66.9092    -86.4851         -44.6240     66.9092    -77.1756
          (    -131.7283    206.0251      0.5378 ) (    -122.2735    205.9227      0.5383 )
    6     1    -183.3975     56.1543    -43.1721        -173.8973     56.1543    -43.1178
          2      52.8430   -125.3024    -65.1423          52.8430   -115.7476    -65.1423
          3     -44.6014    -66.9092    -86.4851         -44.6240    -66.9092    -77.1756
          (    -131.7283    206.0251      0.5378 ) (    -122.2735    205.9227      0.5383 )
    7     1    -183.3975    -56.1543    -43.1721        -173.8973    -56.1543    -43.1178
          2     -52.8430   -125.3024     65.1423         -52.8430   -115.7476     65.1423
          3     -44.6014     66.9092    -86.4851         -44.6240     66.9092    -77.1756
          (    -131.7283    206.0251      0.5378 ) (    -122.2735    205.9227      0.5383 )
    8     1    -183.3975     56.1543    -43.1721        -173.8973     56.1543    -43.1178
          2      52.8430   -125.3024    -65.1423          52.8430   -115.7476    -65.1423
          3     -44.6014    -66.9092    -86.4851         -44.6240    -66.9092    -77.1756
          (    -131.7283    206.0251      0.5378 ) (    -122.2735    205.9227      0.5383 )
    9     1     -88.5547     14.9783    -31.3564         -79.0545     14.9783    -31.3021
          2      -3.9305   -179.0332    111.7635          -3.9305   -169.4784    111.7635
          3     -33.0176    111.8601   -148.0531         -33.0402    111.8601   -138.7437
          (    -138.5470    238.6734     -0.5511 ) (    -129.0922    238.6346     -0.5518 )
   10     1     -88.5547    -14.9783    -31.3564         -79.0545    -14.9783    -31.3021
          2       3.9305   -179.0332   -111.7635           3.9305   -169.4784   -111.7635
          3     -33.0176   -111.8601   -148.0531         -33.0402   -111.8601   -138.7437
          (    -138.5470    238.6734     -0.5511 ) (    -129.0922    238.6346     -0.5518 )
   11     1     -88.5547     14.9783    -31.3564         -79.0545     14.9783    -31.3021
          2      -3.9305   -179.0332    111.7635          -3.9305   -169.4784    111.7635
          3     -33.0176    111.8601   -148.0531         -33.0402    111.8601   -138.7437
          (    -138.5470    238.6734     -0.5511 ) (    -129.0922    238.6346     -0.5518 )
   12     1     -88.5547    -14.9783    -31.3564         -79.0545    -14.9783    -31.3021
          2       3.9305   -179.0332   -111.7635           3.9305   -169.4784   -111.7635
          3     -33.0176   -111.8601   -148.0531         -33.0402   -111.8601   -138.7437
          (    -138.5470    238.6734     -0.5511 ) (    -129.0922    238.6346     -0.5518 )
   13     1    -255.6522    -16.8727    -88.6039        -246.1519    -16.8727    -88.5496
          2      16.2547   -112.7371     64.2500          16.2547   -103.1823     64.2500
          3    -115.7744     46.3513   -139.1525        -115.7970     46.3513   -129.8430
          (    -169.1806    274.3075     -0.2744 ) (    -159.7258    274.2549     -0.2749 )
   14     1    -255.6522     16.8727    -88.6039        -246.1519     16.8727    -88.5496
          2     -16.2547   -112.7371    -64.2500         -16.2547   -103.1823    -64.2500
          3    -115.7744    -46.3513   -139.1525        -115.7970    -46.3513   -129.8430
          (    -169.1806    274.3075     -0.2744 ) (    -159.7258    274.2549     -0.2749 )
   15     1    -255.6522    -16.8727    -88.6039        -246.1519    -16.8727    -88.5496
          2      16.2547   -112.7371     64.2500          16.2547   -103.1823     64.2500
          3    -115.7744     46.3513   -139.1525        -115.7970     46.3513   -129.8430
          (    -169.1806    274.3075     -0.2744 ) (    -159.7258    274.2549     -0.2749 )
   16     1    -255.6522     16.8727    -88.6039        -246.1519     16.8727    -88.5496
          2     -16.2547   -112.7371    -64.2500         -16.2547   -103.1823    -64.2500
          3    -115.7744    -46.3513   -139.1525        -115.7970    -46.3513   -129.8430
          (    -169.1806    274.3075     -0.2744 ) (    -159.7258    274.2549     -0.2749 )
   17     1    -251.2027    -76.2996    -97.5665        -241.7025    -76.2996    -97.5122
          2     -95.8114   -176.2216    134.2041         -95.8114   -166.6668    134.2041
          3     -75.3278    138.2824    -84.4297         -75.3504    138.2824    -75.1203
          (    -170.6180    367.8223      0.7648 ) (    -161.1632    367.7085      0.7651 )
   18     1    -251.2027     76.2996    -97.5665        -241.7025     76.2996    -97.5122
          2      95.8114   -176.2216   -134.2041          95.8114   -166.6668   -134.2041
          3     -75.3278   -138.2824    -84.4297         -75.3504   -138.2824    -75.1203
          (    -170.6180    367.8223      0.7648 ) (    -161.1632    367.7085      0.7651 )
   19     1    -251.2027    -76.2996    -97.5665        -241.7025    -76.2996    -97.5122
          2     -95.8114   -176.2216    134.2041         -95.8114   -166.6668    134.2041
          3     -75.3278    138.2824    -84.4297         -75.3504    138.2824    -75.1203
          (    -170.6180    367.8223      0.7648 ) (    -161.1632    367.7085      0.7651 )
   20     1    -251.2027     76.2996    -97.5665        -241.7025     76.2996    -97.5122
          2      95.8114   -176.2216   -134.2041          95.8114   -166.6668   -134.2041
          3     -75.3278   -138.2824    -84.4297         -75.3504   -138.2824    -75.1203
          (    -170.6180    367.8223      0.7648 ) (    -161.1632    367.7085      0.7651 )
   21     1     255.3390      6.2917      6.3806         264.8392      6.2917      6.4349
          2      -6.7763    255.9167    -16.2591          -6.7763    265.4715    -16.2591
          3      -3.7958      2.4170    262.5430          -3.8184      2.4170    271.8525
          (     257.9329     15.5368      0.5135 ) (     267.3877     15.4402      0.5077 )
   22     1     255.3390     -6.2917      6.3806         264.8392     -6.2917      6.4349
          2       6.7763    255.9167     16.2591           6.7763    265.4715     16.2591
          3      -3.7958     -2.4170    262.5430          -3.8184     -2.4170    271.8525
          (     257.9329     15.5368      0.5135 ) (     267.3877     15.4402      0.5077 )
   23     1     255.3390      6.2917      6.3806         264.8392      6.2917      6.4349
          2      -6.7763    255.9167    -16.2591          -6.7763    265.4715    -16.2591
          3      -3.7958      2.4170    262.5430          -3.8184      2.4170    271.8525
          (     257.9329     15.5368      0.5135 ) (     267.3877     15.4402      0.5077 )
   24     1     255.3390     -6.2917      6.3806         264.8392     -6.2917      6.4349
          2       6.7763    255.9167     16.2591           6.7763    265.4715     16.2591
          3      -3.7958     -2.4170    262.5430          -3.8184     -2.4170    271.8525
          (     257.9329     15.5368      0.5135 ) (     267.3877     15.4402      0.5077 )
   25     1    7742.9296    213.0407    118.3786        7752.4298    213.0407    118.4329
          2     195.7762   9233.9105    901.0516         195.7762   9243.4653    901.0516
          3     105.5972    839.2076   8258.2978         105.5747    839.2076   8267.6073
          (    8411.7126   2055.5668      0.9659 ) (    8421.1675   2055.5575      0.9660 )
   26     1    7742.9296   -213.0407    118.3786        7752.4298   -213.0407    118.4329
          2    -195.7762   9233.9105   -901.0516        -195.7762   9243.4653   -901.0516
          3     105.5972   -839.2076   8258.2978         105.5747   -839.2076   8267.6073
          (    8411.7126   2055.5668      0.9659 ) (    8421.1675   2055.5575      0.9660 )
   27     1    7742.9296    213.0407    118.3786        7752.4298    213.0407    118.4329
          2     195.7762   9233.9105    901.0516         195.7762   9243.4653    901.0516
          3     105.5972    839.2076   8258.2978         105.5747    839.2076   8267.6073
          (    8411.7126   2055.5668      0.9659 ) (    8421.1675   2055.5575      0.9660 )
   28     1    7742.9296   -213.0407    118.3786        7752.4298   -213.0407    118.4329
          2    -195.7762   9233.9105   -901.0516        -195.7762   9243.4653   -901.0516
          3     105.5972   -839.2076   8258.2978         105.5747   -839.2076   8267.6073
          (    8411.7126   2055.5668      0.9659 ) (    8421.1675   2055.5575      0.9660 )
```

The susceptibility's mean is -198.7. For a cell of 324.8 Å³ that is -1.016×10⁻⁶ by volume, so the sample's own field adds −(8π/3) × (-1.016) = 8.51 ppm. Atom 1's tensor without that term has the diagonal 25.89, 5.81, 5.64, whose mean is 12.45. With the term, and averaged over like atoms, H1 has 20.96 ppm. Like atoms differ by at most 0.00 ppm before they are averaged.

| Site | σ₁₁ | σ₂₂ | σ₃₃ | Isotropic |
| --- | --- | --- | --- | --- |
| H1 | 9.1 | 14.6 | 39.2 | 21.0 |
| N1 | -207.8 | -160.2 | -1.7 | -123.2 |
| O1 | -271.3 | -86.2 | -32.6 | -130.0 |
| O2 | -310.4 | -135.6 | -36.1 | -160.7 |
| O3 | -299.1 | -255.9 | 68.7 | -162.1 |
| O4 | 260.0 | 263.8 | 275.5 | 266.4 |
| Hg1 | 7723.4 | 7758.4 | 9778.9 | 8420.2 |

| Site | Atoms | Isotropic shielding (ppm) | Span (ppm) | Skew |
| --- | --- | --- | --- | --- |
| H1 | 4 | 20.9 ± <0.1 | 30.2 ± <0.1 | +0.64 |
| N1 | 4 | -123.2 ± <0.1 | 206.1 ± 0.1 | +0.54 |
| O1 | 4 | -130.0 ± <0.1 | 238.6 ± <0.1 | -0.55 |
| O2 | 4 | -160.7 ± <0.1 | 274.4 ± 0.1 | -0.27 |
| O3 | 4 | -162.1 ± <0.1 | 368.0 ± 0.2 | +0.76 |
| O4 | 4 | 266.5 ± <0.1 | 15.4 ± 0.2 | +0.52 |
| Hg1 | 4 | 8420.4 ± 0.1 | 2056.1 ± 0.5 | +0.97 |

### Shifts

H's mean shielding in HgHNO4 is 20.9 ppm, so H1 has a shift of 20.9 − (23.2) = -2.3 ppm. The others follow in the same way.

| Element | Reference | Its mean shielding (ppm) |
| --- | --- | --- |
| H | HgHNO4 | 20.9 |
| N | NaNO3 | -123.8 |
| O | NaNO3 | -135.1 |
| Na | NaNO3 | 566.8 |
| Hg | HgN2O6 | 9026.8 |

| Phase | Site | Reference | Shift (ppm) |
| --- | --- | --- | --- |
| F1-1 | H1 | HgHNO4 | -2.3 ± 0.1 |
| F1-1 | N1 | NaNO3 | +2.6 ± 0.3 |
| F1-1 | N2 | NaNO3 | -1.3 ± 0.6 |
| F1-1 | N3 | NaNO3 | +4.1 ± 0.1 |
| F1-1 | N4 | NaNO3 | -0.5 ± 0.2 |
| F1-1 | N5 | NaNO3 | -2.8 ± 0.4 |
| F1-1 | N6 | NaNO3 | -3.0 ± 0.2 |
| HgN2O6 | N1 | NaNO3 | -0.8 ± <0.1 |
| HgN2O6 | N2 | NaNO3 | -3.6 ± <0.1 |
| HgN2O6 | N3 | NaNO3 | -1.5 ± <0.1 |
| HgN2O6 | N4 | NaNO3 | -3.1 ± <0.1 |
| HgHNO4 | N1 | NaNO3 | -0.5 ± <0.1 |
| F1-1 | O1 | NaNO3 | +1.9 ± 0.1 |
| F1-1 | O2 | NaNO3 | -9.6 ± 2.9 |
| F1-1 | O3 | NaNO3 | +14.1 ± 1.3 |
| F1-1 | O4 | NaNO3 | -14.0 ± 0.5 |
| F1-1 | O5 | NaNO3 | +17.2 ± 1.3 |
| F1-1 | O6 | NaNO3 | +1.2 ± 0.1 |
| F1-1 | O7 | NaNO3 | -11.4 ± 0.3 |
| F1-1 | O8 | NaNO3 | -8.9 ± <0.1 |
| F1-1 | O9 | NaNO3 | +18.0 ± 1.3 |
| F1-1 | O10 | NaNO3 | +4.6 ± 3.7 |
| F1-1 | O11 | NaNO3 | +7.7 ± 0.5 |
| F1-1 | O12 | NaNO3 | -6.5 ± 0.4 |
| F1-1 | O13 | NaNO3 | +28.9 ± 1.1 |
| F1-1 | O14 | NaNO3 | +5.0 ± 0.5 |
| F1-1 | O15 | NaNO3 | +7.0 ± 0.1 |
| F1-1 | O16 | NaNO3 | +34.7 ± 0.9 |
| F1-1 | O17 | NaNO3 | +0.5 ± 0.9 |
| F1-1 | O18 | NaNO3 | +17.9 ± 0.5 |
| F1-1 | O19 | NaNO3 | -375.5 ± 4.3 |
| HgN2O6 | O1 | NaNO3 | -6.3 ± 0.1 |
| HgN2O6 | O2 | NaNO3 | +14.6 ± <0.1 |
| HgN2O6 | O3 | NaNO3 | +2.4 ± <0.1 |
| HgN2O6 | O4 | NaNO3 | +25.7 ± <0.1 |
| HgN2O6 | O5 | NaNO3 | +11.8 ± 0.1 |
| HgN2O6 | O6 | NaNO3 | +16.9 ± 0.3 |
| HgN2O6 | O7 | NaNO3 | +0.8 ± 0.2 |
| HgN2O6 | O8 | NaNO3 | +12.3 ± 0.2 |
| HgN2O6 | O9 | NaNO3 | +7.7 ± 0.1 |
| HgN2O6 | O10 | NaNO3 | +14.7 ± 0.1 |
| HgN2O6 | O11 | NaNO3 | +37.7 ± 0.1 |
| HgN2O6 | O12 | NaNO3 | +13.4 ± <0.1 |
| HgHNO4 | O1 | NaNO3 | -5.1 ± <0.1 |
| HgHNO4 | O2 | NaNO3 | +25.5 ± <0.1 |
| HgHNO4 | O3 | NaNO3 | +26.9 ± <0.1 |
| HgHNO4 | O4 | NaNO3 | -401.6 ± <0.1 |
| F1-1 | Na1 | NaNO3 | -4.2 ± 0.4 |
| F1-1 | Na2 | NaNO3 | -9.6 ± 0.1 |
| F1-1 | Na3 | NaNO3 | -5.5 ± 0.4 |
| F1-1 | Hg1 | HgN2O6 | +274.1 ± 12.2 |
| F1-1 | Hg2 | HgN2O6 | +394.6 ± 6.7 |
| HgN2O6 | Hg1 | HgN2O6 | +23.0 ± 0.4 |
| HgN2O6 | Hg2 | HgN2O6 | -23.0 ± 0.4 |
| HgHNO4 | Hg1 | HgN2O6 | +606.5 ± 0.2 |

### Pictures

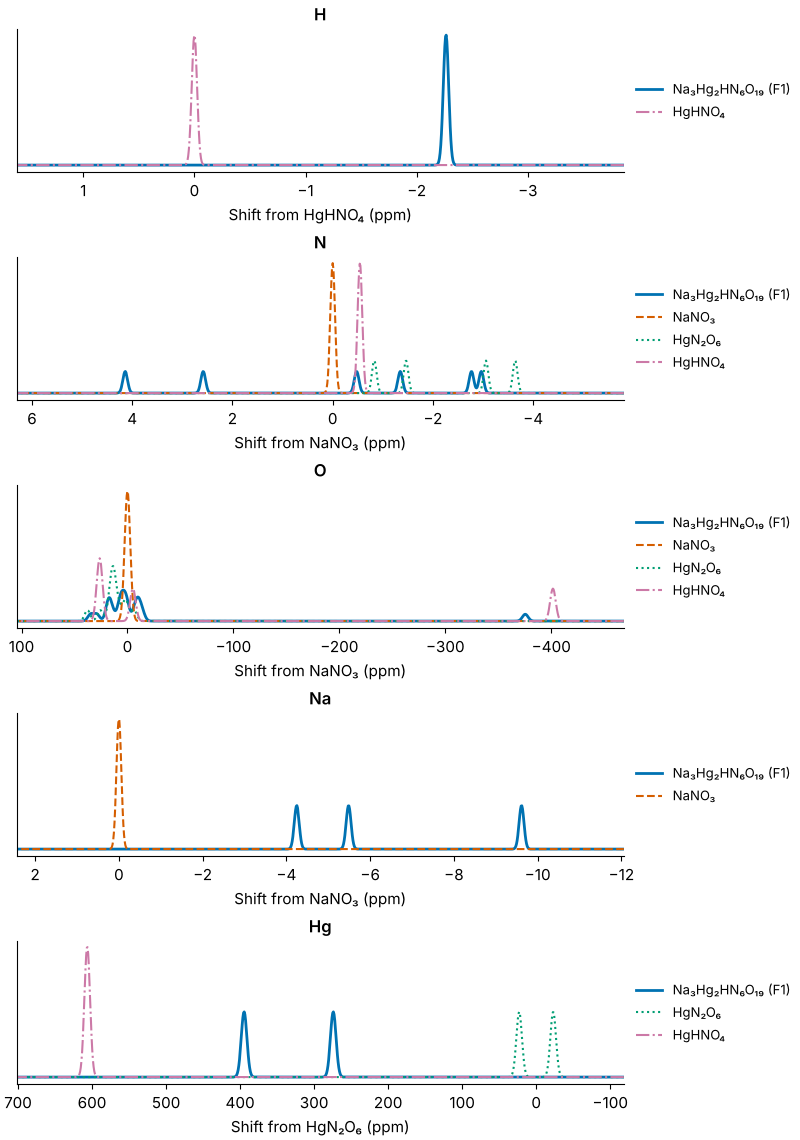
The isotropic NMR lines of Na3Hg2HN6O19 (F1) and of its competing phases, as fast spinning would leave them, in r²SCAN-L. Areas follow the numbers of atoms. The widths are only for drawing, and quadrupolar shifts and broadening are left out.

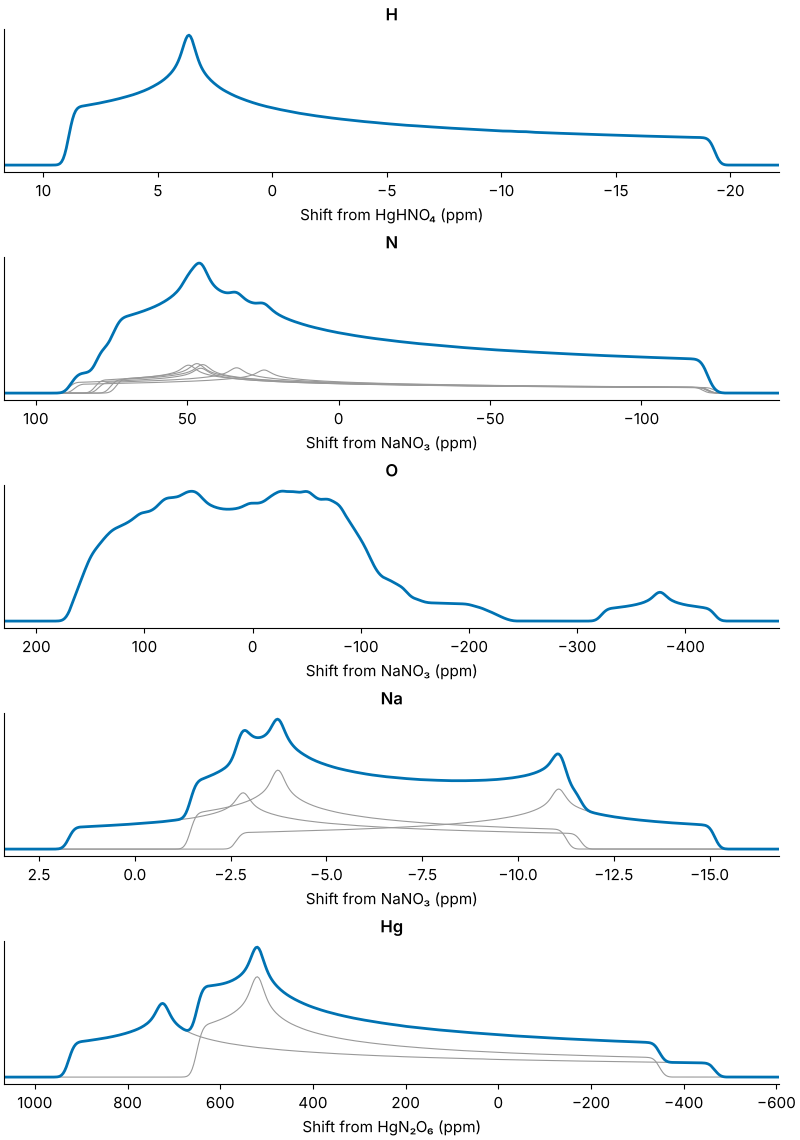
The lines of a powder of Na3Hg2HN6O19 (F1-1) at rest, from the shieldings' anisotropy alone. Thick lines are the sums, and thin ones single sites. Quadrupolar and dipolar broadening are left out.

### Wall times

Each is the whole time from the start to the converged result. Like runs can differ several times over from one machine to another.

```
VASP, r²SCAN-L, NMR shieldings, Na3Hg2HN6O19 (F1-1), 62 atoms, 600 eV, 8 k-points: 151.4 min on 16 virtual CPU cores (Intel(R) Xeon(R) Processor)
VASP, r²SCAN-L, NMR shieldings, Na3Hg2HN6O19 (F1-1), 62 atoms, 600 eV, 4 k-points: 64.3 min on 16 virtual CPU cores (Intel(R) Xeon(R) Processor)
VASP, r²SCAN-L, NMR shieldings, NaNO3, 10 atoms, 600 eV, 216 k-points: 9.1 min on 16 virtual CPU cores (AMD EPYC)
VASP, r²SCAN-L, NMR shieldings, NaNO3, 10 atoms, 600 eV, 150 k-points: 10.6 min on 16 virtual CPU cores (AMD EPYC)
VASP, r²SCAN-L, NMR shieldings, HgN2O6, 72 atoms, 600 eV, 6 k-points: 142.1 min on 16 virtual CPU cores (AMD EPYC)
VASP, r²SCAN-L, NMR shieldings, HgN2O6, 72 atoms, 600 eV, 4 k-points: 76.4 min on 16 virtual CPU cores (AMD EPYC)
VASP, r²SCAN-L, NMR shieldings, HgHNO4, 28 atoms, 600 eV, 64 k-points: 80.7 min on 16 virtual CPU cores (Intel(R) Xeon(R) Processor)
VASP, r²SCAN-L, NMR shieldings, HgHNO4, 28 atoms, 600 eV, 27 k-points: 45.7 min on 16 virtual CPU cores (AMD EPYC)
```

## Valence photoemission of Na3Hg2HN6O19, polymorph F1

An X-ray ejects a valence electron from close to a nucleus, where its orbital is much as in the free atom. So the spectrum is the density of filled states, with each element's s, p, d and f parts weighted by that atomic shell's cross-section: I(E) = Σ (σ/s) × D(E), with s the share that is explained below. The weights fall at different rates as the photons harden, so two photon energies tell the orbitals apart.

The states are from r²SCAN, at a cutoff of 500 eV, on the structure that r²SCAN+rVV10 relaxed, and are repeated in LAK, a meta-GGA of another design, for an error bar. Their energies are Kohn–Sham levels, which put localised bands at too small a binding energy. Spin–orbit splitting, satellites, lifetimes and the angle of emission are left out. Spectra are broadened to 0.6 eV at half height.

A cross-section is for a whole electron, while D(E) counts only the part of each state that lies inside the atoms' spheres. So each cross-section is divided by the share of the free atom's orbital that lies inside the same sphere. That is rough where the share is small, as for a cation's empty outer shells.

Nothing bound by more than 34 eV is shown.

Ordering of polymorph F1: F1-1, P21, 62 atoms, standing for orderings with 98% of the polymorph's weight at 300 K.

For reference, NaNO3, HgN2O6 and HgHNO4 are relaxed in the same way and put through the same calculation. They made up the lowest mixture of competing phases at 0 K in the learned potential of the structure search. DFT may favour another mixture, so a sample that split could hold other phases, with other spectra.

The cross-sections are calculated for free atoms in their ground configurations, in the Hartree–Fock–Slater model, without relativity. For each electron of a shell l they are σ = (4π²αω/3)[l R(l − 1)² + (l + 1) R(l + 1)²]/(2l + 1), with R the radial dipole integral to the continuum. Each orbital is given the cross-section of the element's outermost shell of that kind. Where the filled s or p shell beneath is in the valence too, states within 6 eV of that deep band's peak are given the deep shell's cross-section instead. A d or f part with no such shell in the valence is mostly the neighbours' tails, and gets no weight.

| Shell | Level in the free atom (eV) | Barns per electron at 1.5 keV | Barns per electron at 6 keV | Radius set for the sphere (Å) | Share inside it |
| --- | --- | --- | --- | --- | --- |
| H 1s | -13.6 | 2.94 | 0.0263 | 0.6 | 0.396 |
| N 2s | -23.1 | 576 | 10.3 | 0.85 | 0.757 |
| N 2p | -11.5 | 28.1 | 0.124 | 0.85 | 0.681 |
| O 2s | -29.2 | 934 | 18.3 | 0.85 | 0.85 |
| O 2p | -14.2 | 63.5 | 0.31 | 0.85 | 0.778 |
| Na 3s | -5.1 | 85.5 | 2.13 | 1.45 | 0.228 |
| Na 3p | -3.0 | 5.25 | 0.0344 | 1.45 | 0.0663 |
| Na 2p | -36.3 | 423 | 2.74 | 1.45 | 0.999 |
| Hg 6s | -7.7 | 355 | 27.6 | 1.32 | 0.361 |
| Hg 6p | -3.6 | 130 | 9.32 | 1.32 | 0.107 |
| Hg 5d | -17.3 | 2990 | 113 | 1.32 | 0.955 |
| H 2p | -3.4 | 0.000827 | 0.00000186 | 0.6 | 0.00616 |

### Na3Hg2HN6O19, polymorph F1, ordering F1-1

In r²SCAN, on a 4×4×3 mesh, the highest filled level is at 0.8023 eV. The settings and the last cycles are below, and then, as a sample of VASP's projections, those of the highest filled band at the first k-point. The atoms are 2 H, 12 N, 38 O, 6 Na, 4 Hg, in that order.

```
ENCUT = 500
ISMEAR = 0
SIGMA = 0.03
METAGGA = R2SCAN
LORBIT = 1
RWIGS = 0.6 0.85 0.85 1.45 1.32

       N       E                     dE             d eps       ncg     rms          rms(c)
DAV:   6    -0.606512767282E+03   -0.10216E-03   -0.23967E-03 16352   0.178E-01    0.502E-02
DAV:   7    -0.606512759992E+03    0.72906E-05   -0.10218E-04  8368   0.508E-02
   1 F= -.60651276E+03 E0= -.60651276E+03  d E =-.345682E-41

band   206 # energy    0.77650107 # occ.  2.00000000
ion      s     py     pz     px    dxy    dyz    dz2    dxz  x2-y2  fy3x2   fxyz   fyz2    fz3   fxz2   fzx2    fx3    tot
    1  0.000  0.000  0.000  0.000  0.000  0.000  0.000  0.000  0.000  0.000  0.000  0.000  0.000  0.000  0.000  0.000  0.000
    2  0.000  0.000  0.000  0.000  0.000  0.000  0.000  0.000  0.000  0.000  0.000  0.000  0.000  0.000  0.000  0.000  0.000
    3  0.000  0.000  0.000  0.000  0.000  0.000  0.000  0.000  0.000  0.000  0.000  0.000  0.000  0.000  0.000  0.000  0.000
    4  0.000  0.000  0.000  0.000  0.000  0.000  0.000  0.000  0.000  0.000  0.000  0.000  0.000  0.000  0.000  0.000  0.001
    5  0.000  0.000  0.000  0.000  0.000  0.000  0.000  0.000  0.000  0.000  0.001  0.000  0.002  0.000  0.001  0.000  0.004
    6  0.000  0.000  0.000  0.000  0.000  0.000  0.000  0.000  0.000  0.000  0.000  0.000  0.000  0.000  0.000  0.000  0.001
    7  0.000  0.000  0.000  0.000  0.000  0.000  0.000  0.000  0.000  0.000  0.000  0.000  0.000  0.000  0.000  0.000  0.001
    8  0.000  0.000  0.000  0.000  0.000  0.000  0.000  0.000  0.000  0.000  0.000  0.000  0.000  0.000  0.000  0.000  0.000
    9  0.000  0.000  0.000  0.000  0.000  0.000  0.000  0.000  0.000  0.000  0.000  0.000  0.000  0.000  0.000  0.000  0.000
   10  0.000  0.000  0.000  0.000  0.000  0.000  0.000  0.000  0.000  0.000  0.000  0.000  0.000  0.000  0.000  0.000  0.000
   11  0.000  0.000  0.000  0.000  0.000  0.000  0.000  0.000  0.000  0.000  0.000  0.000  0.000  0.000  0.000  0.000  0.001
   12  0.000  0.000  0.000  0.000  0.000  0.000  0.000  0.000  0.000  0.000  0.000  0.000  0.000  0.000  0.000  0.000  0.000
   13  0.000  0.000  0.000  0.000  0.000  0.000  0.000  0.000  0.000  0.000  0.001  0.000  0.002  0.000  0.001  0.000  0.004
   14  0.000  0.000  0.000  0.000  0.000  0.000  0.000  0.000  0.000  0.000  0.000  0.000  0.000  0.000  0.000  0.000  0.000
   15  0.000  0.000  0.002  0.001  0.000  0.000  0.000  0.000  0.000  0.000  0.000  0.000  0.000  0.000  0.000  0.000  0.003
   16  0.000  0.007  0.000  0.000  0.000  0.000  0.000  0.000  0.000  0.000  0.000  0.000  0.000  0.000  0.000  0.000  0.007
   17  0.000  0.004  0.006  0.010  0.000  0.000  0.000  0.000  0.000  0.000  0.000  0.000  0.000  0.000  0.000  0.000  0.019
   18  0.000  0.000  0.004  0.000  0.000  0.000  0.000  0.000  0.000  0.000  0.000  0.000  0.000  0.000  0.000  0.000  0.004
   19  0.000  0.000  0.000  0.000  0.000  0.000  0.000  0.000  0.000  0.000  0.000  0.000  0.000  0.000  0.000  0.000  0.000
   20  0.000  0.057  0.022  0.007  0.000  0.000  0.000  0.000  0.000  0.000  0.000  0.000  0.000  0.000  0.000  0.000  0.085
   21  0.000  0.016  0.000  0.000  0.000  0.000  0.000  0.000  0.000  0.000  0.000  0.000  0.000  0.000  0.000  0.000  0.016
   22  0.000  0.000  0.000  0.001  0.000  0.000  0.000  0.000  0.000  0.000  0.000  0.000  0.000  0.000  0.000  0.000  0.001
   23  0.000  0.000  0.002  0.003  0.000  0.000  0.000  0.000  0.000  0.000  0.000  0.000  0.000  0.000  0.000  0.000  0.005
   24  0.000  0.000  0.001  0.000  0.000  0.000  0.000  0.000  0.000  0.000  0.000  0.000  0.000  0.000  0.000  0.000  0.001
   25  0.000  0.000  0.008  0.000  0.000  0.000  0.000  0.000  0.000  0.000  0.000  0.000  0.000  0.000  0.000  0.000  0.009
   26  0.000  0.045  0.015  0.027  0.000  0.000  0.000  0.000  0.000  0.000  0.000  0.000  0.000  0.000  0.000  0.000  0.088
   27  0.000  0.001  0.086  0.009  0.000  0.000  0.000  0.000  0.000  0.000  0.000  0.000  0.000  0.000  0.000  0.000  0.096
   28  0.000  0.002  0.002  0.013  0.000  0.000  0.000  0.000  0.000  0.000  0.000  0.000  0.000  0.000  0.000  0.000  0.018
   29  0.000  0.001  0.000  0.000  0.000  0.000  0.000  0.000  0.000  0.000  0.000  0.000  0.000  0.000  0.000  0.000  0.002
   30  0.000  0.000  0.008  0.000  0.000  0.000  0.000  0.000  0.000  0.000  0.000  0.000  0.000  0.000  0.000  0.000  0.009
   31  0.000  0.007  0.000  0.000  0.000  0.000  0.000  0.000  0.000  0.000  0.000  0.000  0.000  0.000  0.000  0.000  0.007
   32  0.000  0.001  0.001  0.000  0.000  0.000  0.000  0.000  0.000  0.000  0.000  0.000  0.000  0.000  0.000  0.000  0.002
   33  0.000  0.000  0.000  0.000  0.000  0.000  0.000  0.000  0.000  0.000  0.000  0.000  0.000  0.000  0.000  0.000  0.000
   34  0.000  0.016  0.000  0.000  0.000  0.000  0.000  0.000  0.000  0.000  0.000  0.000  0.000  0.000  0.000  0.000  0.016
   35  0.000  0.000  0.000  0.000  0.000  0.000  0.000  0.000  0.000  0.000  0.000  0.000  0.000  0.000  0.000  0.000  0.000
   36  0.000  0.045  0.015  0.027  0.000  0.000  0.000  0.000  0.000  0.000  0.000  0.000  0.000  0.000  0.000  0.000  0.088
   37  0.000  0.001  0.000  0.000  0.000  0.000  0.000  0.000  0.000  0.000  0.000  0.000  0.000  0.000  0.000  0.000  0.002
   38  0.000  0.004  0.006  0.010  0.000  0.000  0.000  0.000  0.000  0.000  0.000  0.000  0.000  0.000  0.000  0.000  0.019
   39  0.000  0.000  0.000  0.000  0.000  0.000  0.000  0.000  0.000  0.000  0.000  0.000  0.000  0.000  0.000  0.000  0.000
   40  0.000  0.004  0.003  0.006  0.000  0.000  0.000  0.000  0.000  0.000  0.000  0.000  0.000  0.000  0.000  0.000  0.013
   41  0.000  0.000  0.004  0.000  0.000  0.000  0.000  0.000  0.000  0.000  0.000  0.000  0.000  0.000  0.000  0.000  0.004
   42  0.000  0.000  0.001  0.000  0.000  0.000  0.000  0.000  0.000  0.000  0.000  0.000  0.000  0.000  0.000  0.000  0.001
   43  0.000  0.001  0.001  0.000  0.000  0.000  0.000  0.000  0.000  0.000  0.000  0.000  0.000  0.000  0.000  0.000  0.002
   44  0.000  0.004  0.003  0.006  0.000  0.000  0.000  0.000  0.000  0.000  0.000  0.000  0.000  0.000  0.000  0.000  0.013
   45  0.000  0.001  0.086  0.009  0.000  0.000  0.000  0.000  0.000  0.000  0.000  0.000  0.000  0.000  0.000  0.000  0.096
   46  0.000  0.000  0.000  0.001  0.000  0.000  0.000  0.000  0.000  0.000  0.000  0.000  0.000  0.000  0.000  0.000  0.001
   47  0.000  0.001  0.001  0.000  0.000  0.000  0.000  0.000  0.000  0.000  0.000  0.000  0.000  0.000  0.000  0.000  0.002
   48  0.000  0.001  0.001  0.000  0.000  0.000  0.000  0.000  0.000  0.000  0.000  0.000  0.000  0.000  0.000  0.000  0.002
   49  0.000  0.000  0.002  0.003  0.000  0.000  0.000  0.000  0.000  0.000  0.000  0.000  0.000  0.000  0.000  0.000  0.005
   50  0.000  0.000  0.002  0.001  0.000  0.000  0.000  0.000  0.000  0.000  0.000  0.000  0.000  0.000  0.000  0.000  0.003
   51  0.000  0.057  0.022  0.007  0.000  0.000  0.000  0.000  0.000  0.000  0.000  0.000  0.000  0.000  0.000  0.000  0.085
   52  0.000  0.002  0.002  0.013  0.000  0.000  0.000  0.000  0.000  0.000  0.000  0.000  0.000  0.000  0.000  0.000  0.018
   53  0.000  0.000  0.000  0.000  0.000  0.000  0.000  0.000  0.000  0.000  0.000  0.000  0.000  0.000  0.000  0.000  0.000
   54  0.000  0.001  0.000  0.000  0.000  0.001  0.000  0.000  0.000  0.000  0.000  0.000  0.000  0.000  0.000  0.000  0.004
   55  0.000  0.000  0.000  0.000  0.000  0.000  0.000  0.000  0.000  0.000  0.000  0.000  0.000  0.000  0.000  0.000  0.001
   56  0.000  0.001  0.000  0.000  0.000  0.001  0.000  0.000  0.000  0.000  0.000  0.000  0.000  0.000  0.000  0.000  0.004
   57  0.000  0.000  0.000  0.000  0.000  0.000  0.000  0.000  0.000  0.000  0.000  0.000  0.000  0.000  0.000  0.000  0.000
   58  0.000  0.000  0.000  0.000  0.000  0.000  0.000  0.000  0.000  0.000  0.000  0.000  0.000  0.000  0.000  0.000  0.001
   59  0.000  0.000  0.000  0.000  0.001  0.000  0.000  0.003  0.000  0.000  0.000  0.000  0.000  0.000  0.000  0.000  0.005
   60  0.000  0.000  0.000  0.000  0.001  0.005  0.000  0.001  0.003  0.000  0.000  0.000  0.000  0.000  0.000  0.000  0.010
   61  0.000  0.000  0.000  0.000  0.001  0.000  0.000  0.003  0.000  0.000  0.000  0.000  0.000  0.000  0.000  0.000  0.005
   62  0.000  0.000  0.000  0.000  0.001  0.005  0.000  0.001  0.003  0.000  0.000  0.000  0.000  0.000  0.000  0.000  0.010
tot    0.001  0.281  0.307  0.158  0.005  0.013  0.000  0.008  0.006  0.002  0.004  0.001  0.004  0.002  0.001  0.000  0.792
```

In LAK, on a 4×4×3 mesh, the highest filled level is at 0.7877 eV. The settings and the last cycles are below, and then, as a sample of VASP's projections, those of the highest filled band at the first k-point. The atoms are 2 H, 12 N, 38 O, 6 Na, 4 Hg, in that order.

```
ENCUT = 500
ISMEAR = 0
SIGMA = 0.03
METAGGA = LAK
LORBIT = 1
RWIGS = 0.6 0.85 0.85 1.45 1.32

       N       E                     dE             d eps       ncg     rms          rms(c)
DAV:   8    -0.104267785661E+03    0.96356E-04   -0.86117E-05  8512   0.559E-02    0.172E-02
DAV:   9    -0.104267781642E+03    0.40188E-05   -0.58665E-05  7712   0.364E-02
   1 F= -.10426778E+03 E0= -.10426778E+03  d E =-.572000E-26

band   206 # energy    0.76208690 # occ.  2.00000000
ion      s     py     pz     px    dxy    dyz    dz2    dxz  x2-y2  fy3x2   fxyz   fyz2    fz3   fxz2   fzx2    fx3    tot
    1  0.000  0.000  0.000  0.000  0.000  0.000  0.000  0.000  0.000  0.000  0.000  0.000  0.000  0.000  0.000  0.000  0.000
    2  0.000  0.000  0.000  0.000  0.000  0.000  0.000  0.000  0.000  0.000  0.000  0.000  0.000  0.000  0.000  0.000  0.000
    3  0.000  0.000  0.000  0.000  0.000  0.000  0.000  0.000  0.000  0.000  0.000  0.000  0.000  0.000  0.000  0.000  0.000
    4  0.000  0.000  0.000  0.000  0.000  0.000  0.000  0.000  0.000  0.000  0.000  0.000  0.000  0.000  0.000  0.000  0.001
    5  0.000  0.000  0.000  0.000  0.000  0.000  0.000  0.000  0.000  0.000  0.001  0.000  0.002  0.000  0.001  0.000  0.004
    6  0.000  0.000  0.000  0.000  0.000  0.000  0.000  0.000  0.000  0.000  0.000  0.000  0.000  0.000  0.000  0.000  0.001
    7  0.000  0.000  0.000  0.000  0.000  0.000  0.000  0.000  0.000  0.000  0.000  0.000  0.000  0.000  0.000  0.000  0.001
    8  0.000  0.000  0.000  0.000  0.000  0.000  0.000  0.000  0.000  0.000  0.000  0.000  0.000  0.000  0.000  0.000  0.000
    9  0.000  0.000  0.000  0.000  0.000  0.000  0.000  0.000  0.000  0.000  0.000  0.000  0.000  0.000  0.000  0.000  0.000
   10  0.000  0.000  0.000  0.000  0.000  0.000  0.000  0.000  0.000  0.000  0.000  0.000  0.000  0.000  0.000  0.000  0.000
   11  0.000  0.000  0.000  0.000  0.000  0.000  0.000  0.000  0.000  0.000  0.000  0.000  0.000  0.000  0.000  0.000  0.001
   12  0.000  0.000  0.000  0.000  0.000  0.000  0.000  0.000  0.000  0.000  0.000  0.000  0.000  0.000  0.000  0.000  0.000
   13  0.000  0.000  0.000  0.000  0.000  0.000  0.000  0.000  0.000  0.000  0.001  0.000  0.002  0.000  0.001  0.000  0.004
   14  0.000  0.000  0.000  0.000  0.000  0.000  0.000  0.000  0.000  0.000  0.000  0.000  0.000  0.000  0.000  0.000  0.000
   15  0.000  0.000  0.002  0.001  0.000  0.000  0.000  0.000  0.000  0.000  0.000  0.000  0.000  0.000  0.000  0.000  0.003
   16  0.000  0.007  0.000  0.000  0.000  0.000  0.000  0.000  0.000  0.000  0.000  0.000  0.000  0.000  0.000  0.000  0.007
   17  0.000  0.003  0.004  0.009  0.000  0.000  0.000  0.000  0.000  0.000  0.000  0.000  0.000  0.000  0.000  0.000  0.016
   18  0.000  0.000  0.004  0.000  0.000  0.000  0.000  0.000  0.000  0.000  0.000  0.000  0.000  0.000  0.000  0.000  0.004
   19  0.000  0.000  0.000  0.000  0.000  0.000  0.000  0.000  0.000  0.000  0.000  0.000  0.000  0.000  0.000  0.000  0.000
   20  0.000  0.058  0.023  0.007  0.000  0.000  0.000  0.000  0.000  0.000  0.000  0.000  0.000  0.000  0.000  0.000  0.087
   21  0.000  0.013  0.000  0.000  0.000  0.000  0.000  0.000  0.000  0.000  0.000  0.000  0.000  0.000  0.000  0.000  0.013
   22  0.000  0.000  0.000  0.001  0.000  0.000  0.000  0.000  0.000  0.000  0.000  0.000  0.000  0.000  0.000  0.000  0.001
   23  0.000  0.000  0.002  0.003  0.000  0.000  0.000  0.000  0.000  0.000  0.000  0.000  0.000  0.000  0.000  0.000  0.006
   24  0.000  0.000  0.001  0.000  0.000  0.000  0.000  0.000  0.000  0.000  0.000  0.000  0.000  0.000  0.000  0.000  0.001
   25  0.000  0.000  0.009  0.000  0.000  0.000  0.000  0.000  0.000  0.000  0.000  0.000  0.000  0.000  0.000  0.000  0.009
   26  0.000  0.046  0.016  0.028  0.000  0.000  0.000  0.000  0.000  0.000  0.000  0.000  0.000  0.000  0.000  0.000  0.091
   27  0.000  0.001  0.086  0.009  0.000  0.000  0.000  0.000  0.000  0.000  0.000  0.000  0.000  0.000  0.000  0.000  0.096
   28  0.000  0.002  0.002  0.014  0.000  0.000  0.000  0.000  0.000  0.000  0.000  0.000  0.000  0.000  0.000  0.000  0.018
   29  0.000  0.002  0.000  0.000  0.000  0.000  0.000  0.000  0.000  0.000  0.000  0.000  0.000  0.000  0.000  0.000  0.002
   30  0.000  0.000  0.009  0.000  0.000  0.000  0.000  0.000  0.000  0.000  0.000  0.000  0.000  0.000  0.000  0.000  0.009
   31  0.000  0.007  0.000  0.000  0.000  0.000  0.000  0.000  0.000  0.000  0.000  0.000  0.000  0.000  0.000  0.000  0.007
   32  0.000  0.001  0.001  0.000  0.000  0.000  0.000  0.000  0.000  0.000  0.000  0.000  0.000  0.000  0.000  0.000  0.002
   33  0.000  0.000  0.000  0.000  0.000  0.000  0.000  0.000  0.000  0.000  0.000  0.000  0.000  0.000  0.000  0.000  0.001
   34  0.000  0.013  0.000  0.000  0.000  0.000  0.000  0.000  0.000  0.000  0.000  0.000  0.000  0.000  0.000  0.000  0.013
   35  0.000  0.000  0.000  0.000  0.000  0.000  0.000  0.000  0.000  0.000  0.000  0.000  0.000  0.000  0.000  0.000  0.000
   36  0.000  0.046  0.016  0.028  0.000  0.000  0.000  0.000  0.000  0.000  0.000  0.000  0.000  0.000  0.000  0.000  0.091
   37  0.000  0.002  0.000  0.000  0.000  0.000  0.000  0.000  0.000  0.000  0.000  0.000  0.000  0.000  0.000  0.000  0.002
   38  0.000  0.003  0.004  0.009  0.000  0.000  0.000  0.000  0.000  0.000  0.000  0.000  0.000  0.000  0.000  0.000  0.016
   39  0.000  0.000  0.000  0.000  0.000  0.000  0.000  0.000  0.000  0.000  0.000  0.000  0.000  0.000  0.000  0.000  0.001
   40  0.000  0.004  0.002  0.005  0.000  0.000  0.000  0.000  0.000  0.000  0.000  0.000  0.000  0.000  0.000  0.000  0.011
   41  0.000  0.000  0.004  0.000  0.000  0.000  0.000  0.000  0.000  0.000  0.000  0.000  0.000  0.000  0.000  0.000  0.004
   42  0.000  0.000  0.001  0.000  0.000  0.000  0.000  0.000  0.000  0.000  0.000  0.000  0.000  0.000  0.000  0.000  0.001
   43  0.000  0.001  0.001  0.000  0.000  0.000  0.000  0.000  0.000  0.000  0.000  0.000  0.000  0.000  0.000  0.000  0.002
   44  0.000  0.004  0.002  0.005  0.000  0.000  0.000  0.000  0.000  0.000  0.000  0.000  0.000  0.000  0.000  0.000  0.011
   45  0.000  0.001  0.086  0.009  0.000  0.000  0.000  0.000  0.000  0.000  0.000  0.000  0.000  0.000  0.000  0.000  0.096
   46  0.000  0.000  0.000  0.001  0.000  0.000  0.000  0.000  0.000  0.000  0.000  0.000  0.000  0.000  0.000  0.000  0.001
   47  0.000  0.001  0.001  0.000  0.000  0.000  0.000  0.000  0.000  0.000  0.000  0.000  0.000  0.000  0.000  0.000  0.002
   48  0.000  0.001  0.001  0.000  0.000  0.000  0.000  0.000  0.000  0.000  0.000  0.000  0.000  0.000  0.000  0.000  0.002
   49  0.000  0.000  0.002  0.003  0.000  0.000  0.000  0.000  0.000  0.000  0.000  0.000  0.000  0.000  0.000  0.000  0.006
   50  0.000  0.000  0.002  0.001  0.000  0.000  0.000  0.000  0.000  0.000  0.000  0.000  0.000  0.000  0.000  0.000  0.003
   51  0.000  0.058  0.023  0.007  0.000  0.000  0.000  0.000  0.000  0.000  0.000  0.000  0.000  0.000  0.000  0.000  0.087
   52  0.000  0.002  0.002  0.014  0.000  0.000  0.000  0.000  0.000  0.000  0.000  0.000  0.000  0.000  0.000  0.000  0.018
   53  0.000  0.000  0.000  0.000  0.000  0.000  0.000  0.000  0.000  0.000  0.000  0.000  0.000  0.000  0.000  0.000  0.000
   54  0.000  0.001  0.000  0.000  0.000  0.001  0.000  0.000  0.000  0.000  0.000  0.000  0.000  0.000  0.000  0.000  0.004
   55  0.000  0.000  0.000  0.000  0.000  0.000  0.000  0.000  0.000  0.000  0.000  0.000  0.000  0.000  0.000  0.000  0.001
   56  0.000  0.001  0.000  0.000  0.000  0.001  0.000  0.000  0.000  0.000  0.000  0.000  0.000  0.000  0.000  0.000  0.004
   57  0.000  0.000  0.000  0.000  0.000  0.000  0.000  0.000  0.000  0.000  0.000  0.000  0.000  0.000  0.000  0.000  0.000
   58  0.000  0.000  0.000  0.000  0.000  0.000  0.000  0.000  0.000  0.000  0.000  0.000  0.000  0.000  0.000  0.000  0.001
   59  0.000  0.000  0.000  0.000  0.001  0.000  0.000  0.003  0.000  0.000  0.000  0.000  0.000  0.000  0.000  0.000  0.005
   60  0.000  0.000  0.000  0.000  0.001  0.005  0.000  0.001  0.003  0.000  0.000  0.000  0.000  0.000  0.000  0.000  0.010
   61  0.000  0.000  0.000  0.000  0.001  0.000  0.000  0.003  0.000  0.000  0.000  0.000  0.000  0.000  0.000  0.000  0.005
   62  0.000  0.000  0.000  0.000  0.001  0.005  0.000  0.001  0.003  0.000  0.000  0.000  0.000  0.000  0.000  0.000  0.010
tot    0.001  0.279  0.308  0.156  0.005  0.013  0.000  0.008  0.006  0.002  0.004  0.001  0.004  0.002  0.001  0.000  0.791
```

The filled states of r²SCAN, per eV and atom, summed from VASP's projections with a Gaussian of standard deviation 0.15 eV, and the two spectra in barns per eV and atom, are below. Rows with next to no filled states are left out.

| Binding energy (eV) | H s | N s | N p | N d | N f | O s | O p | O d | Na s | Na p | Hg s | Hg p | Hg d | At 1.5 keV | At 6 keV |
| --- | --- | --- | --- | --- | --- | --- | --- | --- | --- | --- | --- | --- | --- | --- | --- |
| -0.4 | 0.000 | 0.000 | 0.000 | 0.000 | 0.000 | 0.000 | 0.003 | 0.000 | 0.000 | 0.000 | 0.000 | 0.000 | 0.000 | 6.22 | 0.15 |
| -0.2 | 0.000 | 0.000 | 0.000 | 0.000 | 0.001 | 0.000 | 0.062 | 0.000 | 0.000 | 0.000 | 0.000 | 0.000 | 0.002 | 21 | 0.523 |
| 0.0 | 0.000 | 0.000 | 0.000 | 0.000 | 0.003 | 0.000 | 0.246 | 0.000 | 0.000 | 0.001 | 0.000 | 0.000 | 0.008 | 45.8 | 1.21 |
| 0.2 | 0.000 | 0.000 | 0.000 | 0.000 | 0.004 | 0.000 | 0.294 | 0.000 | 0.000 | 0.001 | 0.001 | 0.001 | 0.016 | 71.2 | 2.01 |
| 0.4 | 0.000 | 0.000 | 0.000 | 0.001 | 0.004 | 0.000 | 0.338 | 0.000 | 0.000 | 0.002 | 0.003 | 0.001 | 0.023 | 84.5 | 2.52 |
| 0.6 | 0.000 | 0.000 | 0.000 | 0.001 | 0.003 | 0.000 | 0.256 | 0.000 | 0.000 | 0.001 | 0.004 | 0.001 | 0.018 | 81.6 | 2.54 |
| 0.8 | 0.000 | 0.000 | 0.000 | 0.001 | 0.002 | 0.000 | 0.166 | 0.000 | 0.000 | 0.001 | 0.003 | 0.001 | 0.014 | 78.8 | 2.53 |
| 1.0 | 0.000 | 0.000 | 0.001 | 0.004 | 0.001 | 0.001 | 0.189 | 0.000 | 0.000 | 0.001 | 0.002 | 0.001 | 0.020 | 95.4 | 3.04 |
| 1.2 | 0.000 | 0.000 | 0.001 | 0.009 | 0.001 | 0.001 | 0.359 | 0.000 | 0.000 | 0.001 | 0.002 | 0.002 | 0.031 | 128 | 3.93 |
| 1.4 | 0.000 | 0.000 | 0.002 | 0.016 | 0.002 | 0.001 | 0.582 | 0.000 | 0.001 | 0.002 | 0.003 | 0.002 | 0.038 | 157 | 4.59 |
| 1.6 | 0.000 | 0.000 | 0.003 | 0.021 | 0.002 | 0.001 | 0.681 | 0.000 | 0.001 | 0.003 | 0.002 | 0.001 | 0.036 | 167 | 4.69 |
| 1.8 | 0.001 | 0.000 | 0.004 | 0.023 | 0.001 | 0.002 | 0.688 | 0.000 | 0.001 | 0.004 | 0.001 | 0.002 | 0.033 | 164 | 4.46 |
| 2.0 | 0.001 | 0.000 | 0.005 | 0.023 | 0.001 | 0.002 | 0.665 | 0.000 | 0.002 | 0.005 | 0.001 | 0.002 | 0.031 | 151 | 4.07 |
| 2.2 | 0.001 | 0.000 | 0.005 | 0.021 | 0.001 | 0.002 | 0.570 | 0.000 | 0.002 | 0.005 | 0.001 | 0.002 | 0.025 | 130 | 3.49 |
| 2.4 | 0.001 | 0.000 | 0.005 | 0.018 | 0.000 | 0.002 | 0.443 | 0.000 | 0.003 | 0.004 | 0.001 | 0.003 | 0.018 | 108 | 2.9 |
| 2.6 | 0.000 | 0.000 | 0.005 | 0.016 | 0.000 | 0.002 | 0.368 | 0.000 | 0.004 | 0.004 | 0.001 | 0.003 | 0.016 | 91.3 | 2.55 |
| 2.8 | 0.000 | 0.000 | 0.004 | 0.013 | 0.000 | 0.002 | 0.292 | 0.000 | 0.005 | 0.003 | 0.001 | 0.004 | 0.015 | 79.3 | 2.37 |
| 3.0 | 0.000 | 0.000 | 0.003 | 0.008 | 0.000 | 0.001 | 0.196 | 0.000 | 0.003 | 0.001 | 0.001 | 0.005 | 0.014 | 65.1 | 2.11 |
| 3.2 | 0.000 | 0.000 | 0.002 | 0.003 | 0.000 | 0.001 | 0.079 | 0.000 | 0.001 | 0.001 | 0.002 | 0.002 | 0.008 | 53.4 | 1.93 |
| 3.4 | 0.000 | 0.000 | 0.002 | 0.002 | 0.000 | 0.002 | 0.050 | 0.000 | 0.000 | 0.000 | 0.008 | 0.001 | 0.010 | 57.9 | 2.32 |
| 3.6 | 0.000 | 0.000 | 0.003 | 0.003 | 0.000 | 0.004 | 0.082 | 0.000 | 0.000 | 0.000 | 0.016 | 0.001 | 0.017 | 77.1 | 3.22 |
| 3.8 | 0.000 | 0.000 | 0.003 | 0.004 | 0.000 | 0.004 | 0.086 | 0.000 | 0.000 | 0.000 | 0.020 | 0.000 | 0.021 | 102 | 4.23 |
| 4.0 | 0.001 | 0.000 | 0.002 | 0.002 | 0.000 | 0.003 | 0.059 | 0.000 | 0.000 | 0.000 | 0.014 | 0.000 | 0.028 | 147 | 5.8 |
| 4.2 | 0.005 | 0.000 | 0.002 | 0.001 | 0.000 | 0.005 | 0.048 | 0.000 | 0.000 | 0.000 | 0.004 | 0.001 | 0.070 | 245 | 9.29 |
| 4.4 | 0.004 | 0.000 | 0.002 | 0.001 | 0.000 | 0.004 | 0.037 | 0.000 | 0.000 | 0.000 | 0.002 | 0.001 | 0.081 | 491 | 18.4 |
| 4.6 | 0.001 | 0.000 | 0.004 | 0.000 | 0.000 | 0.004 | 0.026 | 0.000 | 0.000 | 0.000 | 0.000 | 0.000 | 0.253 | 1010 | 37.8 |
| 4.8 | 0.001 | 0.001 | 0.010 | 0.001 | 0.000 | 0.009 | 0.056 | 0.000 | 0.000 | 0.000 | 0.001 | 0.000 | 0.659 | 1530 | 57.5 |
| 5.0 | 0.001 | 0.000 | 0.009 | 0.002 | 0.000 | 0.008 | 0.063 | 0.000 | 0.000 | 0.000 | 0.001 | 0.000 | 0.609 | 1530 | 57.4 |
| 5.2 | 0.000 | 0.000 | 0.004 | 0.001 | 0.000 | 0.004 | 0.037 | 0.000 | 0.000 | 0.000 | 0.001 | 0.000 | 0.275 | 1040 | 38.9 |
| 5.4 | 0.000 | 0.000 | 0.002 | 0.000 | 0.000 | 0.003 | 0.022 | 0.000 | 0.000 | 0.000 | 0.000 | 0.000 | 0.130 | 538 | 20.2 |
| 5.6 | 0.000 | 0.000 | 0.001 | 0.000 | 0.000 | 0.001 | 0.009 | 0.000 | 0.000 | 0.000 | 0.000 | 0.000 | 0.039 | 276 | 10.3 |
| 5.8 | 0.001 | 0.000 | 0.002 | 0.000 | 0.000 | 0.002 | 0.028 | 0.000 | 0.000 | 0.000 | 0.001 | 0.001 | 0.064 | 209 | 7.8 |
| 6.0 | 0.001 | 0.000 | 0.003 | 0.000 | 0.000 | 0.003 | 0.036 | 0.000 | 0.000 | 0.000 | 0.002 | 0.001 | 0.080 | 190 | 7.1 |
| 6.2 | 0.003 | 0.000 | 0.003 | 0.000 | 0.000 | 0.003 | 0.023 | 0.000 | 0.000 | 0.000 | 0.001 | 0.000 | 0.027 | 147 | 5.42 |
| 6.4 | 0.013 | 0.000 | 0.008 | 0.000 | 0.000 | 0.008 | 0.059 | 0.001 | 0.000 | 0.000 | 0.001 | 0.001 | 0.036 | 112 | 4.03 |
| 6.6 | 0.009 | 0.000 | 0.006 | 0.000 | 0.000 | 0.006 | 0.043 | 0.001 | 0.000 | 0.000 | 0.001 | 0.000 | 0.026 | 83.2 | 2.88 |
| 6.8 | 0.001 | 0.000 | 0.009 | 0.000 | 0.000 | 0.006 | 0.023 | 0.001 | 0.000 | 0.000 | 0.000 | 0.000 | 0.004 | 61.2 | 1.79 |
| 7.0 | 0.000 | 0.000 | 0.047 | 0.000 | 0.000 | 0.032 | 0.096 | 0.003 | 0.000 | 0.000 | 0.000 | 0.000 | 0.003 | 75.5 | 1.71 |
| 7.2 | 0.001 | 0.000 | 0.122 | 0.000 | 0.000 | 0.069 | 0.226 | 0.006 | 0.001 | 0.001 | 0.000 | 0.000 | 0.009 | 118 | 2.51 |
| 7.4 | 0.001 | 0.000 | 0.194 | 0.000 | 0.000 | 0.089 | 0.320 | 0.009 | 0.001 | 0.002 | 0.000 | 0.000 | 0.014 | 152 | 3.2 |
| 7.6 | 0.000 | 0.001 | 0.193 | 0.000 | 0.000 | 0.080 | 0.302 | 0.009 | 0.001 | 0.002 | 0.000 | 0.000 | 0.011 | 162 | 3.42 |
| 7.8 | 0.001 | 0.001 | 0.214 | 0.000 | 0.000 | 0.080 | 0.324 | 0.010 | 0.001 | 0.002 | 0.001 | 0.000 | 0.012 | 160 | 3.44 |
| 8.0 | 0.001 | 0.002 | 0.217 | 0.000 | 0.000 | 0.068 | 0.309 | 0.010 | 0.001 | 0.002 | 0.002 | 0.001 | 0.014 | 152 | 3.41 |
| 8.2 | 0.001 | 0.002 | 0.168 | 0.000 | 0.000 | 0.052 | 0.242 | 0.007 | 0.001 | 0.001 | 0.002 | 0.001 | 0.016 | 136 | 3.23 |
| 8.4 | 0.001 | 0.002 | 0.151 | 0.000 | 0.000 | 0.038 | 0.203 | 0.007 | 0.000 | 0.001 | 0.002 | 0.001 | 0.017 | 110 | 2.73 |
| 8.6 | 0.001 | 0.001 | 0.118 | 0.000 | 0.000 | 0.019 | 0.138 | 0.005 | 0.000 | 0.000 | 0.001 | 0.000 | 0.011 | 72.2 | 1.84 |
| 8.8 | 0.000 | 0.000 | 0.041 | 0.000 | 0.000 | 0.005 | 0.045 | 0.002 | 0.000 | 0.000 | 0.000 | 0.000 | 0.003 | 34.6 | 0.879 |
| 9.0 | 0.000 | 0.000 | 0.004 | 0.000 | 0.000 | 0.000 | 0.005 | 0.000 | 0.000 | 0.000 | 0.000 | 0.000 | 0.000 | 12.1 | 0.298 |
| 9.2 | 0.000 | 0.000 | 0.000 | 0.000 | 0.000 | 0.000 | 0.000 | 0.000 | 0.000 | 0.000 | 0.000 | 0.000 | 0.000 | 10.2 | 0.209 |
| 9.4 | 0.000 | 0.003 | 0.000 | 0.000 | 0.000 | 0.006 | 0.005 | 0.000 | 0.000 | 0.000 | 0.000 | 0.000 | 0.000 | 33.8 | 0.652 |
| 9.6 | 0.000 | 0.025 | 0.001 | 0.000 | 0.000 | 0.050 | 0.038 | 0.001 | 0.000 | 0.000 | 0.000 | 0.000 | 0.001 | 83.1 | 1.6 |
| 9.8 | 0.000 | 0.052 | 0.002 | 0.000 | 0.000 | 0.105 | 0.080 | 0.003 | 0.000 | 0.001 | 0.000 | 0.000 | 0.001 | 131 | 2.52 |
| 10.0 | 0.000 | 0.047 | 0.002 | 0.000 | 0.000 | 0.095 | 0.073 | 0.003 | 0.001 | 0.001 | 0.000 | 0.000 | 0.001 | 153 | 2.98 |
| 10.2 | 0.000 | 0.047 | 0.002 | 0.000 | 0.000 | 0.095 | 0.074 | 0.003 | 0.001 | 0.001 | 0.000 | 0.000 | 0.002 | 164 | 3.27 |
| 10.4 | 0.000 | 0.058 | 0.003 | 0.000 | 0.000 | 0.116 | 0.093 | 0.003 | 0.001 | 0.001 | 0.001 | 0.001 | 0.005 | 168 | 3.43 |
| 10.6 | 0.000 | 0.048 | 0.003 | 0.000 | 0.000 | 0.093 | 0.077 | 0.003 | 0.001 | 0.001 | 0.002 | 0.001 | 0.004 | 146 | 3.01 |
| 10.8 | 0.000 | 0.030 | 0.002 | 0.000 | 0.000 | 0.059 | 0.049 | 0.002 | 0.000 | 0.000 | 0.001 | 0.000 | 0.002 | 96.3 | 2.01 |
| 11.0 | 0.000 | 0.007 | 0.000 | 0.000 | 0.000 | 0.014 | 0.011 | 0.000 | 0.000 | 0.000 | 0.000 | 0.000 | 0.001 | 44.5 | 0.931 |
| 11.2 | 0.000 | 0.000 | 0.000 | 0.000 | 0.000 | 0.001 | 0.001 | 0.000 | 0.000 | 0.000 | 0.000 | 0.000 | 0.000 | 13.1 | 0.273 |
| 19.2 | 0.000 | 0.000 | 0.000 | 0.000 | 0.000 | 0.003 | 0.000 | 0.000 | 0.000 | 0.000 | 0.000 | 0.000 | 0.000 | 22.1 | 0.465 |
| 19.4 | 0.006 | 0.000 | 0.000 | 0.000 | 0.000 | 0.044 | 0.001 | 0.000 | 0.000 | 0.001 | 0.000 | 0.000 | 0.001 | 57.5 | 1.21 |
| 19.6 | 0.016 | 0.000 | 0.000 | 0.000 | 0.000 | 0.116 | 0.003 | 0.000 | 0.000 | 0.002 | 0.001 | 0.001 | 0.002 | 80.6 | 1.69 |
| 19.8 | 0.007 | 0.000 | 0.000 | 0.000 | 0.000 | 0.052 | 0.002 | 0.000 | 0.000 | 0.001 | 0.000 | 0.000 | 0.001 | 61.1 | 1.28 |
| 20.0 | 0.001 | 0.000 | 0.000 | 0.000 | 0.000 | 0.004 | 0.000 | 0.000 | 0.000 | 0.000 | 0.000 | 0.000 | 0.000 | 26.2 | 0.548 |
| 20.4 | 0.000 | 0.000 | 0.003 | 0.000 | 0.000 | 0.008 | 0.001 | 0.000 | 0.000 | 0.001 | 0.000 | 0.000 | 0.000 | 51.2 | 0.962 |
| 20.6 | 0.000 | 0.000 | 0.034 | 0.002 | 0.000 | 0.097 | 0.010 | 0.001 | 0.000 | 0.009 | 0.000 | 0.000 | 0.000 | 146 | 2.71 |
| 20.8 | 0.000 | 0.000 | 0.088 | 0.006 | 0.001 | 0.245 | 0.026 | 0.003 | 0.000 | 0.029 | 0.000 | 0.000 | 0.000 | 290 | 5.3 |
| 21.0 | 0.000 | 0.000 | 0.134 | 0.008 | 0.001 | 0.359 | 0.041 | 0.004 | 0.000 | 0.087 | 0.000 | 0.000 | 0.000 | 462 | 8.12 |
| 21.2 | 0.000 | 0.000 | 0.190 | 0.012 | 0.002 | 0.511 | 0.058 | 0.005 | 0.000 | 0.244 | 0.000 | 0.000 | 0.000 | 628 | 10.3 |
| 21.4 | 0.000 | 0.000 | 0.165 | 0.010 | 0.001 | 0.452 | 0.050 | 0.004 | 0.000 | 0.658 | 0.000 | 0.000 | 0.000 | 723 | 10.6 |
| 21.6 | 0.000 | 0.000 | 0.117 | 0.007 | 0.001 | 0.323 | 0.035 | 0.003 | 0.000 | 1.042 | 0.000 | 0.000 | 0.000 | 680 | 9.09 |
| 21.8 | 0.000 | 0.000 | 0.077 | 0.004 | 0.000 | 0.208 | 0.022 | 0.002 | 0.000 | 0.642 | 0.000 | 0.000 | 0.000 | 495 | 6.41 |
| 22.0 | 0.000 | 0.000 | 0.052 | 0.003 | 0.000 | 0.134 | 0.015 | 0.002 | 0.000 | 0.138 | 0.000 | 0.000 | 0.000 | 269 | 3.68 |
| 22.2 | 0.000 | 0.000 | 0.018 | 0.001 | 0.000 | 0.046 | 0.006 | 0.001 | 0.000 | 0.015 | 0.000 | 0.000 | 0.000 | 109 | 1.64 |
| 22.4 | 0.000 | 0.000 | 0.001 | 0.000 | 0.000 | 0.004 | 0.000 | 0.000 | 0.000 | 0.001 | 0.000 | 0.000 | 0.000 | 31 | 0.51 |
| 26.4 | 0.000 | 0.003 | 0.000 | 0.000 | 0.000 | 0.003 | 0.001 | 0.000 | 0.000 | 0.000 | 0.000 | 0.000 | 0.000 | 40.5 | 0.754 |
| 26.6 | 0.000 | 0.049 | 0.000 | 0.001 | 0.001 | 0.045 | 0.013 | 0.002 | 0.000 | 0.000 | 0.000 | 0.000 | 0.000 | 118 | 2.19 |
| 26.8 | 0.000 | 0.149 | 0.000 | 0.003 | 0.002 | 0.135 | 0.038 | 0.005 | 0.000 | 0.000 | 0.000 | 0.000 | 0.000 | 214 | 4 |
| 27.0 | 0.000 | 0.157 | 0.000 | 0.003 | 0.002 | 0.143 | 0.041 | 0.005 | 0.000 | 0.000 | 0.000 | 0.000 | 0.000 | 283 | 5.28 |
| 27.2 | 0.000 | 0.204 | 0.000 | 0.004 | 0.003 | 0.186 | 0.053 | 0.007 | 0.000 | 0.000 | 0.000 | 0.000 | 0.000 | 302 | 5.63 |
| 27.4 | 0.000 | 0.160 | 0.000 | 0.003 | 0.002 | 0.146 | 0.041 | 0.005 | 0.000 | 0.000 | 0.000 | 0.000 | 0.000 | 253 | 4.71 |
| 27.6 | 0.000 | 0.080 | 0.000 | 0.001 | 0.001 | 0.073 | 0.021 | 0.003 | 0.000 | 0.000 | 0.000 | 0.000 | 0.000 | 154 | 2.87 |
| 27.8 | 0.000 | 0.015 | 0.000 | 0.000 | 0.000 | 0.014 | 0.004 | 0.000 | 0.000 | 0.000 | 0.000 | 0.000 | 0.000 | 64 | 1.19 |
| 28.0 | 0.000 | 0.001 | 0.000 | 0.000 | 0.000 | 0.001 | 0.000 | 0.000 | 0.000 | 0.000 | 0.000 | 0.000 | 0.000 | 16.9 | 0.316 |

The peaks at 1.5 keV are below. A peak's place in LAK is the energy that has the same share of the electrons above it.

| Phase | Binding energy (eV) | In LAK (eV) | Height (b/eV per atom) | Made of |
| --- | --- | --- | --- | --- |
| F1-1 | 1.6 ± <0.1 | 1.6 | 167 | Hg d 66%, O p 31% |
| F1-1 | 4.9 ± <0.1 | 4.9 | 1610 | Hg d 99% |
| F1-1 | 7.6 ± 0.1 | 7.7 | 162 | O s 55%, Hg d 24%, O p 15% |
| F1-1 | 10.3 ± 0.2 | 10.5 | 168 | O s 66%, N s 23% |
| F1-1 | 21.4 ± 0.2 | 21.6 | 723 | O s 63%, Na p 36% |
| F1-1 | 27.2 ± 0.4 | 27.6 | 302 | O s 56%, N s 43% |

### NaNO3, a competing phase

In r²SCAN, on a 7×7×5 mesh, the highest filled level is at 0.2639 eV. The settings and the last cycles are below, and then, as a sample of VASP's projections, those of the highest filled band at the first k-point. The atoms are 2 N, 6 O, 2 Na, in that order.

```
ENCUT = 500
ISMEAR = 0
SIGMA = 0.03
METAGGA = R2SCAN
LORBIT = 1
RWIGS = 0.85 0.85 1.45

       N       E                     dE             d eps       ncg     rms          rms(c)
DAV:   7    -0.716368711445E+02    0.14491E-04   -0.65722E-06  4299   0.330E-02    0.344E-03
DAV:   8    -0.716368722266E+02   -0.10821E-05   -0.36851E-06  4250   0.250E-02
   1 F= -.71636872E+02 E0= -.71636872E+02  d E =-.367230E-23

band    30 # energy   -0.02084037 # occ.  2.00000000
ion      s     py     pz     px    dxy    dyz    dz2    dxz  x2-y2    tot
    1  0.000  0.000  0.001  0.000  0.000  0.000  0.000  0.000  0.000  0.001
    2  0.000  0.000  0.001  0.000  0.000  0.000  0.000  0.000  0.000  0.001
    3  0.000  0.121  0.000  0.000  0.000  0.000  0.000  0.000  0.000  0.121
    4  0.000  0.030  0.000  0.091  0.000  0.000  0.000  0.000  0.000  0.121
    5  0.000  0.030  0.000  0.091  0.000  0.000  0.000  0.000  0.000  0.121
    6  0.000  0.121  0.000  0.000  0.000  0.000  0.000  0.000  0.000  0.121
    7  0.000  0.030  0.000  0.091  0.000  0.000  0.000  0.000  0.000  0.121
    8  0.000  0.030  0.000  0.091  0.000  0.000  0.000  0.000  0.000  0.121
    9  0.000  0.000  0.013  0.000  0.000  0.000  0.000  0.000  0.000  0.013
   10  0.000  0.000  0.013  0.000  0.000  0.000  0.000  0.000  0.000  0.013
tot    0.000  0.363  0.029  0.363  0.000  0.000  0.000  0.000  0.000  0.755
```

In LAK, on a 7×7×5 mesh, the highest filled level is at 0.2184 eV. The settings and the last cycles are below, and then, as a sample of VASP's projections, those of the highest filled band at the first k-point. The atoms are 2 N, 6 O, 2 Na, in that order.

```
ENCUT = 500
ISMEAR = 0
SIGMA = 0.03
METAGGA = LAK
LORBIT = 1
RWIGS = 0.85 0.85 1.45

       N       E                     dE             d eps       ncg     rms          rms(c)
DAV:   6    -0.571972058357E+02    0.34438E-04   -0.47458E-05  7392   0.772E-02    0.746E-03
DAV:   7    -0.571972012274E+02    0.46083E-05   -0.63693E-06  4271   0.282E-02
   1 F= -.57197201E+02 E0= -.57197201E+02  d E =-.805523E-34

band    30 # energy   -0.07646743 # occ.  2.00000000
ion      s     py     pz     px    dxy    dyz    dz2    dxz  x2-y2    tot
    1  0.000  0.000  0.001  0.000  0.000  0.000  0.000  0.000  0.000  0.001
    2  0.000  0.000  0.001  0.000  0.000  0.000  0.000  0.000  0.000  0.001
    3  0.000  0.120  0.000  0.000  0.000  0.000  0.000  0.000  0.000  0.121
    4  0.000  0.030  0.000  0.090  0.000  0.000  0.000  0.000  0.000  0.121
    5  0.000  0.030  0.000  0.090  0.000  0.000  0.000  0.000  0.000  0.121
    6  0.000  0.120  0.000  0.000  0.000  0.000  0.000  0.000  0.000  0.121
    7  0.000  0.030  0.000  0.090  0.000  0.000  0.000  0.000  0.000  0.121
    8  0.000  0.030  0.000  0.090  0.000  0.000  0.000  0.000  0.000  0.121
    9  0.000  0.000  0.013  0.000  0.000  0.000  0.000  0.000  0.000  0.013
   10  0.000  0.000  0.013  0.000  0.000  0.000  0.000  0.000  0.000  0.013
tot    0.000  0.361  0.030  0.361  0.000  0.000  0.000  0.000  0.000  0.752
```

The filled states of r²SCAN, per eV and atom, summed from VASP's projections with a Gaussian of standard deviation 0.15 eV, and the two spectra in barns per eV and atom, are below. Rows with next to no filled states are left out.

| Binding energy (eV) | N s | N p | N d | O s | O p | O d | Na s | Na p | Na d | At 1.5 keV | At 6 keV |
| --- | --- | --- | --- | --- | --- | --- | --- | --- | --- | --- | --- |
| -0.4 | 0.000 | 0.000 | 0.000 | 0.000 | 0.007 | 0.000 | 0.000 | 0.000 | 0.000 | 5.87 | 0.0305 |
| -0.2 | 0.000 | 0.000 | 0.000 | 0.000 | 0.134 | 0.000 | 0.000 | 0.002 | 0.002 | 18.4 | 0.0969 |
| 0.0 | 0.000 | 0.000 | 0.000 | 0.000 | 0.544 | 0.000 | 0.002 | 0.007 | 0.006 | 32.9 | 0.178 |
| 0.2 | 0.000 | 0.000 | 0.000 | 0.000 | 0.547 | 0.000 | 0.004 | 0.007 | 0.005 | 34.8 | 0.195 |
| 0.4 | 0.000 | 0.000 | 0.000 | 0.000 | 0.216 | 0.000 | 0.004 | 0.003 | 0.001 | 22.7 | 0.134 |
| 0.6 | 0.000 | 0.000 | 0.000 | 0.000 | 0.045 | 0.000 | 0.001 | 0.001 | 0.000 | 10.4 | 0.0645 |
| 0.8 | 0.000 | 0.000 | 0.000 | 0.000 | 0.013 | 0.000 | 0.000 | 0.000 | 0.000 | 8.12 | 0.0458 |
| 1.0 | 0.000 | 0.000 | 0.004 | 0.000 | 0.128 | 0.000 | 0.000 | 0.001 | 0.001 | 18.1 | 0.094 |
| 1.2 | 0.000 | 0.001 | 0.014 | 0.001 | 0.484 | 0.001 | 0.000 | 0.002 | 0.003 | 35.2 | 0.182 |
| 1.4 | 0.000 | 0.003 | 0.019 | 0.001 | 0.663 | 0.001 | 0.001 | 0.004 | 0.005 | 48.6 | 0.254 |
| 1.6 | 0.000 | 0.003 | 0.019 | 0.001 | 0.618 | 0.001 | 0.001 | 0.005 | 0.007 | 56.3 | 0.299 |
| 1.8 | 0.000 | 0.005 | 0.025 | 0.001 | 0.730 | 0.001 | 0.002 | 0.010 | 0.009 | 64.9 | 0.358 |
| 2.0 | 0.000 | 0.010 | 0.037 | 0.001 | 0.901 | 0.002 | 0.005 | 0.016 | 0.009 | 74.6 | 0.438 |
| 2.2 | 0.000 | 0.012 | 0.046 | 0.002 | 0.989 | 0.002 | 0.011 | 0.019 | 0.008 | 74.9 | 0.477 |
| 2.4 | 0.000 | 0.007 | 0.032 | 0.003 | 0.668 | 0.001 | 0.015 | 0.012 | 0.005 | 57.6 | 0.401 |
| 2.6 | 0.000 | 0.002 | 0.011 | 0.001 | 0.223 | 0.000 | 0.008 | 0.003 | 0.002 | 30.9 | 0.233 |
| 2.8 | 0.000 | 0.000 | 0.001 | 0.000 | 0.023 | 0.000 | 0.001 | 0.000 | 0.000 | 10.8 | 0.0869 |
| 3.0 | 0.000 | 0.000 | 0.000 | 0.000 | 0.000 | 0.000 | 0.000 | 0.000 | 0.000 | 2.33 | 0.0195 |
| 6.8 | 0.000 | 0.001 | 0.000 | 0.000 | 0.001 | 0.000 | 0.000 | 0.000 | 0.000 | 20 | 0.321 |
| 7.0 | 0.000 | 0.031 | 0.000 | 0.017 | 0.057 | 0.002 | 0.000 | 0.001 | 0.001 | 80.9 | 1.3 |
| 7.2 | 0.000 | 0.244 | 0.000 | 0.137 | 0.456 | 0.013 | 0.003 | 0.008 | 0.005 | 185 | 2.96 |
| 7.4 | 0.000 | 0.447 | 0.000 | 0.255 | 0.846 | 0.024 | 0.008 | 0.015 | 0.009 | 242 | 3.86 |
| 7.6 | 0.000 | 0.279 | 0.000 | 0.121 | 0.453 | 0.014 | 0.006 | 0.007 | 0.004 | 190 | 2.96 |
| 7.8 | 0.001 | 0.242 | 0.000 | 0.026 | 0.242 | 0.010 | 0.002 | 0.002 | 0.002 | 102 | 1.46 |
| 8.0 | 0.001 | 0.233 | 0.000 | 0.012 | 0.210 | 0.010 | 0.001 | 0.003 | 0.002 | 47.1 | 0.568 |
| 8.2 | 0.000 | 0.100 | 0.000 | 0.003 | 0.088 | 0.004 | 0.000 | 0.001 | 0.001 | 21 | 0.213 |
| 8.4 | 0.000 | 0.017 | 0.000 | 0.000 | 0.015 | 0.001 | 0.000 | 0.000 | 0.000 | 7.46 | 0.0677 |
| 8.6 | 0.000 | 0.001 | 0.000 | 0.000 | 0.001 | 0.000 | 0.000 | 0.000 | 0.000 | 1.77 | 0.015 |
| 9.4 | 0.002 | 0.000 | 0.000 | 0.004 | 0.003 | 0.000 | 0.000 | 0.000 | 0.000 | 56.7 | 1.05 |
| 9.6 | 0.036 | 0.000 | 0.000 | 0.075 | 0.056 | 0.002 | 0.000 | 0.002 | 0.002 | 169 | 3.13 |
| 9.8 | 0.131 | 0.001 | 0.000 | 0.270 | 0.203 | 0.008 | 0.002 | 0.007 | 0.005 | 285 | 5.29 |
| 10.0 | 0.117 | 0.002 | 0.000 | 0.239 | 0.182 | 0.007 | 0.004 | 0.007 | 0.003 | 282 | 5.23 |
| 10.2 | 0.042 | 0.001 | 0.000 | 0.081 | 0.064 | 0.003 | 0.003 | 0.002 | 0.001 | 169 | 3.13 |
| 10.4 | 0.007 | 0.000 | 0.000 | 0.014 | 0.011 | 0.000 | 0.001 | 0.000 | 0.000 | 63.6 | 1.18 |
| 10.6 | 0.000 | 0.000 | 0.000 | 0.001 | 0.001 | 0.000 | 0.000 | 0.000 | 0.000 | 15.4 | 0.286 |
| 20.4 | 0.000 | 0.004 | 0.000 | 0.011 | 0.001 | 0.000 | 0.000 | 0.006 | 0.000 | 142 | 2.43 |
| 20.6 | 0.000 | 0.079 | 0.005 | 0.205 | 0.025 | 0.003 | 0.000 | 0.114 | 0.000 | 438 | 7.43 |
| 20.8 | 0.000 | 0.310 | 0.019 | 0.803 | 0.097 | 0.010 | 0.001 | 0.405 | 0.001 | 793 | 13.1 |
| 21.0 | 0.000 | 0.280 | 0.018 | 0.733 | 0.086 | 0.009 | 0.001 | 0.485 | 0.001 | 968 | 14.4 |
| 21.2 | 0.001 | 0.086 | 0.005 | 0.235 | 0.026 | 0.003 | 0.000 | 1.446 | 0.000 | 1000 | 12.1 |
| 21.4 | 0.001 | 0.089 | 0.006 | 0.266 | 0.024 | 0.003 | 0.000 | 2.328 | 0.000 | 937 | 9.71 |
| 21.6 | 0.000 | 0.062 | 0.004 | 0.186 | 0.016 | 0.002 | 0.000 | 1.023 | 0.000 | 637 | 6.43 |
| 21.8 | 0.000 | 0.009 | 0.001 | 0.027 | 0.002 | 0.000 | 0.000 | 0.118 | 0.000 | 267 | 2.77 |
| 22.0 | 0.000 | 0.000 | 0.000 | 0.001 | 0.000 | 0.000 | 0.000 | 0.003 | 0.000 | 65.2 | 0.698 |
| 26.4 | 0.004 | 0.000 | 0.000 | 0.004 | 0.001 | 0.000 | 0.000 | 0.000 | 0.000 | 90.9 | 1.69 |
| 26.6 | 0.098 | 0.000 | 0.002 | 0.089 | 0.025 | 0.003 | 0.000 | 0.000 | 0.000 | 276 | 5.15 |
| 26.8 | 0.408 | 0.000 | 0.007 | 0.370 | 0.105 | 0.013 | 0.000 | 0.001 | 0.000 | 456 | 8.5 |
| 27.0 | 0.298 | 0.000 | 0.005 | 0.270 | 0.077 | 0.010 | 0.000 | 0.001 | 0.000 | 408 | 7.61 |
| 27.2 | 0.038 | 0.000 | 0.001 | 0.035 | 0.010 | 0.001 | 0.000 | 0.000 | 0.000 | 199 | 3.7 |
| 27.4 | 0.001 | 0.000 | 0.000 | 0.001 | 0.000 | 0.000 | 0.000 | 0.000 | 0.000 | 52.4 | 0.977 |

The peaks at 1.5 keV are below. A peak's place in LAK is the energy that has the same share of the electrons above it.

| Phase | Binding energy (eV) | In LAK (eV) | Height (b/eV per atom) | Made of |
| --- | --- | --- | --- | --- |
| NaNO3 | 0.1 ± <0.1 | 0.1 | 36.1 | O p 96% |
| NaNO3 | 2.1 ± <0.1 | 2.1 | 76.7 | O p 91% |
| NaNO3 | 7.4 ± 0.1 | 7.5 | 242 | O s 74%, O p 19% |
| NaNO3 | 9.9 ± 0.3 | 10.2 | 303 | O s 71%, N s 24% |
| NaNO3 | 21.2 ± 0.2 | 21.4 | 1000 | Na p 56%, O s 43% |
| NaNO3 | 26.9 ± 0.4 | 27.3 | 466 | O s 56%, N s 43% |

### HgN2O6, a competing phase

In r²SCAN, on a 4×4×2 mesh, the highest filled level is at 1.2570 eV. The settings and the last cycles are below, and then, as a sample of VASP's projections, those of the highest filled band at the first k-point. The atoms are 16 N, 48 O, 8 Hg, in that order.

```
ENCUT = 500
ISMEAR = 0
SIGMA = 0.03
METAGGA = R2SCAN
LORBIT = 1
RWIGS = 0.85 0.85 1.32

       N       E                     dE             d eps       ncg     rms          rms(c)
DAV:   6    -0.853022451203E+03    0.10055E-03   -0.46571E-03 16776   0.196E-01    0.634E-02
DAV:   7    -0.853022497352E+03   -0.46149E-04   -0.21184E-04 10280   0.635E-02
   1 F= -.85302250E+03 E0= -.85302250E+03  d E =-.226760E-35

band   264 # energy    1.25401750 # occ.  2.00000000
ion      s     py     pz     px    dxy    dyz    dz2    dxz  x2-y2  fy3x2   fxyz   fyz2    fz3   fxz2   fzx2    fx3    tot
    1  0.000  0.000  0.000  0.000  0.000  0.000  0.000  0.000  0.000  0.000  0.000  0.000  0.000  0.000  0.000  0.000  0.000
    2  0.000  0.000  0.000  0.000  0.000  0.000  0.000  0.000  0.000  0.000  0.000  0.000  0.000  0.000  0.000  0.000  0.000
    3  0.000  0.000  0.000  0.000  0.000  0.000  0.000  0.000  0.000  0.000  0.000  0.000  0.000  0.000  0.000  0.000  0.000
    4  0.000  0.000  0.000  0.000  0.000  0.000  0.000  0.000  0.000  0.000  0.000  0.000  0.000  0.000  0.000  0.000  0.000
    5  0.000  0.000  0.000  0.000  0.000  0.000  0.000  0.000  0.000  0.000  0.000  0.000  0.000  0.000  0.000  0.000  0.000
    6  0.000  0.000  0.000  0.000  0.000  0.000  0.000  0.000  0.000  0.000  0.000  0.000  0.000  0.000  0.000  0.000  0.001
    7  0.000  0.000  0.000  0.000  0.000  0.000  0.000  0.000  0.000  0.000  0.000  0.000  0.000  0.000  0.000  0.000  0.001
    8  0.000  0.000  0.000  0.000  0.000  0.000  0.000  0.000  0.000  0.000  0.000  0.000  0.000  0.000  0.000  0.000  0.001
    9  0.000  0.000  0.000  0.000  0.000  0.000  0.000  0.000  0.000  0.000  0.000  0.000  0.000  0.000  0.000  0.000  0.001
   10  0.000  0.000  0.000  0.000  0.000  0.000  0.000  0.000  0.000  0.000  0.000  0.000  0.000  0.000  0.000  0.000  0.000
   11  0.000  0.000  0.000  0.000  0.000  0.000  0.000  0.000  0.000  0.000  0.000  0.000  0.000  0.000  0.000  0.000  0.000
   12  0.000  0.000  0.000  0.000  0.000  0.000  0.000  0.000  0.000  0.000  0.000  0.000  0.000  0.000  0.000  0.000  0.000
   13  0.000  0.000  0.000  0.000  0.000  0.000  0.000  0.000  0.000  0.000  0.000  0.000  0.000  0.000  0.000  0.000  0.001
   14  0.000  0.000  0.000  0.000  0.000  0.000  0.000  0.000  0.000  0.000  0.000  0.000  0.000  0.000  0.000  0.000  0.001
   15  0.000  0.000  0.000  0.000  0.000  0.000  0.000  0.000  0.000  0.000  0.000  0.000  0.000  0.000  0.000  0.000  0.001
   16  0.000  0.000  0.000  0.000  0.000  0.000  0.000  0.000  0.000  0.000  0.000  0.000  0.000  0.000  0.000  0.000  0.001
   17  0.000  0.012  0.001  0.014  0.000  0.000  0.000  0.000  0.000  0.000  0.000  0.000  0.000  0.000  0.000  0.000  0.027
   18  0.000  0.000  0.003  0.005  0.000  0.000  0.000  0.000  0.000  0.000  0.000  0.000  0.000  0.000  0.000  0.000  0.008
   19  0.000  0.000  0.003  0.005  0.000  0.000  0.000  0.000  0.000  0.000  0.000  0.000  0.000  0.000  0.000  0.000  0.008
   20  0.000  0.000  0.003  0.005  0.000  0.000  0.000  0.000  0.000  0.000  0.000  0.000  0.000  0.000  0.000  0.000  0.008
   21  0.000  0.006  0.004  0.000  0.000  0.000  0.000  0.000  0.000  0.000  0.000  0.000  0.000  0.000  0.000  0.000  0.010
   22  0.000  0.006  0.004  0.000  0.000  0.000  0.000  0.000  0.000  0.000  0.000  0.000  0.000  0.000  0.000  0.000  0.010
   23  0.000  0.006  0.004  0.000  0.000  0.000  0.000  0.000  0.000  0.000  0.000  0.000  0.000  0.000  0.000  0.000  0.010
   24  0.000  0.006  0.004  0.000  0.000  0.000  0.000  0.000  0.000  0.000  0.000  0.000  0.000  0.000  0.000  0.000  0.010
   25  0.000  0.003  0.000  0.001  0.000  0.000  0.000  0.000  0.000  0.000  0.000  0.000  0.000  0.000  0.000  0.000  0.004
   26  0.000  0.003  0.000  0.001  0.000  0.000  0.000  0.000  0.000  0.000  0.000  0.000  0.000  0.000  0.000  0.000  0.004
   27  0.000  0.003  0.000  0.001  0.000  0.000  0.000  0.000  0.000  0.000  0.000  0.000  0.000  0.000  0.000  0.000  0.004
   28  0.000  0.003  0.000  0.001  0.000  0.000  0.000  0.000  0.000  0.000  0.000  0.000  0.000  0.000  0.000  0.000  0.004
   29  0.000  0.005  0.000  0.030  0.000  0.000  0.000  0.000  0.000  0.000  0.000  0.000  0.000  0.000  0.000  0.000  0.036
   30  0.000  0.005  0.000  0.030  0.000  0.000  0.000  0.000  0.000  0.000  0.000  0.000  0.000  0.000  0.000  0.000  0.036
   31  0.000  0.005  0.000  0.030  0.000  0.000  0.000  0.000  0.000  0.000  0.000  0.000  0.000  0.000  0.000  0.000  0.036
   32  0.000  0.005  0.000  0.030  0.000  0.000  0.000  0.000  0.000  0.000  0.000  0.000  0.000  0.000  0.000  0.000  0.036
   33  0.000  0.001  0.010  0.005  0.000  0.000  0.000  0.000  0.000  0.000  0.000  0.000  0.000  0.000  0.000  0.000  0.016
   34  0.000  0.001  0.010  0.005  0.000  0.000  0.000  0.000  0.000  0.000  0.000  0.000  0.000  0.000  0.000  0.000  0.016
   35  0.000  0.001  0.010  0.005  0.000  0.000  0.000  0.000  0.000  0.000  0.000  0.000  0.000  0.000  0.000  0.000  0.016
   36  0.000  0.001  0.010  0.005  0.000  0.000  0.000  0.000  0.000  0.000  0.000  0.000  0.000  0.000  0.000  0.000  0.016
   37  0.000  0.010  0.017  0.002  0.000  0.000  0.000  0.000  0.000  0.000  0.000  0.000  0.000  0.000  0.000  0.000  0.028
   38  0.000  0.010  0.017  0.002  0.000  0.000  0.000  0.000  0.000  0.000  0.000  0.000  0.000  0.000  0.000  0.000  0.028
   39  0.000  0.010  0.017  0.002  0.000  0.000  0.000  0.000  0.000  0.000  0.000  0.000  0.000  0.000  0.000  0.000  0.028
   40  0.000  0.010  0.017  0.002  0.000  0.000  0.000  0.000  0.000  0.000  0.000  0.000  0.000  0.000  0.000  0.000  0.028
   41  0.000  0.000  0.001  0.001  0.000  0.000  0.000  0.000  0.000  0.000  0.000  0.000  0.000  0.000  0.000  0.000  0.002
   42  0.000  0.001  0.001  0.000  0.000  0.000  0.000  0.000  0.000  0.000  0.000  0.000  0.000  0.000  0.000  0.000  0.002
   43  0.000  0.001  0.001  0.000  0.000  0.000  0.000  0.000  0.000  0.000  0.000  0.000  0.000  0.000  0.000  0.000  0.002
   44  0.000  0.001  0.001  0.000  0.000  0.000  0.000  0.000  0.000  0.000  0.000  0.000  0.000  0.000  0.000  0.000  0.002
   45  0.000  0.012  0.001  0.014  0.000  0.000  0.000  0.000  0.000  0.000  0.000  0.000  0.000  0.000  0.000  0.000  0.027
   46  0.000  0.012  0.001  0.014  0.000  0.000  0.000  0.000  0.000  0.000  0.000  0.000  0.000  0.000  0.000  0.000  0.027
   47  0.000  0.000  0.003  0.005  0.000  0.000  0.000  0.000  0.000  0.000  0.000  0.000  0.000  0.000  0.000  0.000  0.008
   48  0.000  0.012  0.001  0.014  0.000  0.000  0.000  0.000  0.000  0.000  0.000  0.000  0.000  0.000  0.000  0.000  0.027
   49  0.000  0.000  0.014  0.006  0.000  0.000  0.000  0.000  0.000  0.000  0.000  0.000  0.000  0.000  0.000  0.000  0.020
   50  0.000  0.000  0.014  0.006  0.000  0.000  0.000  0.000  0.000  0.000  0.000  0.000  0.000  0.000  0.000  0.000  0.020
   51  0.000  0.000  0.014  0.006  0.000  0.000  0.000  0.000  0.000  0.000  0.000  0.000  0.000  0.000  0.000  0.000  0.020
   52  0.000  0.000  0.014  0.006  0.000  0.000  0.000  0.000  0.000  0.000  0.000  0.000  0.000  0.000  0.000  0.000  0.020
   53  0.000  0.011  0.007  0.001  0.000  0.000  0.000  0.000  0.000  0.000  0.000  0.000  0.000  0.000  0.000  0.000  0.019
   54  0.000  0.011  0.007  0.001  0.000  0.000  0.000  0.000  0.000  0.000  0.000  0.000  0.000  0.000  0.000  0.000  0.019
   55  0.000  0.001  0.000  0.003  0.000  0.000  0.000  0.000  0.000  0.000  0.000  0.000  0.000  0.000  0.000  0.000  0.004
   56  0.000  0.011  0.007  0.001  0.000  0.000  0.000  0.000  0.000  0.000  0.000  0.000  0.000  0.000  0.000  0.000  0.019
   57  0.000  0.001  0.001  0.000  0.000  0.000  0.000  0.000  0.000  0.000  0.000  0.000  0.000  0.000  0.000  0.000  0.002
   58  0.000  0.000  0.001  0.001  0.000  0.000  0.000  0.000  0.000  0.000  0.000  0.000  0.000  0.000  0.000  0.000  0.002
   59  0.000  0.000  0.001  0.001  0.000  0.000  0.000  0.000  0.000  0.000  0.000  0.000  0.000  0.000  0.000  0.000  0.002
   60  0.000  0.000  0.001  0.001  0.000  0.000  0.000  0.000  0.000  0.000  0.000  0.000  0.000  0.000  0.000  0.000  0.002
   61  0.000  0.001  0.000  0.003  0.000  0.000  0.000  0.000  0.000  0.000  0.000  0.000  0.000  0.000  0.000  0.000  0.004
   62  0.000  0.001  0.000  0.003  0.000  0.000  0.000  0.000  0.000  0.000  0.000  0.000  0.000  0.000  0.000  0.000  0.004
   63  0.000  0.001  0.000  0.003  0.000  0.000  0.000  0.000  0.000  0.000  0.000  0.000  0.000  0.000  0.000  0.000  0.004
   64  0.000  0.011  0.007  0.001  0.000  0.000  0.000  0.000  0.000  0.000  0.000  0.000  0.000  0.000  0.000  0.000  0.019
   65  0.000  0.000  0.000  0.000  0.008  0.001  0.009  0.000  0.001  0.000  0.000  0.000  0.000  0.000  0.000  0.000  0.019
   66  0.000  0.000  0.000  0.000  0.008  0.001  0.009  0.000  0.001  0.000  0.000  0.000  0.000  0.000  0.000  0.000  0.019
   67  0.000  0.000  0.000  0.000  0.008  0.001  0.009  0.000  0.001  0.000  0.000  0.000  0.000  0.000  0.000  0.000  0.019
   68  0.000  0.000  0.000  0.000  0.008  0.001  0.009  0.000  0.001  0.000  0.000  0.000  0.000  0.000  0.000  0.000  0.019
   69  0.000  0.000  0.000  0.000  0.000  0.003  0.000  0.003  0.000  0.000  0.000  0.000  0.000  0.000  0.000  0.000  0.007
   70  0.000  0.000  0.000  0.000  0.000  0.003  0.000  0.003  0.000  0.000  0.000  0.000  0.000  0.000  0.000  0.000  0.007
   71  0.000  0.000  0.000  0.000  0.000  0.003  0.000  0.003  0.000  0.000  0.000  0.000  0.000  0.000  0.000  0.000  0.007
   72  0.000  0.000  0.000  0.000  0.000  0.003  0.000  0.003  0.000  0.000  0.000  0.000  0.000  0.000  0.000  0.000  0.007
tot    0.001  0.201  0.235  0.267  0.032  0.016  0.035  0.014  0.006  0.002  0.002  0.001  0.001  0.003  0.003  0.001  0.818
```

In LAK, on a 4×4×2 mesh, the highest filled level is at 1.2825 eV. The settings and the last cycles are below, and then, as a sample of VASP's projections, those of the highest filled band at the first k-point. The atoms are 16 N, 48 O, 8 Hg, in that order.

```
ENCUT = 500
ISMEAR = 0
SIGMA = 0.03
METAGGA = LAK
LORBIT = 1
RWIGS = 0.85 0.85 1.32

       N       E                     dE             d eps       ncg     rms          rms(c)
DAV:   7     0.776115345774E+02   -0.21395E-03   -0.13417E-04  8344   0.561E-02    0.350E-02
DAV:   8     0.776115285986E+02   -0.59788E-05   -0.60409E-05  8120   0.416E-02
   1 F= 0.77611529E+02 E0= 0.77611529E+02  d E =-.144000E-50

band   264 # energy    1.28059373 # occ.  2.00000000
ion      s     py     pz     px    dxy    dyz    dz2    dxz  x2-y2  fy3x2   fxyz   fyz2    fz3   fxz2   fzx2    fx3    tot
    1  0.000  0.000  0.000  0.000  0.000  0.000  0.000  0.000  0.000  0.000  0.000  0.000  0.000  0.000  0.000  0.000  0.000
    2  0.000  0.000  0.000  0.000  0.000  0.000  0.000  0.000  0.000  0.000  0.000  0.000  0.000  0.000  0.000  0.000  0.000
    3  0.000  0.000  0.000  0.000  0.000  0.000  0.000  0.000  0.000  0.000  0.000  0.000  0.000  0.000  0.000  0.000  0.000
    4  0.000  0.000  0.000  0.000  0.000  0.000  0.000  0.000  0.000  0.000  0.000  0.000  0.000  0.000  0.000  0.000  0.000
    5  0.000  0.000  0.000  0.000  0.000  0.000  0.000  0.000  0.000  0.000  0.000  0.000  0.000  0.000  0.000  0.000  0.000
    6  0.000  0.000  0.000  0.000  0.000  0.000  0.000  0.000  0.000  0.000  0.000  0.000  0.000  0.000  0.000  0.000  0.001
    7  0.000  0.000  0.000  0.000  0.000  0.000  0.000  0.000  0.000  0.000  0.000  0.000  0.000  0.000  0.000  0.000  0.001
    8  0.000  0.000  0.000  0.000  0.000  0.000  0.000  0.000  0.000  0.000  0.000  0.000  0.000  0.000  0.000  0.000  0.001
    9  0.000  0.000  0.000  0.000  0.000  0.000  0.000  0.000  0.000  0.000  0.000  0.000  0.000  0.000  0.000  0.000  0.001
   10  0.000  0.000  0.000  0.000  0.000  0.000  0.000  0.000  0.000  0.000  0.000  0.000  0.000  0.000  0.000  0.000  0.000
   11  0.000  0.000  0.000  0.000  0.000  0.000  0.000  0.000  0.000  0.000  0.000  0.000  0.000  0.000  0.000  0.000  0.000
   12  0.000  0.000  0.000  0.000  0.000  0.000  0.000  0.000  0.000  0.000  0.000  0.000  0.000  0.000  0.000  0.000  0.000
   13  0.000  0.000  0.000  0.000  0.000  0.000  0.000  0.000  0.000  0.000  0.000  0.000  0.000  0.000  0.000  0.000  0.001
   14  0.000  0.000  0.000  0.000  0.000  0.000  0.000  0.000  0.000  0.000  0.000  0.000  0.000  0.000  0.000  0.000  0.001
   15  0.000  0.000  0.000  0.000  0.000  0.000  0.000  0.000  0.000  0.000  0.000  0.000  0.000  0.000  0.000  0.000  0.001
   16  0.000  0.000  0.000  0.000  0.000  0.000  0.000  0.000  0.000  0.000  0.000  0.000  0.000  0.000  0.000  0.000  0.001
   17  0.000  0.011  0.001  0.014  0.000  0.000  0.000  0.000  0.000  0.000  0.000  0.000  0.000  0.000  0.000  0.000  0.026
   18  0.000  0.000  0.003  0.005  0.000  0.000  0.000  0.000  0.000  0.000  0.000  0.000  0.000  0.000  0.000  0.000  0.008
   19  0.000  0.000  0.003  0.005  0.000  0.000  0.000  0.000  0.000  0.000  0.000  0.000  0.000  0.000  0.000  0.000  0.008
   20  0.000  0.000  0.003  0.005  0.000  0.000  0.000  0.000  0.000  0.000  0.000  0.000  0.000  0.000  0.000  0.000  0.008
   21  0.000  0.005  0.004  0.000  0.000  0.000  0.000  0.000  0.000  0.000  0.000  0.000  0.000  0.000  0.000  0.000  0.009
   22  0.000  0.005  0.004  0.000  0.000  0.000  0.000  0.000  0.000  0.000  0.000  0.000  0.000  0.000  0.000  0.000  0.009
   23  0.000  0.005  0.004  0.000  0.000  0.000  0.000  0.000  0.000  0.000  0.000  0.000  0.000  0.000  0.000  0.000  0.009
   24  0.000  0.005  0.004  0.000  0.000  0.000  0.000  0.000  0.000  0.000  0.000  0.000  0.000  0.000  0.000  0.000  0.009
   25  0.000  0.003  0.000  0.001  0.000  0.000  0.000  0.000  0.000  0.000  0.000  0.000  0.000  0.000  0.000  0.000  0.004
   26  0.000  0.003  0.000  0.001  0.000  0.000  0.000  0.000  0.000  0.000  0.000  0.000  0.000  0.000  0.000  0.000  0.004
   27  0.000  0.003  0.000  0.001  0.000  0.000  0.000  0.000  0.000  0.000  0.000  0.000  0.000  0.000  0.000  0.000  0.004
   28  0.000  0.003  0.000  0.001  0.000  0.000  0.000  0.000  0.000  0.000  0.000  0.000  0.000  0.000  0.000  0.000  0.004
   29  0.000  0.005  0.000  0.032  0.000  0.000  0.000  0.000  0.000  0.000  0.000  0.000  0.000  0.000  0.000  0.000  0.037
   30  0.000  0.005  0.000  0.032  0.000  0.000  0.000  0.000  0.000  0.000  0.000  0.000  0.000  0.000  0.000  0.000  0.037
   31  0.000  0.005  0.000  0.032  0.000  0.000  0.000  0.000  0.000  0.000  0.000  0.000  0.000  0.000  0.000  0.000  0.037
   32  0.000  0.005  0.000  0.032  0.000  0.000  0.000  0.000  0.000  0.000  0.000  0.000  0.000  0.000  0.000  0.000  0.037
   33  0.000  0.001  0.010  0.005  0.000  0.000  0.000  0.000  0.000  0.000  0.000  0.000  0.000  0.000  0.000  0.000  0.016
   34  0.000  0.001  0.010  0.005  0.000  0.000  0.000  0.000  0.000  0.000  0.000  0.000  0.000  0.000  0.000  0.000  0.016
   35  0.000  0.001  0.010  0.005  0.000  0.000  0.000  0.000  0.000  0.000  0.000  0.000  0.000  0.000  0.000  0.000  0.016
   36  0.000  0.001  0.010  0.005  0.000  0.000  0.000  0.000  0.000  0.000  0.000  0.000  0.000  0.000  0.000  0.000  0.016
   37  0.000  0.010  0.018  0.002  0.000  0.000  0.000  0.000  0.000  0.000  0.000  0.000  0.000  0.000  0.000  0.000  0.030
   38  0.000  0.010  0.018  0.002  0.000  0.000  0.000  0.000  0.000  0.000  0.000  0.000  0.000  0.000  0.000  0.000  0.030
   39  0.000  0.010  0.018  0.002  0.000  0.000  0.000  0.000  0.000  0.000  0.000  0.000  0.000  0.000  0.000  0.000  0.030
   40  0.000  0.010  0.018  0.002  0.000  0.000  0.000  0.000  0.000  0.000  0.000  0.000  0.000  0.000  0.000  0.000  0.030
   41  0.000  0.000  0.001  0.001  0.000  0.000  0.000  0.000  0.000  0.000  0.000  0.000  0.000  0.000  0.000  0.000  0.002
   42  0.000  0.001  0.001  0.000  0.000  0.000  0.000  0.000  0.000  0.000  0.000  0.000  0.000  0.000  0.000  0.000  0.002
   43  0.000  0.001  0.001  0.000  0.000  0.000  0.000  0.000  0.000  0.000  0.000  0.000  0.000  0.000  0.000  0.000  0.002
   44  0.000  0.001  0.001  0.000  0.000  0.000  0.000  0.000  0.000  0.000  0.000  0.000  0.000  0.000  0.000  0.000  0.002
   45  0.000  0.011  0.001  0.014  0.000  0.000  0.000  0.000  0.000  0.000  0.000  0.000  0.000  0.000  0.000  0.000  0.026
   46  0.000  0.011  0.001  0.014  0.000  0.000  0.000  0.000  0.000  0.000  0.000  0.000  0.000  0.000  0.000  0.000  0.026
   47  0.000  0.000  0.003  0.005  0.000  0.000  0.000  0.000  0.000  0.000  0.000  0.000  0.000  0.000  0.000  0.000  0.008
   48  0.000  0.011  0.001  0.014  0.000  0.000  0.000  0.000  0.000  0.000  0.000  0.000  0.000  0.000  0.000  0.000  0.026
   49  0.000  0.000  0.014  0.005  0.000  0.000  0.000  0.000  0.000  0.000  0.000  0.000  0.000  0.000  0.000  0.000  0.020
   50  0.000  0.000  0.014  0.005  0.000  0.000  0.000  0.000  0.000  0.000  0.000  0.000  0.000  0.000  0.000  0.000  0.020
   51  0.000  0.000  0.014  0.005  0.000  0.000  0.000  0.000  0.000  0.000  0.000  0.000  0.000  0.000  0.000  0.000  0.020
   52  0.000  0.000  0.014  0.005  0.000  0.000  0.000  0.000  0.000  0.000  0.000  0.000  0.000  0.000  0.000  0.000  0.020
   53  0.000  0.010  0.007  0.001  0.000  0.000  0.000  0.000  0.000  0.000  0.000  0.000  0.000  0.000  0.000  0.000  0.018
   54  0.000  0.010  0.007  0.001  0.000  0.000  0.000  0.000  0.000  0.000  0.000  0.000  0.000  0.000  0.000  0.000  0.018
   55  0.000  0.001  0.000  0.003  0.000  0.000  0.000  0.000  0.000  0.000  0.000  0.000  0.000  0.000  0.000  0.000  0.004
   56  0.000  0.010  0.007  0.001  0.000  0.000  0.000  0.000  0.000  0.000  0.000  0.000  0.000  0.000  0.000  0.000  0.018
   57  0.000  0.001  0.001  0.000  0.000  0.000  0.000  0.000  0.000  0.000  0.000  0.000  0.000  0.000  0.000  0.000  0.002
   58  0.000  0.000  0.001  0.001  0.000  0.000  0.000  0.000  0.000  0.000  0.000  0.000  0.000  0.000  0.000  0.000  0.002
   59  0.000  0.000  0.001  0.001  0.000  0.000  0.000  0.000  0.000  0.000  0.000  0.000  0.000  0.000  0.000  0.000  0.002
   60  0.000  0.000  0.001  0.001  0.000  0.000  0.000  0.000  0.000  0.000  0.000  0.000  0.000  0.000  0.000  0.000  0.002
   61  0.000  0.001  0.000  0.003  0.000  0.000  0.000  0.000  0.000  0.000  0.000  0.000  0.000  0.000  0.000  0.000  0.004
   62  0.000  0.001  0.000  0.003  0.000  0.000  0.000  0.000  0.000  0.000  0.000  0.000  0.000  0.000  0.000  0.000  0.004
   63  0.000  0.001  0.000  0.003  0.000  0.000  0.000  0.000  0.000  0.000  0.000  0.000  0.000  0.000  0.000  0.000  0.004
   64  0.000  0.010  0.007  0.001  0.000  0.000  0.000  0.000  0.000  0.000  0.000  0.000  0.000  0.000  0.000  0.000  0.018
   65  0.000  0.000  0.000  0.000  0.008  0.001  0.009  0.000  0.001  0.000  0.000  0.000  0.000  0.000  0.000  0.000  0.019
   66  0.000  0.000  0.000  0.000  0.008  0.001  0.009  0.000  0.001  0.000  0.000  0.000  0.000  0.000  0.000  0.000  0.019
   67  0.000  0.000  0.000  0.000  0.008  0.001  0.009  0.000  0.001  0.000  0.000  0.000  0.000  0.000  0.000  0.000  0.019
   68  0.000  0.000  0.000  0.000  0.008  0.001  0.009  0.000  0.001  0.000  0.000  0.000  0.000  0.000  0.000  0.000  0.019
   69  0.000  0.000  0.000  0.000  0.000  0.003  0.000  0.003  0.000  0.000  0.000  0.000  0.000  0.000  0.000  0.000  0.007
   70  0.000  0.000  0.000  0.000  0.000  0.003  0.000  0.003  0.000  0.000  0.000  0.000  0.000  0.000  0.000  0.000  0.007
   71  0.000  0.000  0.000  0.000  0.000  0.003  0.000  0.003  0.000  0.000  0.000  0.000  0.000  0.000  0.000  0.000  0.007
   72  0.000  0.000  0.000  0.000  0.000  0.003  0.000  0.003  0.000  0.000  0.000  0.000  0.000  0.000  0.000  0.000  0.007
tot    0.001  0.196  0.236  0.271  0.031  0.016  0.035  0.014  0.006  0.002  0.002  0.001  0.001  0.003  0.003  0.001  0.816
```

The filled states of r²SCAN, per eV and atom, summed from VASP's projections with a Gaussian of standard deviation 0.15 eV, and the two spectra in barns per eV and atom, are below. Rows with next to no filled states are left out.

| Binding energy (eV) | N s | N p | N d | N f | O s | O p | O d | Hg s | Hg p | Hg d | At 1.5 keV | At 6 keV |
| --- | --- | --- | --- | --- | --- | --- | --- | --- | --- | --- | --- | --- |
| -0.4 | 0.000 | 0.000 | 0.000 | 0.000 | 0.000 | 0.002 | 0.000 | 0.000 | 0.000 | 0.000 | 14.5 | 0.474 |
| -0.2 | 0.000 | 0.000 | 0.000 | 0.001 | 0.000 | 0.042 | 0.000 | 0.000 | 0.000 | 0.006 | 53.1 | 1.74 |
| 0.0 | 0.000 | 0.000 | 0.000 | 0.003 | 0.000 | 0.253 | 0.000 | 0.001 | 0.001 | 0.034 | 116 | 3.82 |
| 0.2 | 0.000 | 0.000 | 0.001 | 0.006 | 0.000 | 0.446 | 0.000 | 0.002 | 0.002 | 0.055 | 161 | 5.28 |
| 0.4 | 0.000 | 0.000 | 0.002 | 0.004 | 0.000 | 0.368 | 0.000 | 0.003 | 0.003 | 0.041 | 154 | 5.09 |
| 0.6 | 0.000 | 0.000 | 0.002 | 0.003 | 0.001 | 0.251 | 0.000 | 0.004 | 0.002 | 0.025 | 126 | 4.22 |
| 0.8 | 0.000 | 0.000 | 0.002 | 0.001 | 0.001 | 0.156 | 0.000 | 0.004 | 0.001 | 0.020 | 129 | 4.39 |
| 1.0 | 0.000 | 0.001 | 0.008 | 0.001 | 0.001 | 0.245 | 0.000 | 0.003 | 0.001 | 0.049 | 180 | 6.05 |
| 1.2 | 0.000 | 0.002 | 0.018 | 0.001 | 0.001 | 0.537 | 0.000 | 0.002 | 0.001 | 0.072 | 239 | 7.68 |
| 1.4 | 0.000 | 0.002 | 0.025 | 0.002 | 0.002 | 0.851 | 0.000 | 0.002 | 0.002 | 0.065 | 260 | 7.98 |
| 1.6 | 0.000 | 0.003 | 0.024 | 0.002 | 0.002 | 0.825 | 0.000 | 0.002 | 0.002 | 0.056 | 245 | 7.33 |
| 1.8 | 0.000 | 0.003 | 0.020 | 0.002 | 0.003 | 0.675 | 0.000 | 0.002 | 0.002 | 0.049 | 218 | 6.51 |
| 2.0 | 0.000 | 0.003 | 0.017 | 0.001 | 0.003 | 0.558 | 0.000 | 0.001 | 0.003 | 0.045 | 185 | 5.66 |
| 2.2 | 0.000 | 0.003 | 0.012 | 0.001 | 0.003 | 0.357 | 0.000 | 0.001 | 0.004 | 0.034 | 149 | 4.71 |
| 2.4 | 0.000 | 0.004 | 0.011 | 0.000 | 0.003 | 0.260 | 0.000 | 0.001 | 0.005 | 0.025 | 118 | 3.83 |
| 2.6 | 0.000 | 0.005 | 0.013 | 0.000 | 0.003 | 0.281 | 0.000 | 0.001 | 0.007 | 0.018 | 96.6 | 3.16 |
| 2.8 | 0.000 | 0.006 | 0.014 | 0.000 | 0.002 | 0.302 | 0.000 | 0.001 | 0.009 | 0.015 | 78.1 | 2.56 |
| 3.0 | 0.000 | 0.004 | 0.010 | 0.000 | 0.001 | 0.196 | 0.000 | 0.002 | 0.006 | 0.009 | 58.2 | 1.97 |
| 3.2 | 0.000 | 0.002 | 0.003 | 0.000 | 0.001 | 0.067 | 0.000 | 0.004 | 0.002 | 0.005 | 48.4 | 1.8 |
| 3.4 | 0.000 | 0.002 | 0.003 | 0.000 | 0.003 | 0.056 | 0.000 | 0.009 | 0.001 | 0.010 | 64.7 | 2.59 |
| 3.6 | 0.001 | 0.004 | 0.005 | 0.000 | 0.006 | 0.100 | 0.000 | 0.017 | 0.001 | 0.021 | 114 | 4.57 |
| 3.8 | 0.001 | 0.005 | 0.006 | 0.000 | 0.008 | 0.130 | 0.000 | 0.024 | 0.001 | 0.038 | 235 | 9.21 |
| 4.0 | 0.000 | 0.006 | 0.006 | 0.000 | 0.008 | 0.118 | 0.000 | 0.022 | 0.001 | 0.071 | 604 | 23 |
| 4.2 | 0.000 | 0.010 | 0.002 | 0.000 | 0.011 | 0.070 | 0.000 | 0.009 | 0.000 | 0.342 | 1420 | 53.4 |
| 4.4 | 0.001 | 0.020 | 0.001 | 0.000 | 0.021 | 0.087 | 0.000 | 0.005 | 0.000 | 0.927 | 2380 | 89.3 |
| 4.6 | 0.001 | 0.019 | 0.001 | 0.000 | 0.019 | 0.096 | 0.000 | 0.004 | 0.000 | 1.049 | 2790 | 105 |
| 4.8 | 0.001 | 0.014 | 0.004 | 0.000 | 0.015 | 0.118 | 0.000 | 0.004 | 0.000 | 0.788 | 2490 | 93.4 |
| 5.0 | 0.001 | 0.015 | 0.006 | 0.000 | 0.013 | 0.142 | 0.000 | 0.004 | 0.000 | 0.637 | 1820 | 68.3 |
| 5.2 | 0.000 | 0.007 | 0.003 | 0.000 | 0.006 | 0.069 | 0.000 | 0.001 | 0.000 | 0.284 | 1030 | 38.6 |
| 5.4 | 0.000 | 0.001 | 0.000 | 0.000 | 0.001 | 0.008 | 0.000 | 0.000 | 0.000 | 0.034 | 394 | 14.7 |
| 5.6 | 0.000 | 0.000 | 0.000 | 0.000 | 0.000 | 0.000 | 0.000 | 0.000 | 0.000 | 0.001 | 91.9 | 3.44 |
| 7.0 | 0.000 | 0.003 | 0.000 | 0.000 | 0.001 | 0.004 | 0.000 | 0.000 | 0.000 | 0.000 | 24.8 | 0.567 |
| 7.2 | 0.000 | 0.048 | 0.000 | 0.000 | 0.021 | 0.075 | 0.002 | 0.000 | 0.000 | 0.004 | 86.3 | 2.02 |
| 7.4 | 0.000 | 0.207 | 0.000 | 0.000 | 0.088 | 0.325 | 0.010 | 0.001 | 0.001 | 0.020 | 189 | 4.57 |
| 7.6 | 0.001 | 0.330 | 0.000 | 0.000 | 0.132 | 0.510 | 0.015 | 0.002 | 0.002 | 0.041 | 282 | 7.04 |
| 7.8 | 0.001 | 0.340 | 0.000 | 0.000 | 0.125 | 0.517 | 0.015 | 0.003 | 0.002 | 0.050 | 307 | 7.88 |
| 8.0 | 0.001 | 0.257 | 0.000 | 0.000 | 0.091 | 0.390 | 0.011 | 0.004 | 0.002 | 0.036 | 265 | 6.91 |
| 8.2 | 0.002 | 0.219 | 0.000 | 0.000 | 0.064 | 0.312 | 0.009 | 0.003 | 0.002 | 0.025 | 203 | 5.29 |
| 8.4 | 0.002 | 0.193 | 0.000 | 0.000 | 0.048 | 0.264 | 0.008 | 0.003 | 0.001 | 0.023 | 141 | 3.7 |
| 8.6 | 0.001 | 0.079 | 0.000 | 0.000 | 0.019 | 0.108 | 0.003 | 0.001 | 0.000 | 0.010 | 78.8 | 2.07 |
| 8.8 | 0.000 | 0.010 | 0.000 | 0.000 | 0.002 | 0.014 | 0.000 | 0.000 | 0.000 | 0.001 | 29.8 | 0.789 |
| 9.0 | 0.000 | 0.000 | 0.000 | 0.000 | 0.000 | 0.000 | 0.000 | 0.000 | 0.000 | 0.000 | 6.98 | 0.186 |
| 9.6 | 0.001 | 0.000 | 0.000 | 0.000 | 0.002 | 0.001 | 0.000 | 0.000 | 0.000 | 0.000 | 33.7 | 0.7 |
| 9.8 | 0.017 | 0.000 | 0.000 | 0.000 | 0.035 | 0.026 | 0.001 | 0.000 | 0.000 | 0.002 | 113 | 2.34 |
| 10.0 | 0.079 | 0.002 | 0.000 | 0.000 | 0.160 | 0.122 | 0.004 | 0.001 | 0.001 | 0.008 | 225 | 4.67 |
| 10.2 | 0.104 | 0.003 | 0.000 | 0.000 | 0.208 | 0.163 | 0.006 | 0.002 | 0.002 | 0.010 | 287 | 5.98 |
| 10.4 | 0.086 | 0.003 | 0.000 | 0.000 | 0.168 | 0.136 | 0.005 | 0.004 | 0.002 | 0.006 | 257 | 5.37 |
| 10.6 | 0.052 | 0.002 | 0.000 | 0.000 | 0.097 | 0.081 | 0.003 | 0.004 | 0.001 | 0.003 | 173 | 3.62 |
| 10.8 | 0.021 | 0.001 | 0.000 | 0.000 | 0.037 | 0.032 | 0.001 | 0.002 | 0.000 | 0.001 | 87.8 | 1.85 |
| 11.0 | 0.005 | 0.000 | 0.000 | 0.000 | 0.009 | 0.008 | 0.000 | 0.001 | 0.000 | 0.000 | 33.3 | 0.709 |
| 11.2 | 0.000 | 0.000 | 0.000 | 0.000 | 0.001 | 0.001 | 0.000 | 0.000 | 0.000 | 0.000 | 9.03 | 0.193 |
| 20.8 | 0.000 | 0.003 | 0.000 | 0.000 | 0.007 | 0.001 | 0.000 | 0.000 | 0.000 | 0.000 | 107 | 2.06 |
| 21.0 | 0.000 | 0.057 | 0.004 | 0.000 | 0.155 | 0.017 | 0.001 | 0.000 | 0.000 | 0.000 | 375 | 7.22 |
| 21.2 | 0.000 | 0.301 | 0.019 | 0.002 | 0.814 | 0.092 | 0.008 | 0.000 | 0.000 | 0.000 | 762 | 14.7 |
| 21.4 | 0.000 | 0.450 | 0.028 | 0.003 | 1.216 | 0.136 | 0.011 | 0.001 | 0.000 | 0.001 | 901 | 17.4 |
| 21.6 | 0.000 | 0.183 | 0.011 | 0.001 | 0.496 | 0.055 | 0.005 | 0.000 | 0.000 | 0.000 | 616 | 11.9 |
| 21.8 | 0.000 | 0.017 | 0.001 | 0.000 | 0.047 | 0.005 | 0.000 | 0.000 | 0.000 | 0.000 | 242 | 4.66 |
| 22.0 | 0.000 | 0.000 | 0.000 | 0.000 | 0.001 | 0.000 | 0.000 | 0.000 | 0.000 | 0.000 | 53.9 | 1.04 |
| 26.6 | 0.001 | 0.000 | 0.000 | 0.000 | 0.001 | 0.000 | 0.000 | 0.000 | 0.000 | 0.000 | 49.7 | 0.927 |
| 26.8 | 0.035 | 0.000 | 0.001 | 0.000 | 0.032 | 0.009 | 0.001 | 0.000 | 0.000 | 0.000 | 195 | 3.63 |
| 27.0 | 0.280 | 0.000 | 0.005 | 0.003 | 0.256 | 0.073 | 0.008 | 0.000 | 0.000 | 0.000 | 422 | 7.87 |
| 27.2 | 0.454 | 0.000 | 0.008 | 0.005 | 0.416 | 0.118 | 0.014 | 0.000 | 0.000 | 0.000 | 507 | 9.46 |
| 27.4 | 0.155 | 0.000 | 0.003 | 0.002 | 0.142 | 0.040 | 0.005 | 0.000 | 0.000 | 0.000 | 338 | 6.31 |
| 27.6 | 0.011 | 0.000 | 0.000 | 0.000 | 0.010 | 0.003 | 0.000 | 0.000 | 0.000 | 0.000 | 125 | 2.34 |

The peaks at 1.5 keV are below. A peak's place in LAK is the energy that has the same share of the electrons above it.

| Phase | Binding energy (eV) | In LAK (eV) | Height (b/eV per atom) | Made of |
| --- | --- | --- | --- | --- |
| HgN2O6 | 1.4 ± <0.1 | 1.4 | 260 | Hg d 75%, O p 23% |
| HgN2O6 | 4.6 ± <0.1 | 4.6 | 2790 | Hg d 99% |
| HgN2O6 | 7.8 ± 0.1 | 7.9 | 307 | Hg d 42%, O s 40%, O p 12% |
| HgN2O6 | 10.2 ± 0.2 | 10.4 | 287 | O s 64%, N s 22% |
| HgN2O6 | 21.4 ± 0.4 | 21.8 | 901 | O s 98% |
| HgN2O6 | 27.2 ± 0.4 | 27.6 | 507 | O s 56%, N s 43% |

### HgHNO4, a competing phase

In r²SCAN, on a 5×4×4 mesh, the highest filled level is at 1.3724 eV. The settings and the last cycles are below, and then, as a sample of VASP's projections, those of the highest filled band at the first k-point. The atoms are 4 H, 4 N, 16 O, 4 Hg, in that order.

```
ENCUT = 500
ISMEAR = 0
SIGMA = 0.03
METAGGA = R2SCAN
LORBIT = 1
RWIGS = 0.6 0.85 0.85 1.32

       N       E                     dE             d eps       ncg     rms          rms(c)
DAV:   6    -0.358212142183E+03   -0.77812E-04   -0.73621E-04 12024   0.133E-01    0.417E-02
DAV:   7    -0.358212164288E+03   -0.22105E-04   -0.34459E-05  6200   0.453E-02
   1 F= -.35821216E+03 E0= -.35821216E+03  d E =-.656760E-11

band   100 # energy    1.37239649 # occ.  2.00000000
ion      s     py     pz     px    dxy    dyz    dz2    dxz  x2-y2  fy3x2   fxyz   fyz2    fz3   fxz2   fzx2    fx3    tot
    1  0.000  0.000  0.000  0.001  0.000  0.000  0.000  0.000  0.000  0.000  0.000  0.000  0.000  0.000  0.000  0.000  0.001
    2  0.000  0.000  0.000  0.001  0.000  0.000  0.000  0.000  0.000  0.000  0.000  0.000  0.000  0.000  0.000  0.000  0.001
    3  0.000  0.000  0.000  0.001  0.000  0.000  0.000  0.000  0.000  0.000  0.000  0.000  0.000  0.000  0.000  0.000  0.001
    4  0.000  0.000  0.000  0.001  0.000  0.000  0.000  0.000  0.000  0.000  0.000  0.000  0.000  0.000  0.000  0.000  0.001
    5  0.000  0.000  0.000  0.000  0.000  0.000  0.000  0.000  0.000  0.001  0.000  0.000  0.000  0.000  0.001  0.000  0.003
    6  0.000  0.000  0.000  0.000  0.000  0.000  0.000  0.000  0.000  0.001  0.000  0.000  0.000  0.000  0.001  0.000  0.003
    7  0.000  0.000  0.000  0.000  0.000  0.000  0.000  0.000  0.000  0.001  0.000  0.000  0.000  0.000  0.001  0.000  0.003
    8  0.000  0.000  0.000  0.000  0.000  0.000  0.000  0.000  0.000  0.001  0.000  0.000  0.000  0.000  0.001  0.000  0.003
    9  0.000  0.020  0.024  0.000  0.000  0.000  0.000  0.000  0.000  0.000  0.000  0.000  0.000  0.000  0.000  0.000  0.044
   10  0.000  0.020  0.024  0.000  0.000  0.000  0.000  0.000  0.000  0.000  0.000  0.000  0.000  0.000  0.000  0.000  0.044
   11  0.000  0.020  0.024  0.000  0.000  0.000  0.000  0.000  0.000  0.000  0.000  0.000  0.000  0.000  0.000  0.000  0.044
   12  0.000  0.020  0.024  0.000  0.000  0.000  0.000  0.000  0.000  0.000  0.000  0.000  0.000  0.000  0.000  0.000  0.044
   13  0.000  0.002  0.016  0.037  0.000  0.000  0.000  0.000  0.000  0.000  0.000  0.000  0.000  0.000  0.000  0.000  0.055
   14  0.000  0.002  0.016  0.037  0.000  0.000  0.000  0.000  0.000  0.000  0.000  0.000  0.000  0.000  0.000  0.000  0.055
   15  0.000  0.002  0.016  0.037  0.000  0.000  0.000  0.000  0.000  0.000  0.000  0.000  0.000  0.000  0.000  0.000  0.055
   16  0.000  0.002  0.016  0.037  0.000  0.000  0.000  0.000  0.000  0.000  0.000  0.000  0.000  0.000  0.000  0.000  0.055
   17  0.000  0.022  0.003  0.041  0.000  0.000  0.000  0.000  0.000  0.000  0.000  0.000  0.000  0.000  0.000  0.000  0.066
   18  0.000  0.022  0.003  0.041  0.000  0.000  0.000  0.000  0.000  0.000  0.000  0.000  0.000  0.000  0.000  0.000  0.066
   19  0.000  0.022  0.003  0.041  0.000  0.000  0.000  0.000  0.000  0.000  0.000  0.000  0.000  0.000  0.000  0.000  0.066
   20  0.000  0.022  0.003  0.041  0.000  0.000  0.000  0.000  0.000  0.000  0.000  0.000  0.000  0.000  0.000  0.000  0.066
   21  0.000  0.001  0.010  0.000  0.000  0.000  0.000  0.000  0.000  0.000  0.000  0.000  0.000  0.000  0.000  0.000  0.012
   22  0.000  0.001  0.010  0.000  0.000  0.000  0.000  0.000  0.000  0.000  0.000  0.000  0.000  0.000  0.000  0.000  0.012
   23  0.000  0.001  0.010  0.000  0.000  0.000  0.000  0.000  0.000  0.000  0.000  0.000  0.000  0.000  0.000  0.000  0.012
   24  0.000  0.001  0.010  0.000  0.000  0.000  0.000  0.000  0.000  0.000  0.000  0.000  0.000  0.000  0.000  0.000  0.012
   25  0.001  0.000  0.000  0.000  0.000  0.000  0.000  0.000  0.019  0.000  0.000  0.000  0.000  0.000  0.000  0.000  0.021
   26  0.001  0.000  0.000  0.000  0.000  0.000  0.000  0.000  0.019  0.000  0.000  0.000  0.000  0.000  0.000  0.000  0.021
   27  0.001  0.000  0.000  0.000  0.000  0.000  0.000  0.000  0.019  0.000  0.000  0.000  0.000  0.000  0.000  0.000  0.021
   28  0.001  0.000  0.000  0.000  0.000  0.000  0.000  0.000  0.019  0.000  0.000  0.000  0.000  0.000  0.000  0.000  0.021
tot    0.006  0.183  0.213  0.314  0.000  0.000  0.002  0.002  0.075  0.003  0.000  0.001  0.000  0.001  0.004  0.001  0.803
```

In LAK, on a 5×4×4 mesh, the highest filled level is at 1.4058 eV. The settings and the last cycles are below, and then, as a sample of VASP's projections, those of the highest filled band at the first k-point. The atoms are 4 H, 4 N, 16 O, 4 Hg, in that order.

```
ENCUT = 500
ISMEAR = 0
SIGMA = 0.03
METAGGA = LAK
LORBIT = 1
RWIGS = 0.6 0.85 0.85 1.32

       N       E                     dE             d eps       ncg     rms          rms(c)
DAV:   8     0.938419613567E+02   -0.33855E-04   -0.14917E-05  5544   0.366E-02    0.760E-03
DAV:   9     0.938419546973E+02   -0.66594E-05   -0.71387E-06  5528   0.187E-02
   1 F= 0.93841955E+02 E0= 0.93841955E+02  d E =-.145988-106

band   100 # energy    1.40578859 # occ.  2.00000000
ion      s     py     pz     px    dxy    dyz    dz2    dxz  x2-y2  fy3x2   fxyz   fyz2    fz3   fxz2   fzx2    fx3    tot
    1  0.000  0.000  0.000  0.001  0.000  0.000  0.000  0.000  0.000  0.000  0.000  0.000  0.000  0.000  0.000  0.000  0.001
    2  0.000  0.000  0.000  0.001  0.000  0.000  0.000  0.000  0.000  0.000  0.000  0.000  0.000  0.000  0.000  0.000  0.001
    3  0.000  0.000  0.000  0.001  0.000  0.000  0.000  0.000  0.000  0.000  0.000  0.000  0.000  0.000  0.000  0.000  0.001
    4  0.000  0.000  0.000  0.001  0.000  0.000  0.000  0.000  0.000  0.000  0.000  0.000  0.000  0.000  0.000  0.000  0.001
    5  0.000  0.000  0.000  0.000  0.000  0.000  0.000  0.000  0.000  0.001  0.000  0.000  0.000  0.000  0.001  0.000  0.003
    6  0.000  0.000  0.000  0.000  0.000  0.000  0.000  0.000  0.000  0.001  0.000  0.000  0.000  0.000  0.001  0.000  0.003
    7  0.000  0.000  0.000  0.000  0.000  0.000  0.000  0.000  0.000  0.001  0.000  0.000  0.000  0.000  0.001  0.000  0.003
    8  0.000  0.000  0.000  0.000  0.000  0.000  0.000  0.000  0.000  0.001  0.000  0.000  0.000  0.000  0.001  0.000  0.003
    9  0.000  0.020  0.024  0.000  0.000  0.000  0.000  0.000  0.000  0.000  0.000  0.000  0.000  0.000  0.000  0.000  0.043
   10  0.000  0.020  0.024  0.000  0.000  0.000  0.000  0.000  0.000  0.000  0.000  0.000  0.000  0.000  0.000  0.000  0.043
   11  0.000  0.020  0.024  0.000  0.000  0.000  0.000  0.000  0.000  0.000  0.000  0.000  0.000  0.000  0.000  0.000  0.043
   12  0.000  0.020  0.024  0.000  0.000  0.000  0.000  0.000  0.000  0.000  0.000  0.000  0.000  0.000  0.000  0.000  0.043
   13  0.000  0.002  0.015  0.037  0.000  0.000  0.000  0.000  0.000  0.000  0.000  0.000  0.000  0.000  0.000  0.000  0.055
   14  0.000  0.002  0.015  0.037  0.000  0.000  0.000  0.000  0.000  0.000  0.000  0.000  0.000  0.000  0.000  0.000  0.055
   15  0.000  0.002  0.015  0.037  0.000  0.000  0.000  0.000  0.000  0.000  0.000  0.000  0.000  0.000  0.000  0.000  0.055
   16  0.000  0.002  0.015  0.037  0.000  0.000  0.000  0.000  0.000  0.000  0.000  0.000  0.000  0.000  0.000  0.000  0.055
   17  0.000  0.022  0.003  0.040  0.000  0.000  0.000  0.000  0.000  0.000  0.000  0.000  0.000  0.000  0.000  0.000  0.065
   18  0.000  0.022  0.003  0.040  0.000  0.000  0.000  0.000  0.000  0.000  0.000  0.000  0.000  0.000  0.000  0.000  0.065
   19  0.000  0.022  0.003  0.040  0.000  0.000  0.000  0.000  0.000  0.000  0.000  0.000  0.000  0.000  0.000  0.000  0.065
   20  0.000  0.022  0.003  0.040  0.000  0.000  0.000  0.000  0.000  0.000  0.000  0.000  0.000  0.000  0.000  0.000  0.065
   21  0.000  0.001  0.011  0.000  0.000  0.000  0.000  0.000  0.000  0.000  0.000  0.000  0.000  0.000  0.000  0.000  0.013
   22  0.000  0.001  0.011  0.000  0.000  0.000  0.000  0.000  0.000  0.000  0.000  0.000  0.000  0.000  0.000  0.000  0.013
   23  0.000  0.001  0.011  0.000  0.000  0.000  0.000  0.000  0.000  0.000  0.000  0.000  0.000  0.000  0.000  0.000  0.013
   24  0.000  0.001  0.011  0.000  0.000  0.000  0.000  0.000  0.000  0.000  0.000  0.000  0.000  0.000  0.000  0.000  0.013
   25  0.001  0.000  0.000  0.000  0.000  0.000  0.000  0.000  0.019  0.000  0.000  0.000  0.000  0.000  0.000  0.000  0.021
   26  0.001  0.000  0.000  0.000  0.000  0.000  0.000  0.000  0.019  0.000  0.000  0.000  0.000  0.000  0.000  0.000  0.021
   27  0.001  0.000  0.000  0.000  0.000  0.000  0.000  0.000  0.019  0.000  0.000  0.000  0.000  0.000  0.000  0.000  0.021
   28  0.001  0.000  0.000  0.000  0.000  0.000  0.000  0.000  0.019  0.000  0.000  0.000  0.000  0.000  0.000  0.000  0.021
tot    0.006  0.181  0.214  0.312  0.000  0.000  0.002  0.002  0.076  0.003  0.000  0.001  0.000  0.001  0.004  0.001  0.802
```

The filled states of r²SCAN, per eV and atom, summed from VASP's projections with a Gaussian of standard deviation 0.15 eV, and the two spectra in barns per eV and atom, are below. Rows with next to no filled states are left out.

| Binding energy (eV) | H s | H p | N s | N p | N d | N f | O s | O p | O d | Hg s | Hg p | Hg d | At 1.5 keV | At 6 keV |
| --- | --- | --- | --- | --- | --- | --- | --- | --- | --- | --- | --- | --- | --- | --- |
| -0.4 | 0.000 | 0.000 | 0.000 | 0.000 | 0.000 | 0.000 | 0.000 | 0.003 | 0.000 | 0.000 | 0.000 | 0.000 | 14.3 | 0.435 |
| -0.2 | 0.000 | 0.000 | 0.000 | 0.000 | 0.000 | 0.001 | 0.000 | 0.071 | 0.000 | 0.000 | 0.000 | 0.005 | 48.7 | 1.49 |
| 0.0 | 0.000 | 0.001 | 0.000 | 0.000 | 0.001 | 0.005 | 0.000 | 0.384 | 0.000 | 0.002 | 0.001 | 0.029 | 96.2 | 2.97 |
| 0.2 | 0.000 | 0.001 | 0.000 | 0.000 | 0.001 | 0.006 | 0.001 | 0.445 | 0.000 | 0.003 | 0.001 | 0.033 | 124 | 4.01 |
| 0.4 | 0.000 | 0.001 | 0.000 | 0.000 | 0.001 | 0.002 | 0.000 | 0.164 | 0.000 | 0.005 | 0.001 | 0.024 | 146 | 5.15 |
| 0.6 | 0.000 | 0.001 | 0.000 | 0.001 | 0.003 | 0.001 | 0.001 | 0.164 | 0.000 | 0.014 | 0.001 | 0.054 | 194 | 7.28 |
| 0.8 | 0.000 | 0.001 | 0.000 | 0.001 | 0.004 | 0.001 | 0.002 | 0.233 | 0.000 | 0.020 | 0.001 | 0.077 | 239 | 9.01 |
| 1.0 | 0.000 | 0.001 | 0.000 | 0.001 | 0.006 | 0.001 | 0.002 | 0.259 | 0.000 | 0.017 | 0.001 | 0.069 | 240 | 8.81 |
| 1.2 | 0.000 | 0.001 | 0.000 | 0.002 | 0.011 | 0.001 | 0.002 | 0.397 | 0.000 | 0.009 | 0.001 | 0.048 | 216 | 7.45 |
| 1.4 | 0.001 | 0.001 | 0.000 | 0.002 | 0.016 | 0.002 | 0.002 | 0.588 | 0.000 | 0.003 | 0.002 | 0.045 | 205 | 6.59 |
| 1.6 | 0.001 | 0.002 | 0.000 | 0.002 | 0.016 | 0.002 | 0.003 | 0.589 | 0.000 | 0.003 | 0.004 | 0.047 | 210 | 6.65 |
| 1.8 | 0.002 | 0.002 | 0.000 | 0.003 | 0.015 | 0.001 | 0.003 | 0.551 | 0.000 | 0.003 | 0.006 | 0.053 | 221 | 7.12 |
| 2.0 | 0.002 | 0.002 | 0.000 | 0.004 | 0.016 | 0.001 | 0.004 | 0.518 | 0.000 | 0.002 | 0.008 | 0.056 | 224 | 7.41 |
| 2.2 | 0.002 | 0.003 | 0.000 | 0.005 | 0.015 | 0.000 | 0.004 | 0.470 | 0.000 | 0.002 | 0.009 | 0.052 | 213 | 7.19 |
| 2.4 | 0.002 | 0.002 | 0.000 | 0.004 | 0.012 | 0.000 | 0.005 | 0.358 | 0.000 | 0.003 | 0.009 | 0.048 | 184 | 6.36 |
| 2.6 | 0.002 | 0.001 | 0.000 | 0.002 | 0.005 | 0.000 | 0.004 | 0.166 | 0.000 | 0.002 | 0.005 | 0.034 | 146 | 5.25 |
| 2.8 | 0.001 | 0.001 | 0.000 | 0.001 | 0.002 | 0.000 | 0.003 | 0.067 | 0.000 | 0.005 | 0.002 | 0.026 | 132 | 5.05 |
| 3.0 | 0.001 | 0.001 | 0.000 | 0.002 | 0.002 | 0.000 | 0.003 | 0.090 | 0.000 | 0.016 | 0.004 | 0.036 | 168 | 6.74 |
| 3.2 | 0.002 | 0.001 | 0.000 | 0.003 | 0.003 | 0.000 | 0.004 | 0.145 | 0.000 | 0.025 | 0.006 | 0.057 | 255 | 10.3 |
| 3.4 | 0.007 | 0.002 | 0.000 | 0.004 | 0.004 | 0.000 | 0.006 | 0.187 | 0.000 | 0.033 | 0.008 | 0.101 | 368 | 14.8 |
| 3.6 | 0.011 | 0.002 | 0.000 | 0.004 | 0.004 | 0.000 | 0.007 | 0.183 | 0.001 | 0.038 | 0.006 | 0.148 | 444 | 17.6 |
| 3.8 | 0.010 | 0.001 | 0.000 | 0.003 | 0.002 | 0.000 | 0.006 | 0.113 | 0.001 | 0.022 | 0.003 | 0.132 | 441 | 17.2 |
| 4.0 | 0.008 | 0.000 | 0.000 | 0.001 | 0.001 | 0.000 | 0.004 | 0.050 | 0.000 | 0.006 | 0.002 | 0.102 | 467 | 17.8 |
| 4.2 | 0.006 | 0.000 | 0.000 | 0.001 | 0.000 | 0.000 | 0.003 | 0.030 | 0.000 | 0.002 | 0.001 | 0.131 | 787 | 29.6 |
| 4.4 | 0.006 | 0.000 | 0.000 | 0.004 | 0.000 | 0.000 | 0.006 | 0.035 | 0.000 | 0.001 | 0.001 | 0.402 | 1610 | 60.4 |
| 4.6 | 0.004 | 0.000 | 0.001 | 0.008 | 0.001 | 0.000 | 0.011 | 0.057 | 0.000 | 0.002 | 0.001 | 1.005 | 2570 | 96.7 |
| 4.8 | 0.002 | 0.000 | 0.000 | 0.008 | 0.002 | 0.000 | 0.009 | 0.067 | 0.001 | 0.003 | 0.001 | 1.153 | 2850 | 107 |
| 5.0 | 0.001 | 0.000 | 0.000 | 0.005 | 0.001 | 0.000 | 0.004 | 0.057 | 0.000 | 0.002 | 0.001 | 0.703 | 2210 | 83.2 |
| 5.2 | 0.000 | 0.000 | 0.000 | 0.002 | 0.000 | 0.000 | 0.003 | 0.042 | 0.000 | 0.001 | 0.002 | 0.329 | 1330 | 50.1 |
| 5.4 | 0.000 | 0.000 | 0.000 | 0.001 | 0.000 | 0.000 | 0.002 | 0.029 | 0.000 | 0.000 | 0.001 | 0.162 | 796 | 29.9 |
| 5.6 | 0.003 | 0.001 | 0.000 | 0.002 | 0.000 | 0.000 | 0.004 | 0.054 | 0.000 | 0.001 | 0.002 | 0.191 | 649 | 24.3 |
| 5.8 | 0.015 | 0.002 | 0.000 | 0.005 | 0.000 | 0.000 | 0.010 | 0.118 | 0.001 | 0.002 | 0.004 | 0.234 | 613 | 22.8 |
| 6.0 | 0.027 | 0.002 | 0.000 | 0.006 | 0.000 | 0.000 | 0.013 | 0.145 | 0.001 | 0.001 | 0.005 | 0.154 | 464 | 17.2 |
| 6.2 | 0.016 | 0.001 | 0.000 | 0.003 | 0.000 | 0.000 | 0.006 | 0.070 | 0.000 | 0.001 | 0.003 | 0.046 | 244 | 9.01 |
| 6.4 | 0.002 | 0.000 | 0.000 | 0.000 | 0.000 | 0.000 | 0.001 | 0.010 | 0.000 | 0.000 | 0.000 | 0.006 | 113 | 4.13 |
| 6.6 | 0.002 | 0.000 | 0.000 | 0.002 | 0.000 | 0.000 | 0.002 | 0.013 | 0.000 | 0.000 | 0.000 | 0.011 | 150 | 5.47 |
| 6.8 | 0.014 | 0.002 | 0.000 | 0.018 | 0.000 | 0.000 | 0.013 | 0.104 | 0.002 | 0.004 | 0.000 | 0.090 | 329 | 12 |
| 7.0 | 0.025 | 0.004 | 0.001 | 0.046 | 0.000 | 0.000 | 0.028 | 0.224 | 0.004 | 0.010 | 0.001 | 0.196 | 495 | 17.7 |
| 7.2 | 0.016 | 0.002 | 0.001 | 0.118 | 0.000 | 0.000 | 0.042 | 0.266 | 0.006 | 0.008 | 0.001 | 0.150 | 498 | 17.2 |
| 7.4 | 0.011 | 0.001 | 0.001 | 0.221 | 0.000 | 0.001 | 0.082 | 0.370 | 0.011 | 0.004 | 0.001 | 0.070 | 389 | 12.4 |
| 7.6 | 0.012 | 0.000 | 0.001 | 0.190 | 0.000 | 0.000 | 0.091 | 0.357 | 0.010 | 0.004 | 0.001 | 0.042 | 282 | 8.2 |
| 7.8 | 0.012 | 0.000 | 0.001 | 0.129 | 0.000 | 0.000 | 0.063 | 0.257 | 0.007 | 0.004 | 0.001 | 0.028 | 201 | 5.6 |
| 8.0 | 0.011 | 0.000 | 0.001 | 0.099 | 0.000 | 0.000 | 0.040 | 0.191 | 0.005 | 0.004 | 0.000 | 0.022 | 139 | 3.85 |
| 8.2 | 0.007 | 0.000 | 0.001 | 0.098 | 0.000 | 0.000 | 0.020 | 0.139 | 0.004 | 0.002 | 0.000 | 0.013 | 89.8 | 2.46 |
| 8.4 | 0.003 | 0.000 | 0.001 | 0.119 | 0.000 | 0.001 | 0.009 | 0.125 | 0.005 | 0.001 | 0.000 | 0.007 | 51.2 | 1.35 |
| 8.6 | 0.001 | 0.000 | 0.000 | 0.044 | 0.000 | 0.000 | 0.003 | 0.045 | 0.002 | 0.000 | 0.000 | 0.002 | 23.5 | 0.597 |
| 8.8 | 0.000 | 0.000 | 0.000 | 0.003 | 0.000 | 0.000 | 0.000 | 0.003 | 0.000 | 0.000 | 0.000 | 0.000 | 7.58 | 0.187 |
| 9.6 | 0.000 | 0.000 | 0.003 | 0.000 | 0.000 | 0.000 | 0.006 | 0.005 | 0.000 | 0.000 | 0.000 | 0.000 | 46.5 | 0.924 |
| 9.8 | 0.001 | 0.000 | 0.032 | 0.001 | 0.000 | 0.000 | 0.064 | 0.049 | 0.002 | 0.000 | 0.000 | 0.002 | 123 | 2.45 |
| 10.0 | 0.002 | 0.000 | 0.081 | 0.002 | 0.000 | 0.000 | 0.162 | 0.126 | 0.005 | 0.001 | 0.001 | 0.004 | 197 | 3.92 |
| 10.2 | 0.002 | 0.000 | 0.079 | 0.002 | 0.000 | 0.000 | 0.156 | 0.125 | 0.005 | 0.001 | 0.001 | 0.004 | 197 | 3.93 |
| 10.4 | 0.001 | 0.000 | 0.034 | 0.001 | 0.000 | 0.000 | 0.066 | 0.054 | 0.002 | 0.001 | 0.000 | 0.002 | 124 | 2.48 |
| 10.6 | 0.000 | 0.000 | 0.004 | 0.000 | 0.000 | 0.000 | 0.008 | 0.007 | 0.000 | 0.000 | 0.000 | 0.000 | 48.5 | 0.97 |
| 10.8 | 0.000 | 0.000 | 0.000 | 0.000 | 0.000 | 0.000 | 0.000 | 0.000 | 0.000 | 0.000 | 0.000 | 0.000 | 11.4 | 0.229 |
| 19.2 | 0.000 | 0.000 | 0.000 | 0.000 | 0.000 | 0.000 | 0.003 | 0.000 | 0.000 | 0.000 | 0.000 | 0.000 | 39.6 | 0.836 |
| 19.4 | 0.007 | 0.002 | 0.000 | 0.000 | 0.000 | 0.000 | 0.060 | 0.002 | 0.000 | 0.000 | 0.001 | 0.000 | 135 | 2.86 |
| 19.6 | 0.033 | 0.008 | 0.000 | 0.002 | 0.000 | 0.000 | 0.277 | 0.007 | 0.000 | 0.001 | 0.004 | 0.003 | 271 | 5.81 |
| 19.8 | 0.047 | 0.011 | 0.000 | 0.003 | 0.000 | 0.000 | 0.394 | 0.010 | 0.001 | 0.004 | 0.004 | 0.009 | 331 | 7.14 |
| 20.0 | 0.025 | 0.006 | 0.000 | 0.002 | 0.000 | 0.000 | 0.216 | 0.005 | 0.000 | 0.003 | 0.001 | 0.007 | 246 | 5.34 |
| 20.2 | 0.004 | 0.001 | 0.000 | 0.000 | 0.000 | 0.000 | 0.034 | 0.001 | 0.000 | 0.001 | 0.000 | 0.001 | 114 | 2.48 |
| 20.4 | 0.000 | 0.000 | 0.000 | 0.000 | 0.000 | 0.000 | 0.002 | 0.000 | 0.000 | 0.000 | 0.000 | 0.000 | 61.1 | 1.26 |
| 20.6 | 0.000 | 0.000 | 0.000 | 0.012 | 0.001 | 0.000 | 0.034 | 0.003 | 0.000 | 0.000 | 0.000 | 0.000 | 137 | 2.66 |
| 20.8 | 0.001 | 0.000 | 0.000 | 0.101 | 0.007 | 0.001 | 0.294 | 0.030 | 0.003 | 0.000 | 0.000 | 0.000 | 317 | 6.11 |
| 21.0 | 0.002 | 0.000 | 0.000 | 0.184 | 0.012 | 0.002 | 0.525 | 0.055 | 0.005 | 0.000 | 0.000 | 0.000 | 473 | 9.12 |
| 21.2 | 0.001 | 0.000 | 0.000 | 0.193 | 0.012 | 0.002 | 0.515 | 0.059 | 0.006 | 0.000 | 0.000 | 0.000 | 483 | 9.29 |
| 21.4 | 0.000 | 0.000 | 0.000 | 0.130 | 0.008 | 0.001 | 0.340 | 0.040 | 0.004 | 0.000 | 0.000 | 0.000 | 339 | 6.52 |
| 21.6 | 0.000 | 0.000 | 0.000 | 0.019 | 0.001 | 0.000 | 0.051 | 0.006 | 0.001 | 0.000 | 0.000 | 0.000 | 152 | 2.93 |
| 21.8 | 0.000 | 0.000 | 0.000 | 0.001 | 0.000 | 0.000 | 0.001 | 0.000 | 0.000 | 0.000 | 0.000 | 0.000 | 40.3 | 0.774 |
| 26.4 | 0.000 | 0.000 | 0.002 | 0.000 | 0.000 | 0.000 | 0.001 | 0.000 | 0.000 | 0.000 | 0.000 | 0.000 | 46.6 | 0.868 |
| 26.6 | 0.000 | 0.000 | 0.044 | 0.000 | 0.001 | 0.001 | 0.040 | 0.011 | 0.001 | 0.000 | 0.000 | 0.000 | 157 | 2.93 |
| 26.8 | 0.000 | 0.000 | 0.229 | 0.000 | 0.004 | 0.003 | 0.208 | 0.059 | 0.007 | 0.000 | 0.000 | 0.000 | 296 | 5.52 |
| 27.0 | 0.000 | 0.000 | 0.260 | 0.000 | 0.005 | 0.003 | 0.237 | 0.067 | 0.008 | 0.000 | 0.000 | 0.000 | 311 | 5.8 |
| 27.2 | 0.000 | 0.000 | 0.065 | 0.000 | 0.001 | 0.001 | 0.060 | 0.017 | 0.002 | 0.000 | 0.000 | 0.000 | 183 | 3.41 |
| 27.4 | 0.000 | 0.000 | 0.003 | 0.000 | 0.000 | 0.000 | 0.003 | 0.001 | 0.000 | 0.000 | 0.000 | 0.000 | 60.1 | 1.12 |

The peaks at 1.5 keV are below. A peak's place in LAK is the energy that has the same share of the electrons above it.

| Phase | Binding energy (eV) | In LAK (eV) | Height (b/eV per atom) | Made of |
| --- | --- | --- | --- | --- |
| HgHNO4 | 4.8 ± <0.1 | 4.8 | 2850 | Hg d 99% |
| HgHNO4 | 7.1 ± <0.1 | 7.1 | 518 | Hg d 86% |
| HgHNO4 | 10.1 ± 0.3 | 10.4 | 209 | O s 67%, N s 23% |
| HgHNO4 | 19.8 ± 0.4 | 20.2 | 331 | O s 92% |
| HgHNO4 | 21.1 ± 0.4 | 21.5 | 500 | O s 98% |
| HgHNO4 | 26.9 ± 0.4 | 27.3 | 327 | O s 56%, N s 43% |

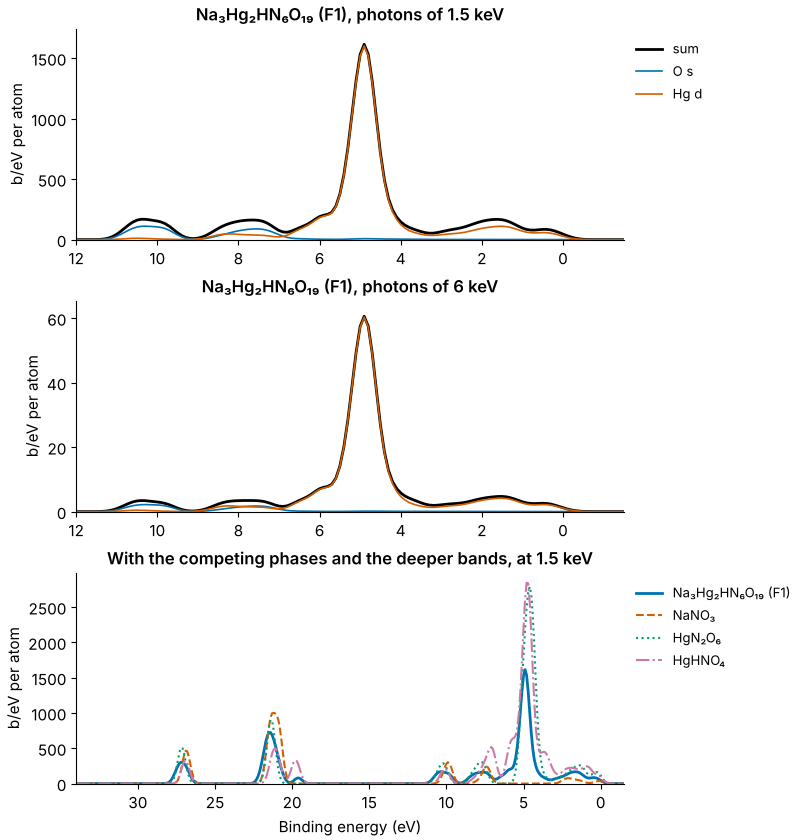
The valence photoemission of Na3Hg2HN6O19 (F1) in r²SCAN without spin–orbit coupling, by orbital at two photon energies, and beside its competing phases. Each crystal's energies are counted from its own valence top, or Fermi level if it has no gap, and lines are drawn 0.6 eV wide. The first two panels are scaled to the upper band, so a deeper peak may run off them.

### Wall times

Each is the whole time from the start to the converged result. Like runs can differ several times over from one machine to another.

```
VASP, r²SCAN, valence states, Na3Hg2HN6O19 (F1-1), 62 atoms, 500 eV, 4×4×3 k-points: 30.8 min on 16 virtual CPU cores (AMD EPYC)
VASP, LAK, valence states, Na3Hg2HN6O19 (F1-1), 62 atoms, 500 eV, 4×4×3 k-points: 32.8 min on 16 virtual CPU cores (AMD EPYC)
VASP, r²SCAN, valence states, NaNO3, 10 atoms, 500 eV, 7×7×5 k-points: 1.4 min on 16 virtual CPU cores (AMD EPYC)
VASP, LAK, valence states, NaNO3, 10 atoms, 500 eV, 7×7×5 k-points: 1.3 min on 16 virtual CPU cores (AMD EPYC)
VASP, r²SCAN, valence states, HgN2O6, 72 atoms, 500 eV, 4×4×2 k-points: 32.4 min on 16 virtual CPU cores (Intel(R) Xeon(R) Processor)
VASP, LAK, valence states, HgN2O6, 72 atoms, 500 eV, 4×4×2 k-points: 37.0 min on 16 virtual CPU cores (Intel(R) Xeon(R) Processor)
VASP, r²SCAN, valence states, HgHNO4, 28 atoms, 500 eV, 5×4×4 k-points: 4.9 min on 16 virtual CPU cores (AMD EPYC)
VASP, LAK, valence states, HgHNO4, 28 atoms, 500 eV, 5×4×4 k-points: 6.0 min on 16 virtual CPU cores (Intel(R) Xeon(R) Processor)
```

## Adsorption of small molecules on Na₃Hg₂HN₆O₁₉, polymorph F1

### Set-up

The slabs are cut from F1-1, the ordering of polymorph F1 that stands for the most weight at 300 K, 98%. Its indices are those of the surface energies.

The adsorption energy is E = E_both − E_slab − E_molecule, which is negative where the molecule binds. It bears on how the crystal takes to air, and on its use as a sensor or a catalyst.

The face is (001), on its best cut. It is in a slab of 62 atoms whose surface cell is 7.92 by 8.05 Å at 90.0°, with one molecule in it. The sites are searched in PET-MAD, an open machine-learned potential trained on r²SCAN, with the D3 dispersion correction added. In each try the molecule is turned at random, lowered at a random place until it touches, and relaxed together with 19 of the slab's atoms. Those over 4 Å under the top are held. Water is also started split, as OH and H. A molecule counts as split if its own bonds have changed. After each try the molecule is taken away and the face relaxed again. If that lies over 0.05 eV under the clean face, the molecule has also set off a change of the face, and E_slab is the changed face's energy. A try doesn't count if it gains over 6 eV, if it only swaps an H with the slab, or if the molecule or a piece of it ends over 4.5 Å from the slab.

### The search

PET-MAD returned −382.1533 eV for the clean slab, and the following for the molecules alone.

| Molecule | Energy (eV) | Bonds (Å) |
| --- | --- | --- |
| H₂O | −15.3019 | O–H 0.96, O–H 0.96 |
| CO₂ | −24.7570 | C–O 1.16, C–O 1.16 |
| CO | −16.0395 | O–C 1.13 |
| NH₃ | −20.7768 | N–H 1.01, N–H 1.01, N–H 1.01 |

#### H₂O

The contacts are the shortest distance from each of the molecule's elements to the slab, and name the molecule's atom first. The height is its mean above the face's outermost atom.

| Started | Ended | Energy (eV) | E_slab (eV) | Adsorption energy (eV) | Its bonds (Å) | Closest contacts (Å) | Height (Å) | Face's largest move (Å) | Counts |
| --- | --- | --- | --- | --- | --- | --- | --- | --- | --- |
| whole | whole | −398.5133 | −382.1533 | −1.058 | O–H 0.97, O–H 0.98 | H–O 1.94, O–Hg 2.29 | 0.07 | 0.50 | yes |
| whole | whole | −398.5106 | −382.1533 | −1.055 | O–H 0.98, O–H 0.98 | H–O 1.96, O–Hg 2.29 | 0.12 | 0.53 | yes |
| whole | whole | −398.3943 | −382.1533 | −0.939 | O–H 0.96, O–H 0.99 | H–O 1.77, O–Hg 2.28 | 0.45 | 0.43 | yes |
| whole | whole | −398.1162 | −382.1533 | −0.661 | O–H 0.96, O–H 0.96 | O–Hg 2.46, H–O 2.60 | 0.23 | 1.13 | yes |
| split | whole | −398.1110 | −382.1533 | −0.656 | O–H 0.96, O–H 0.96 | O–Hg 2.44, H–O 2.62 | 0.36 | 0.73 | yes |
| whole | whole | −398.1065 | −382.1533 | −0.651 | O–H 0.96, O–H 0.97 | H–O 2.45, O–Hg 2.47 | 0.24 | 0.83 | yes |
| whole | whole | −398.1012 | −382.1533 | −0.646 | O–H 0.96, O–H 0.97 | O–Hg 2.51, H–O 2.57 | 0.28 | 0.66 | yes |
| split | whole | −397.9323 | −382.1533 | −0.477 | O–H 0.96, O–H 0.97 | H–O 1.81, O–Na 2.44 | −0.09 | 0.83 | yes |
| whole | whole | −397.9208 | −382.1533 | −0.466 | O–H 0.96, O–H 0.97 | H–O 1.82, O–Na 2.44 | −0.03 | 0.79 | yes |
| whole | whole | −397.8563 | −382.1533 | −0.401 | O–H 0.96, O–H 0.96 | H–O 2.29, O–Na 2.41 | 1.47 | 0.56 | yes |
| whole | whole | −397.7912 | −382.1533 | −0.336 | O–H 0.96, O–H 0.96 | H–O 2.35, O–Na 2.37 | 0.76 | 0.72 | yes |
| whole | whole | −397.7766 | −382.1533 | −0.321 | O–H 0.96, O–H 0.96 | H–O 2.09, O–N 2.89 | 0.38 | 0.65 | yes |
| whole | whole | −397.7141 | −382.1533 | −0.259 | O–H 0.96, O–H 0.97 | H–O 1.99, O–O 2.94 | 1.44 | 0.50 | yes, though still falling |
| whole | whole | −397.6878 | −382.1533 | −0.233 | O–H 0.96, O–H 0.97 | H–O 2.02, O–O 2.95 | 1.33 | 0.37 | yes |
| whole | whole | −397.6675 | −382.1533 | −0.212 | O–H 0.96, O–H 0.96 | H–O 2.07, O–O 2.97 | 2.25 | 0.27 | yes |
| split | whole | −397.6644 | −382.1533 | −0.209 | O–H 0.96, O–H 0.96 | H–O 2.06, O–O 2.99 | 1.17 | 0.29 | yes |
| whole | whole | −397.6621 | −382.1533 | −0.207 | O–H 0.96, O–H 0.96 | H–O 2.14, O–O 2.96 | 2.46 | 0.31 | yes |
| split | split | −397.7025 | −382.2080 | −0.193 | O–H 0.96 | H–O 1.01, O–Hg 1.97 | −0.28 | 1.24 | yes |
| split | whole | −397.5190 | −382.1533 | −0.064 | O–H 0.96, O–H 0.97 | H–O 2.01, O–Na 2.43 | 0.45 | 2.12 | yes, though still falling |
| split | split | −397.4459 | −382.1533 | 0.009 | O–H 0.96 | H–O 1.01, O–Hg 1.98 | 0.42 | 1.64 | yes |
| split | split | −397.3714 | −382.1533 | 0.084 | O–H 0.96 | H–O 1.01, O–Hg 2.02 | −0.51 | 1.96 | yes |
| split | split | −395.9466 | −382.1533 | 1.509 | O–H 0.97 | H–O 0.98, O–N 1.55 | −0.14 | 1.93 | yes |
| split | split | −395.7762 | −382.1533 | 1.679 | O–H 0.97 | H–O 0.97, O–N 1.52 | −1.20 | 0.54 | yes |
| split | split | −395.7223 | −382.1533 | 1.733 | O–H 0.97 | H–O 1.02, O–O 1.45 | 0.30 | 1.79 | yes |
| split | split | −395.3988 | −382.1533 | 2.056 | O–H 0.97 | H–O 1.05, O–N 1.49 | −2.14 | 2.02 | yes |
| split | split | −395.3016 | −382.1533 | 2.154 | O–H 0.99 | O–O 1.38, H–Hg 1.59 | 0.27 | 1.58 | yes |
| split | split | −394.9199 | −382.1533 | 2.535 | O–H 0.99 | H–N 1.04, O–O 1.40 | −0.48 | 0.87 | yes |
| split | split | −394.7501 | −382.1533 | 2.705 | O–H 0.99 | H–O 1.01, O–O 1.40 | −0.57 | 1.65 | yes |

#### CO₂

| Started | Ended | Energy (eV) | E_slab (eV) | Adsorption energy (eV) | Its bonds (Å) | Closest contacts (Å) | Height (Å) | Face's largest move (Å) | Counts |
| --- | --- | --- | --- | --- | --- | --- | --- | --- | --- |
| whole | whole | −407.4194 | −382.1533 | −0.509 | C–O 1.15, C–O 1.17 | O–Hg 2.70, C–O 2.77 | 0.97 | 0.37 | yes |
| whole | whole | −407.4083 | −382.1533 | −0.498 | C–O 1.15, C–O 1.17 | O–Hg 2.68, C–O 2.81 | 1.33 | 0.29 | yes |
| whole | whole | −407.4078 | −382.1533 | −0.498 | C–O 1.15, C–O 1.17 | O–Hg 2.76, C–O 2.83 | 1.20 | 0.40 | yes |
| whole | whole | −407.3875 | −382.1533 | −0.477 | C–O 1.15, C–O 1.17 | O–Hg 2.61, C–O 3.08 | 1.29 | 0.28 | yes |
| whole | whole | −407.3368 | −382.1533 | −0.426 | C–O 1.16, C–O 1.16 | O–Hg 2.77, C–O 3.22 | 0.97 | 0.36 | yes |
| whole | whole | −407.3343 | −382.1533 | −0.424 | C–O 1.16, C–O 1.16 | O–Na 2.49, C–O 2.86 | 1.39 | 0.32 | yes |
| whole | whole | −407.3307 | −382.1533 | −0.420 | C–O 1.16, C–O 1.16 | O–Na 2.47, C–O 2.76 | 1.30 | 0.45 | yes |
| whole | whole | −407.3300 | −382.1533 | −0.420 | C–O 1.15, C–O 1.17 | O–Na 2.81, C–O 3.03 | 1.42 | 0.46 | yes |
| whole | whole | −407.2872 | −382.1533 | −0.377 | C–O 1.16, C–O 1.16 | O–Na 2.58, C–O 2.94 | 2.03 | 0.45 | yes |
| whole | whole | −407.2549 | −382.1533 | −0.345 | C–O 1.16, C–O 1.16 | C–O 2.81, O–O 2.89 | 1.41 | 0.47 | yes |
| whole | whole | −407.2119 | −382.1533 | −0.302 | C–O 1.16, C–O 1.16 | C–O 2.83, O–O 3.01 | 1.66 | 0.16 | yes |
| whole | whole | −407.2117 | −382.1533 | −0.301 | C–O 1.16, C–O 1.16 | C–O 2.82, O–O 2.94 | 2.69 | 0.16 | yes |
| whole | whole | −407.1801 | −382.1533 | −0.270 | C–O 1.16, C–O 1.16 | O–O 3.00, C–O 3.06 | 2.70 | 0.29 | yes |
| whole | whole | −407.1212 | −382.1533 | −0.211 | C–O 1.16, C–O 1.16 | O–O 2.83, C–O 3.25 | 1.86 | 0.48 | yes |

#### CO

| Started | Ended | Energy (eV) | E_slab (eV) | Adsorption energy (eV) | Its bonds (Å) | Closest contacts (Å) | Height (Å) | Face's largest move (Å) | Counts |
| --- | --- | --- | --- | --- | --- | --- | --- | --- | --- |
| whole | whole | −398.6945 | −382.1533 | −0.502 | O–C 1.12 | C–Hg 2.27, O–O 3.18 | 0.80 | 0.45 | yes |
| whole | whole | −398.6822 | −382.1533 | −0.489 | O–C 1.12 | C–Hg 2.26, O–O 2.97 | 0.44 | 0.43 | yes |
| whole | whole | −398.6763 | −382.1533 | −0.484 | O–C 1.12 | C–Hg 2.25, O–O 3.01 | 0.44 | 0.49 | yes |
| whole | whole | −398.4371 | −382.1533 | −0.244 | O–C 1.13 | O–Hg 2.94, C–O 3.12 | 1.26 | 0.23 | yes |
| whole | whole | −398.3442 | −382.1533 | −0.151 | O–C 1.13 | O–O 3.11, C–O 3.30 | 1.92 | 0.15 | yes |
| whole | whole | −398.3419 | −382.1533 | −0.149 | O–C 1.13 | O–O 3.14, C–O 3.22 | 1.32 | 0.34 | yes |
| whole | whole | −398.3381 | −382.1533 | −0.145 | O–C 1.13 | C–O 3.08, O–O 3.40 | 1.98 | 0.30 | yes |
| whole | whole | −398.3319 | −382.1533 | −0.139 | O–C 1.13 | C–O 3.27, O–O 3.39 | 2.39 | 0.24 | yes |
| whole | whole | −398.3302 | −382.1533 | −0.137 | O–C 1.12 | C–O 3.04, O–O 3.19 | 1.62 | 0.43 | yes |
| whole | whole | −398.3266 | −382.1533 | −0.134 | O–C 1.13 | C–O 3.11, O–O 3.18 | 2.92 | 0.14 | yes |
| whole | whole | −398.3159 | −382.1533 | −0.123 | O–C 1.13 | O–O 2.97, C–O 3.21 | 1.12 | 0.23 | yes |
| whole | whole | −398.3117 | −382.1533 | −0.119 | O–C 1.13 | C–O 3.19, O–O 3.35 | 2.90 | 0.30 | yes |
| whole | whole | −398.3107 | −382.1533 | −0.118 | O–C 1.12 | C–O 3.05, O–O 3.09 | 2.42 | 0.37 | yes |
| whole | whole | −398.2931 | −382.1533 | −0.100 | O–C 1.13 | C–O 3.03, O–O 3.29 | 2.77 | 0.31 | yes |

#### NH₃

| Started | Ended | Energy (eV) | E_slab (eV) | Adsorption energy (eV) | Its bonds (Å) | Closest contacts (Å) | Height (Å) | Face's largest move (Å) | Counts |
| --- | --- | --- | --- | --- | --- | --- | --- | --- | --- |
| whole | whole | −404.5790 | −382.1533 | −1.649 | N–H 1.01, N–H 1.02, N–H 1.03 | H–O 2.08, N–Hg 2.16 | 0.37 | 0.94 | yes |
| whole | whole | −404.5364 | −382.1533 | −1.606 | N–H 1.01, N–H 1.02, N–H 1.02 | N–Hg 2.17, H–O 2.26 | 0.38 | 0.48 | yes |
| whole | whole | −404.5350 | −382.1533 | −1.605 | N–H 1.01, N–H 1.02, N–H 1.02 | H–O 2.07, N–Hg 2.18 | 0.33 | 0.52 | yes |
| whole | whole | −404.5350 | −382.1533 | −1.605 | N–H 1.01, N–H 1.02, N–H 1.02 | N–Hg 2.18, H–O 2.21 | 0.36 | 0.47 | yes |
| whole | whole | −403.5132 | −382.1533 | −0.583 | N–H 1.01, N–H 1.01, N–H 1.01 | H–O 2.40, N–Na 2.47 | 0.64 | 0.57 | yes |
| whole | whole | −403.4991 | −382.1533 | −0.569 | N–H 1.01, N–H 1.01, N–H 1.01 | H–O 2.42, N–Na 2.43 | 0.87 | 0.96 | yes |
| whole | whole | −403.3758 | −382.1533 | −0.446 | N–H 1.01, N–H 1.01, N–H 1.02 | H–O 2.10, N–Na 2.56 | 0.40 | 0.84 | yes |
| whole | whole | −403.3742 | −382.1533 | −0.444 | N–H 1.01, N–H 1.01, N–H 1.02 | H–O 2.08, N–Na 2.56 | 0.39 | 0.83 | yes |
| whole | whole | −403.1477 | −382.1533 | −0.218 | N–H 1.01, N–H 1.01, N–H 1.01 | H–O 2.49, N–O 3.19 | 2.33 | 0.31 | yes |
| whole | whole | −403.1477 | −382.1533 | −0.218 | N–H 1.01, N–H 1.01, N–H 1.01 | H–O 2.51, N–O 3.48 | 2.14 | 0.27 | yes |
| whole | whole | −403.1279 | −382.1533 | −0.198 | N–H 1.01, N–H 1.01, N–H 1.01 | H–O 2.49, N–O 3.32 | 3.18 | 0.23 | yes |
| whole | whole | −403.1115 | −382.1533 | −0.181 | N–H 1.01, N–H 1.01, N–H 1.01 | H–O 2.65, N–O 3.50 | 3.05 | 0.31 | yes |
| whole | whole | −403.0750 | −382.1533 | −0.145 | N–H 1.01, N–H 1.01, N–H 1.01 | H–O 2.76, N–O 3.54 | 2.93 | 0.27 | yes |
| whole | whole | −403.0578 | −382.1533 | −0.128 | N–H 1.01, N–H 1.01, N–H 1.01 | H–O 2.65, N–O 3.37 | 1.24 | 0.38 | yes |

For the most strongly bound try, NH₃, E = −404.5790 − (−382.1533) − (−20.7768) = −1.649 eV. The whole search took 7 minutes on a machine with 60 CPU cores.

### The check in DFT

These lowest tries are run as they are in r²SCAN+rVV10, with a dipole correction, a 600 eV cutoff and a 2×2×1 mesh. Forces remain, since DFT relaxes nothing here and the held atoms never moved. For the clean slab VASP printed:

```
       N       E                     dE             d eps       ncg     rms          rms(c)
DAV:   1    -0.590377981389E+03   -0.59038E+03   -0.99379E+00  2544   0.215E+01    0.326E+00
DAV:   2    -0.590296004441E+03    0.81977E-01   -0.83858E-01  3240   0.497E+00    0.168E+00
DAV:   3    -0.590300031073E+03   -0.40266E-02   -0.14148E-01  3312   0.146E+00    0.846E-01
DAV:   4    -0.590298949888E+03    0.10812E-02   -0.28072E-02  3192   0.849E-01    0.452E-01
DAV:   5    -0.590297402027E+03    0.15479E-02   -0.34031E-03  2976   0.279E-01    0.121E-01
DAV:   6    -0.590297301433E+03    0.10059E-03   -0.16449E-03  3096   0.158E-01    0.389E-02
DAV:   7    -0.590297368353E+03   -0.66920E-04   -0.12010E-04  1792   0.497E-02    0.265E-02
DAV:   8    -0.590297591027E+03   -0.22267E-03   -0.64858E-05  1600   0.433E-02    0.971E-03
DAV:   9    -0.590297682175E+03   -0.91148E-04   -0.40687E-05  1688   0.344E-02    0.805E-03
DAV:  10    -0.590297751665E+03   -0.69490E-04   -0.21415E-05  1600   0.198E-02    0.637E-03
DAV:  11    -0.590297902656E+03   -0.15099E-03   -0.32279E-05  1624   0.239E-02    0.452E-03
DAV:  12    -0.590297947651E+03   -0.44995E-04   -0.18041E-05  1664   0.219E-02
   1 F= -.59029795E+03 E0= -.59029795E+03  d E =-.125735E-20

  FREE ENERGIE OF THE ION-ELECTRON SYSTEM (eV)
  ---------------------------------------------------
  free  energy   TOTEN  =      -590.29794765 eV

  energy  without entropy=     -590.29794765  energy(sigma->0) =     -590.29794765

 dipolmoment           0.000000      0.000000     -0.008249 electrons x Angstroem
```

With NH₃:

```
       N       E                     dE             d eps       ncg     rms          rms(c)
DAV:   1    -0.612283945228E+03   -0.61228E+03   -0.10082E+01  2728   0.213E+01    0.328E+00
DAV:   2    -0.612202907913E+03    0.81037E-01   -0.84813E-01  3360   0.497E+00    0.170E+00
DAV:   3    -0.612206984668E+03   -0.40768E-02   -0.15014E-01  3464   0.147E+00    0.856E-01
DAV:   4    -0.612205983071E+03    0.10016E-02   -0.29287E-02  3296   0.847E-01    0.460E-01
DAV:   5    -0.612204458824E+03    0.15242E-02   -0.35261E-03  2976   0.280E-01    0.121E-01
DAV:   6    -0.612204282026E+03    0.17680E-03   -0.17175E-03  3272   0.158E-01    0.410E-02
DAV:   7    -0.612204332687E+03   -0.50660E-04   -0.12326E-04  1776   0.473E-02
   1 F= -.61220433E+03 E0= -.61220433E+03  d E =-.392428E-31

  FREE ENERGIE OF THE ION-ELECTRON SYSTEM (eV)
  ---------------------------------------------------
  free  energy   TOTEN  =      -612.20433269 eV

  energy  without entropy=     -612.20433269  energy(sigma->0) =     -612.20433269

 dipolmoment           0.000000      0.000000     -0.420305 electrons x Angstroem

 POSITION                                       TOTAL-FORCE (eV/Angst)
 -----------------------------------------------------------------------------------
      7.65451      2.21640     11.31631        -0.039670     -0.032051      0.398475
      7.62168      6.24284     15.28830        -0.018391      0.066365     -0.059508
      1.08211      5.85673     20.28134        -0.031155      0.016120      0.084641
      1.90601      4.99159     19.12966         0.033052     -0.087660     -0.019624
      2.13573      6.60390     19.24690        -0.011881      0.071222     -0.010044
      1.78782      3.80786      7.82656         0.012023     -0.001364      0.041995
      2.97883      7.98793      8.82034         0.004290     -0.019458     -0.030431
      6.86691      6.83483      9.07487        -0.048733      0.013482      0.008209
      4.98283      2.39624     10.05657         0.023876      0.020556     -0.060509
      4.51524      5.05001     12.99932         0.227802     -0.011110      0.156964
      0.87845      5.78531     13.07994         0.039935     -0.003156     -0.214884
      6.47596      1.75887     13.52467        -0.004028      0.113474      0.039123
      2.83917      1.02357     13.60529        -0.250788      0.006746     -0.163747
      2.44468      6.30675     16.08438        -0.051698     -0.036372      0.018156
      0.36228      2.51283     17.44927         0.083511     -0.001892     -0.097046
      4.04693      3.91155     17.67446         0.013947      0.012547     -0.057460
      5.02967      7.69592     18.52444        -0.062846      0.049178     -0.129698
      1.42381      5.87465     19.32882         0.025937     -0.018924     -0.045246
      2.67886      4.22787      7.11027         0.052892      0.008842     -0.146440
      6.32264      6.33683      8.09242         0.049016     -0.026532     -0.052072
      3.53324      7.53377      7.82212        -0.009719      0.029518      0.012504
      0.82451      3.13109      7.25129        -0.059359     -0.095212      0.011663
      2.40902      1.03249      8.84453         0.021481      0.005283      0.029170
      7.88258      7.60377      8.92278        -0.005014      0.028187     -0.011668
      1.74978      4.00935      9.04780        -0.051670      0.001276      0.214022
      5.25753      3.45459      9.47102        -0.044304      0.072679      0.022726
      3.00245      7.27020      9.91011         0.024384     -0.019768      0.025494
      6.46376      6.60020     10.23561         0.002268     -0.051632      0.083929
      5.67812      1.34374      9.77761         0.038863     -0.001678      0.063403
      0.52376      2.02520     10.78504        -0.034436     -0.011530      0.037503
      4.09514      2.29327     10.90436        -0.028739     -0.047962      0.053894
      1.01484      5.97105     11.81370         0.090404     -0.040602      0.091497
      3.76627      5.29784     12.04422        -0.080235     -0.019278     -0.159431
      6.74573      2.71314     12.79090        -0.112253      0.008261      0.053342
      3.03129      8.05240     12.89618         0.113980      0.083630      0.045976
      6.32655      0.59829     13.11052        -0.045448     -0.030663     -0.073821
      5.47312      5.82063     13.26877        -0.092821     -0.085222     -0.017534
      1.88128      1.79419     13.33585         0.200956     -0.043966      0.076589
      1.02786      4.62473     13.49410        -0.023461     -0.027847      0.024670
      4.32311      4.02596     13.70843         0.025184     -0.027678     -0.131046
      0.60868      6.73958     13.81371        -0.036355      0.000085      0.073832
      3.58814      1.27140     14.56039         0.127039      0.008388      0.206918
      6.33957      1.94461     14.79092        -0.038243     -0.063313     -0.040858
      3.41425      6.29975     15.31883         0.116153      0.017430     -0.100076
      6.87179      6.07471     15.89993        -0.020706     -0.115696      0.034965
      1.88360      5.21671     16.37578        -0.037449     -0.062857      0.031816
      0.97140      2.41385     16.35429         0.062188     -0.010540     -0.078479
      4.30657      3.17688     16.64979         0.048087     -0.068448     -0.119107
      1.98756      7.37027     16.56383         0.002640      0.081225      0.050223
      5.13976      0.09646     17.36062         0.067136      0.007052     -0.098866
      7.37525      3.38872     17.57673        -0.120148      0.090952      0.012596
      4.62698      4.97941     17.82570         0.102928      0.162074      0.004196
      6.00949      7.16002     19.09832         0.040627     -0.061707      0.082840
      3.18316      3.48951     18.47022        -0.113700     -0.027358      0.082031
      0.64805      1.76507     18.38867         0.006153     -0.052457      0.126930
      3.94269      7.80537     19.12440        -0.089261      0.008210      0.111005
      4.18748      5.40164      8.62301        -0.018344      0.026228     -0.008355
      2.10651      3.58894     11.53263         0.041606      0.018064     -0.202401
      4.83762      7.47195     11.54524        -0.010904      0.183886     -0.176666
      2.51679      3.44551     15.05938        -0.087468      0.002977     -0.145975
      5.24790      7.61538     15.07199         0.090093      0.158070      0.108906
      2.94025      1.25797     17.46122        -0.037701     -0.012407     -0.000182
      7.62264      2.02062      8.70389         0.074777      0.075726     -0.184009
      1.09169      0.06043     11.27128        -0.131789     -0.178146     -0.196406
      6.26272      4.08687     15.33333         0.044570     -0.022896      0.394860
      7.80904      6.14114     17.82915        -0.059082     -0.030349     -0.083475
 -----------------------------------------------------------------------------------
    total drift:                               -0.019732     -0.003530      0.011007
```

For NH₃ alone:

```
  FREE ENERGIE OF THE ION-ELECTRON SYSTEM (eV)
  ---------------------------------------------------
  free  energy   TOTEN  =       -20.19720939 eV

  energy  without entropy=      -20.19720939  energy(sigma->0) =      -20.19720939
```

So E = −612.2043 − (−590.2979) − (−20.1972) = −1.709 eV, against PET-MAD's −1.649. The largest force on the molecule's atoms is 0.10 eV/Å.

With H₂O:

```
       N       E                     dE             d eps       ncg     rms          rms(c)
DAV:   1    -0.606564501444E+03   -0.60656E+03   -0.10071E+01  2816   0.209E+01    0.353E+00
DAV:   2    -0.606421781438E+03    0.14272E+00   -0.90569E-01  3272   0.493E+00    0.171E+00
DAV:   3    -0.606430828962E+03   -0.90475E-02   -0.21155E-01  3368   0.165E+00    0.925E-01
DAV:   4    -0.606428895737E+03    0.19332E-02   -0.41342E-02  3384   0.992E-01    0.509E-01
DAV:   5    -0.606427051054E+03    0.18447E-02   -0.48577E-03  3000   0.312E-01    0.143E-01
DAV:   6    -0.606426892948E+03    0.15811E-03   -0.23730E-03  3200   0.192E-01    0.408E-02
DAV:   7    -0.606426926554E+03   -0.33606E-04   -0.19484E-04  2080   0.544E-02
   1 F= -.60642693E+03 E0= -.60642693E+03  d E =-.969912E-56

  FREE ENERGIE OF THE ION-ELECTRON SYSTEM (eV)
  ---------------------------------------------------
  free  energy   TOTEN  =      -606.42692655 eV

  energy  without entropy=     -606.42692655  energy(sigma->0) =     -606.42692655

 dipolmoment           0.000000      0.000000     -0.042810 electrons x Angstroem

 POSITION                                       TOTAL-FORCE (eV/Angst)
 -----------------------------------------------------------------------------------
      7.65451      2.21640     11.31631        -0.045196     -0.030814      0.405314
      7.62168      6.24284     15.28830         0.071383     -0.016453     -0.174320
      0.62595      3.95183     19.46647         0.003367     -0.041119      0.079823
      1.90725      4.73263     19.19149         0.049087     -0.022490      0.044203
      1.78782      3.80786      7.82656         0.011992     -0.001403      0.042777
      2.97883      7.98793      8.82034         0.004493     -0.017387     -0.032548
      6.86691      6.83483      9.07487        -0.049649      0.012922      0.010985
      4.98283      2.39624     10.05657         0.029534      0.018471     -0.063458
      4.51524      5.05001     12.99932         0.231235      0.071361      0.141171
      0.87845      5.78531     13.07994         0.033812      0.079352     -0.111484
      6.47596      1.75887     13.52467        -0.022228      0.120055      0.091119
      2.83917      1.02357     13.60529        -0.237798      0.043237     -0.135075
      2.41451      6.30179     16.36607        -0.040675     -0.017034      0.003420
      0.46105      2.55713     17.50184         0.075559     -0.067739      0.004357
      4.20208      4.00425     17.73565        -0.098768     -0.095647      0.011956
      5.46997      7.97677     18.60852        -0.111247      0.053409     -0.085202
      2.67886      4.22787      7.11027         0.053596      0.008936     -0.147530
      6.32264      6.33683      8.09242         0.048637     -0.027423     -0.054373
      3.53324      7.53377      7.82212        -0.010175      0.029605      0.012215
      0.82451      3.13109      7.25129        -0.058889     -0.095001      0.011247
      2.40902      1.03249      8.84453         0.022446      0.004725      0.029244
      7.88258      7.60377      8.92278        -0.003829      0.028268     -0.012326
      1.74978      4.00935      9.04780        -0.051143      0.001226      0.213607
      5.25753      3.45459      9.47102        -0.045558      0.072509      0.023756
      3.00245      7.27020      9.91011         0.025917     -0.020826      0.028068
      6.46376      6.60020     10.23561         0.001932     -0.051033      0.081726
      5.67812      1.34374      9.77761         0.036473     -0.000041      0.064101
      0.52376      2.02520     10.78504        -0.025645     -0.013999      0.036286
      4.09514      2.29327     10.90436        -0.031639     -0.047843      0.056519
      1.01484      5.97105     11.81370         0.087843     -0.047993      0.062523
      3.76627      5.29784     12.04422        -0.088498     -0.035445     -0.182807
      6.74573      2.71314     12.79090        -0.106716      0.004934      0.024795
      3.03129      8.05240     12.89618         0.127221      0.032065      0.078318
      6.32655      0.59829     13.11052        -0.049725     -0.052908     -0.101431
      5.47312      5.82063     13.26877        -0.168926     -0.053875     -0.039220
      1.88128      1.79419     13.33585         0.207138     -0.041555      0.071346
      1.02786      4.62473     13.49410         0.014286     -0.058356      0.037284
      4.32311      4.02596     13.70843        -0.078625     -0.026227     -0.071112
      0.60868      6.73958     13.81371         0.029298      0.004685      0.020597
      3.58814      1.27140     14.56039         0.122720      0.001708      0.216763
      6.33957      1.94461     14.79092        -0.031574     -0.063554     -0.074814
      3.33505      6.38107     15.54899         0.153602      0.027121     -0.123242
      6.86569      6.04851     15.87489        -0.015206     -0.082725      0.011063
      1.79987      5.20310     16.50050        -0.075937     -0.109649      0.034522
      1.06589      2.29191     16.44097         0.045497     -0.035613     -0.085242
      4.33763      3.24908     16.70001         0.038038     -0.068631     -0.125612
      2.04881      7.27858     17.06219        -0.017112      0.102607      0.038879
      5.47763      0.08947     17.37425         0.043923     -0.000530     -0.165772
      7.36054      3.30073     17.48772        -0.117079      0.113564      0.001477
      4.84948      5.04225     17.82903         0.136015      0.181797     -0.030119
      6.43687      7.36315     19.18661         0.123020     -0.086402      0.092692
      3.39091      3.63192     18.60370        -0.078439     -0.001396      0.029659
      0.86546      2.10555     18.58804        -0.008143     -0.009832      0.015073
      4.55636      0.35461     19.30820        -0.019597     -0.001450      0.129289
      0.98369      4.85790     19.48730        -0.027509      0.098261     -0.053124
      4.18748      5.40164      8.62301        -0.017820      0.026009     -0.009064
      2.10651      3.58894     11.53263         0.036665      0.021273     -0.207924
      4.83762      7.47195     11.54524         0.000216      0.186676     -0.184075
      2.51679      3.44551     15.05938        -0.110011      0.057798      0.049221
      5.24790      7.61538     15.07199         0.058213      0.080398      0.196188
      3.05975      1.31116     17.74882        -0.034527      0.025801     -0.013109
      7.62264      2.02062      8.70389         0.076101      0.075782     -0.183142
      1.09169      0.06043     11.27128        -0.153880     -0.187209     -0.202618
      6.26272      4.08687     15.33333         0.115927     -0.058247      0.155750
      7.72377      6.03107     17.91362        -0.083425      0.003291      0.011407
 -----------------------------------------------------------------------------------
    total drift:                               -0.034218     -0.000227      0.013638
```

For H₂O alone:

```
  FREE ENERGIE OF THE ION-ELECTRON SYSTEM (eV)
  ---------------------------------------------------
  free  energy   TOTEN  =       -15.06444121 eV

  energy  without entropy=      -15.06444121  energy(sigma->0) =      -15.06444121
```

So E = −606.4269 − (−590.2979) − (−15.0644) = −1.065 eV, against PET-MAD's −1.058. The largest force on the molecule's atoms is 0.12 eV/Å.

With CO₂:

```
       N       E                     dE             d eps       ncg     rms          rms(c)
DAV:   1    -0.616017093848E+03   -0.61602E+03   -0.10265E+01  2608   0.214E+01    0.330E+00
DAV:   2    -0.615926915908E+03    0.90178E-01   -0.87288E-01  3248   0.507E+00    0.170E+00
DAV:   3    -0.615932100352E+03   -0.51844E-02   -0.15505E-01  3448   0.148E+00    0.875E-01
DAV:   4    -0.615931219618E+03    0.88073E-03   -0.29152E-02  3368   0.871E-01    0.462E-01
DAV:   5    -0.615929602103E+03    0.16175E-02   -0.36403E-03  3112   0.292E-01    0.118E-01
DAV:   6    -0.615929531902E+03    0.70200E-04   -0.16343E-03  3256   0.157E-01    0.401E-02
DAV:   7    -0.615929603413E+03   -0.71511E-04   -0.10935E-04  1800   0.479E-02    0.265E-02
DAV:   8    -0.615929797857E+03   -0.19444E-03   -0.68265E-05  1680   0.421E-02    0.913E-03
DAV:   9    -0.615929890096E+03   -0.92239E-04   -0.37365E-05  1776   0.327E-02    0.783E-03
DAV:  10    -0.615929964766E+03   -0.74670E-04   -0.20863E-05  1640   0.197E-02    0.601E-03
DAV:  11    -0.615930093239E+03   -0.12847E-03   -0.28594E-05  1664   0.225E-02    0.394E-03
DAV:  12    -0.615930129061E+03   -0.35821E-04   -0.16659E-05  1792   0.200E-02
   1 F= -.61593013E+03 E0= -.61593013E+03  d E =-.104572E-20

  FREE ENERGIE OF THE ION-ELECTRON SYSTEM (eV)
  ---------------------------------------------------
  free  energy   TOTEN  =      -615.93012906 eV

  energy  without entropy=     -615.93012906  energy(sigma->0) =     -615.93012906

 dipolmoment           0.000000      0.000000     -0.101287 electrons x Angstroem

 POSITION                                       TOTAL-FORCE (eV/Angst)
 -----------------------------------------------------------------------------------
      7.65451      2.21640     11.31631        -0.048353     -0.030593      0.407746
      7.62168      6.24284     15.28830         0.001413     -0.034006     -0.359615
      6.98704      3.79984     20.24292         0.013232      0.017583      0.034847
      1.78782      3.80786      7.82656         0.011373     -0.000952      0.051362
      2.97883      7.98793      8.82034         0.001487     -0.016623     -0.027721
      6.86691      6.83483      9.07487        -0.052646      0.011630      0.020962
      4.98283      2.39624     10.05657         0.025787      0.021007     -0.060270
      4.51524      5.05001     12.99932         0.257295      0.053761      0.139466
      0.87845      5.78531     13.07994         0.022021      0.164787     -0.108114
      6.47596      1.75887     13.52467        -0.005734      0.144021      0.078044
      2.83917      1.02357     13.60529        -0.238091      0.089344     -0.111503
      2.39756      6.41428     16.48726         0.012744      0.023530      0.015573
      0.46463      2.63360     17.53977         0.130064     -0.039300     -0.000227
      4.25639      3.99934     17.75505        -0.003922     -0.092594     -0.028718
      5.56840      7.93214     18.64119        -0.060174      0.046434     -0.092006
      2.67886      4.22787      7.11027         0.056119      0.010195     -0.148397
      6.32264      6.33683      8.09242         0.046417     -0.029304     -0.057932
      3.53324      7.53377      7.82212        -0.008069      0.026221      0.009823
      0.82451      3.13109      7.25129        -0.062242     -0.098471      0.012332
      2.40902      1.03249      8.84453         0.020397      0.005137      0.028715
      7.88258      7.60377      8.92278        -0.000475      0.031656     -0.013073
      1.74978      4.00935      9.04780        -0.051620      0.000282      0.210390
      5.25753      3.45459      9.47102        -0.044249      0.073695      0.021124
      3.00245      7.27020      9.91011         0.024526     -0.021389      0.028820
      6.46376      6.60020     10.23561         0.003882     -0.050586      0.077741
      5.67812      1.34374      9.77761         0.040879     -0.003397      0.061037
      0.52376      2.02520     10.78504        -0.023652     -0.019958      0.037030
      4.09514      2.29327     10.90436        -0.031902     -0.049460      0.055884
      1.01484      5.97105     11.81370         0.074575     -0.063373      0.057859
      3.76627      5.29784     12.04422        -0.124845     -0.025583     -0.224133
      6.74573      2.71314     12.79090        -0.107639     -0.009614      0.026179
      3.03129      8.05240     12.89618         0.123618     -0.021448      0.081552
      6.32655      0.59829     13.11052        -0.060912     -0.059245     -0.101055
      5.47312      5.82063     13.26877        -0.216105     -0.044924     -0.076842
      1.88128      1.79419     13.33585         0.219217     -0.045947      0.072115
      1.02786      4.62473     13.49410         0.056140     -0.083284      0.105587
      4.32311      4.02596     13.70843        -0.114653     -0.014381     -0.110431
      0.60868      6.73958     13.81371         0.113519     -0.005566     -0.026426
      3.58814      1.27140     14.56039         0.115491     -0.045069      0.207925
      6.33957      1.94461     14.79092        -0.017020     -0.071581     -0.030464
      3.28302      6.23995     15.65057         0.105049     -0.065819     -0.113360
      6.83908      6.05555     15.83448        -0.004946     -0.114298      0.054450
      1.65899      5.39964     16.79952        -0.120901     -0.066056      0.015666
      1.11003      2.43337     16.48508         0.076519     -0.088015     -0.081886
      4.31871      3.27277     16.67893         0.036566     -0.064845     -0.120800
      2.16589      7.50096     17.02734        -0.031313      0.107764      0.052494
      5.71940      0.13332     17.43978         0.075471     -0.026578     -0.175126
      7.42184      3.45492     17.53380        -0.166787      0.122674      0.030606
      4.93015      5.02940     17.82156         0.160720      0.195143      0.003624
      6.47485      7.23291     19.27291         0.116593     -0.112661      0.051448
      3.51585      3.61721     18.66016        -0.103875     -0.034474      0.122291
      0.76345      2.03878     18.58089        -0.028949     -0.044889      0.061854
      4.61070      0.26239     19.29120        -0.073865      0.000812      0.151958
      6.19191      2.97383     20.37362        -0.099723     -0.117952     -0.029028
      7.78382      4.64829     20.15342         0.064583      0.123702     -0.033253
      4.18748      5.40164      8.62301        -0.017523      0.025808     -0.005523
      2.10651      3.58894     11.53263         0.040477      0.023556     -0.209387
      4.83762      7.47195     11.54524         0.005659      0.181270     -0.185870
      2.51679      3.44551     15.05938        -0.058943      0.199574      0.130064
      5.24790      7.61538     15.07199        -0.014643      0.037998      0.201030
      3.03408      1.43235     17.90422        -0.000139      0.060611     -0.013565
      7.62264      2.02062      8.70389         0.071602      0.074589     -0.179536
      1.09169      0.06043     11.27128        -0.160784     -0.189857     -0.208338
      6.26272      4.08687     15.33333         0.133759     -0.001395      0.276517
      7.74963      6.16533     17.91535        -0.102503      0.030700     -0.061517
 -----------------------------------------------------------------------------------
    total drift:                               -0.030680      0.021928      0.012240
```

For CO₂ alone:

```
  FREE ENERGIE OF THE ION-ELECTRON SYSTEM (eV)
  ---------------------------------------------------
  free  energy   TOTEN  =       -25.19075556 eV

  energy  without entropy=      -25.19075556  energy(sigma->0) =      -25.19075556
```

So E = −615.9301 − (−590.2979) − (−25.1908) = −0.441 eV, against PET-MAD's −0.509. The largest force on the molecule's atoms is 0.16 eV/Å.

With H₂O, split:

```
       N       E                     dE             d eps       ncg     rms          rms(c)
DAV:   1    -0.605706510736E+03   -0.60571E+03   -0.10037E+01  2680   0.212E+01    0.331E+00
DAV:   2    -0.605621588351E+03    0.84922E-01   -0.84497E-01  3368   0.492E+00    0.165E+00
DAV:   3    -0.605625752606E+03   -0.41643E-02   -0.14605E-01  3496   0.146E+00    0.833E-01
DAV:   4    -0.605624701784E+03    0.10508E-02   -0.29066E-02  3320   0.843E-01    0.444E-01
DAV:   5    -0.605623185347E+03    0.15164E-02   -0.34352E-03  3048   0.277E-01    0.120E-01
DAV:   6    -0.605623084438E+03    0.10091E-03   -0.16336E-03  3216   0.154E-01    0.394E-02
DAV:   7    -0.605623147193E+03   -0.62755E-04   -0.11668E-04  1816   0.486E-02
   1 F= -.60562315E+03 E0= -.60562315E+03  d E =-.415233E-29

  FREE ENERGIE OF THE ION-ELECTRON SYSTEM (eV)
  ---------------------------------------------------
  free  energy   TOTEN  =      -605.62314719 eV

  energy  without entropy=     -605.62314719  energy(sigma->0) =     -605.62314719

 dipolmoment           0.000000      0.000000      0.036393 electrons x Angstroem

 POSITION                                       TOTAL-FORCE (eV/Angst)
 -----------------------------------------------------------------------------------
      7.65451      2.21640     11.31631        -0.038184     -0.032404      0.395580
      7.62168      6.24284     15.28830         0.037331      0.137883     -0.005331
      0.14227      6.97402     20.08234        -0.085857      0.031397      0.099710
      4.46269      2.04091     19.40803        -0.034980      0.009925      0.040018
      1.78782      3.80786      7.82656         0.012902     -0.000762      0.043337
      2.97883      7.98793      8.82034         0.004491     -0.019566     -0.030602
      6.86691      6.83483      9.07487        -0.050392      0.012554      0.010303
      4.98283      2.39624     10.05657         0.023810      0.023715     -0.061279
      4.51524      5.05001     12.99932         0.224713     -0.091401      0.215240
      0.87845      5.78531     13.07994         0.027939      0.028052     -0.199014
      6.47596      1.75887     13.52467        -0.001060      0.079749      0.059419
      2.83917      1.02357     13.60529        -0.265510     -0.006534     -0.189725
      2.52297      6.26224     16.12174        -0.069213     -0.049036      0.045597
      0.14103      2.39674     17.35783         0.018849     -0.043848      0.050456
      4.21925      3.72324     17.73916         0.011181     -0.059159      0.087521
      5.16071      0.29125     19.13110         0.113850      0.020075      0.126236
      2.67886      4.22787      7.11027         0.053230      0.008994     -0.146534
      6.32264      6.33683      8.09242         0.049458     -0.026414     -0.052711
      3.53324      7.53377      7.82212        -0.009704      0.029612      0.012701
      0.82451      3.13109      7.25129        -0.060149     -0.095835      0.011715
      2.40902      1.03249      8.84453         0.021233      0.005900      0.029584
      7.88258      7.60377      8.92278        -0.003794      0.029454     -0.011324
      1.74978      4.00935      9.04780        -0.051732      0.000861      0.213585
      5.25753      3.45459      9.47102        -0.044268      0.071126      0.023168
      3.00245      7.27020      9.91011         0.024286     -0.018718      0.026096
      6.46376      6.60020     10.23561         0.003365     -0.050716      0.082161
      5.67812      1.34374      9.77761         0.040555     -0.002521      0.063852
      0.52376      2.02520     10.78504        -0.033400     -0.012668      0.042614
      4.09514      2.29327     10.90436        -0.029287     -0.049342      0.055037
      1.01484      5.97105     11.81370         0.096804     -0.042018      0.077888
      3.76627      5.29784     12.04422        -0.098556      0.006696     -0.179990
      6.74573      2.71314     12.79090        -0.120104     -0.004432      0.080440
      3.03129      8.05240     12.89618         0.116300      0.053478      0.083090
      6.32655      0.59829     13.11052        -0.053837     -0.061229     -0.099660
      5.47312      5.82063     13.26877        -0.052744     -0.071226     -0.016111
      1.88128      1.79419     13.33585         0.221048     -0.054576      0.092008
      1.02786      4.62473     13.49410        -0.018781     -0.038225      0.037776
      4.32311      4.02596     13.70843         0.080685     -0.011916     -0.203531
      0.60868      6.73958     13.81371        -0.037532     -0.026016      0.059218
      3.58814      1.27140     14.56039         0.116146     -0.004581      0.213034
      6.33957      1.94461     14.79092        -0.026555     -0.176307     -0.127793
      3.56137      6.17565     15.44121         0.112881      0.009279     -0.101872
      6.88245      6.09042     15.91632        -0.023935     -0.168603     -0.078151
      1.91082      5.21396     16.43837        -0.046874     -0.064401     -0.013325
      0.88616      2.51513     16.34862         0.101906      0.028563     -0.140406
      4.24709      3.14170     16.60122         0.017293     -0.097737     -0.205976
      2.06867      7.37034     16.46861        -0.008736      0.074933     -0.006876
      4.71044      0.35354     17.98984        -0.030054     -0.002328     -0.247173
      7.06999      3.15755     17.48829        -0.137236      0.057044     -0.018929
      4.77238      4.78981     17.91133         0.106753      0.201468      0.021652
      5.79280      7.44108     19.60102         0.067279     -0.118158      0.026141
      3.59065      3.12736     18.66468        -0.077000      0.010866     -0.031015
      0.38751      1.53496     18.21171        -0.021937     -0.063815      0.048922
      4.93342      1.33193     19.95498         0.032736      0.053404      0.088610
      0.74975      6.45890     19.54160         0.027838     -0.078876     -0.233901
      4.18748      5.40164      8.62301        -0.018111      0.026315     -0.007096
      2.10651      3.58894     11.53263         0.044609      0.023828     -0.202409
      4.83762      7.47195     11.54524        -0.008631      0.177915     -0.180611
      2.51679      3.44551     15.05938        -0.129073      0.133108     -0.055218
      5.24790      7.61538     15.07199         0.046103      0.145360      0.064219
      2.62963      1.26871     17.41602         0.015036      0.033389      0.037354
      7.62264      2.02062      8.70389         0.074229      0.075969     -0.186454
      1.09169      0.06043     11.27128        -0.139384     -0.186865     -0.202965
      6.26272      4.08687     15.33333        -0.108529      0.193124      0.371508
      7.76060      6.23128     17.80411        -0.009697      0.036193      0.200186
 -----------------------------------------------------------------------------------
    total drift:                               -0.033467     -0.007237      0.013897
```

So E = −605.6231 − (−590.2979) − (−15.0644) = −0.261 eV, against PET-MAD's −0.247. Both include the face's own change, which gains 0.055 eV in PET-MAD. Without that, DFT's value is −0.206 eV. The largest force on the molecule's atoms is 0.25 eV/Å.

### Result

| Molecule | PET-MAD (eV) | DFT at that geometry, where checked (eV) | Closest contacts (Å) |
| --- | --- | --- | --- |
| NH₃ | −1.65 | −1.71 | H–O 2.08, N–Hg 2.16 |
| H₂O | −1.06 | −1.06 | H–O 1.94, O–Hg 2.29 |
| CO₂ | −0.51 | −0.44 | O–Hg 2.70, C–O 2.77 |
| CO | −0.50 |  | C–Hg 2.27, O–O 3.18 |
| H₂O, split | −0.19 | −0.21 | H–O 1.01, O–Hg 1.97 |

DFT differs from PET-MAD by −0.06, −0.01, +0.07 and −0.01 eV. The largest in size, 0.07 eV, is taken as PET-MAD's error bar for the molecules that were checked.

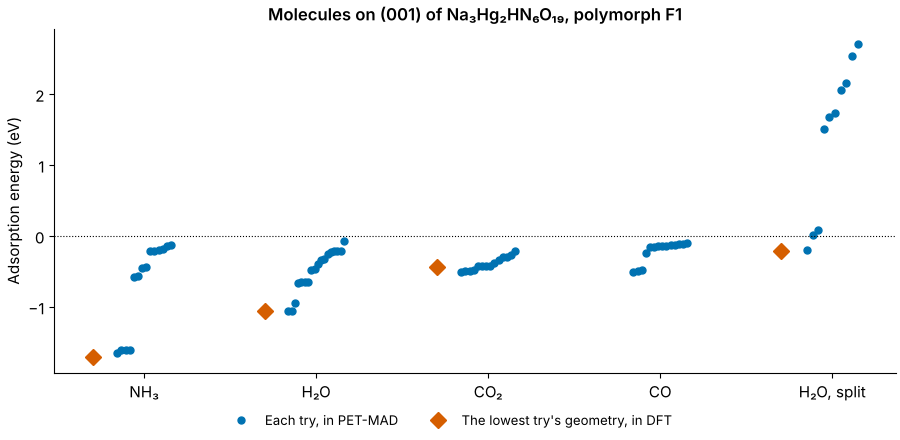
The adsorption energy at the end of each try that counts. Below zero the molecule is bound.

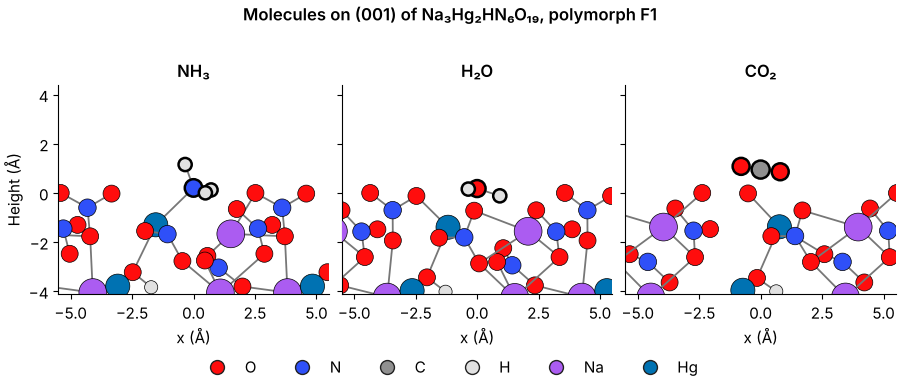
The geometries of the most strongly bound molecules in PET-MAD, seen along y, with a slice of the slab 7.2 Å deep. The molecule's atoms have heavy outlines and are drawn in front, and heights are from the face's outermost atom, which can lie outside the slice.

### Limits

These are static energies at 0 K for one molecule in each cell, with no zero-point energy or entropy. No barrier to splitting was calculated, and a search from random starts can miss the lowest site. Molecules with a spin, such as O₂, were left out, as PET-MAD has none. CO₂ was only started straight, and its lowest try stayed nearly so. Bent and bonded to the face, it might bind far more strongly. Under H₂O, split, an atom of the face moves 1.2 Å. Spin–orbit coupling is left out, though it is strong in Hg.
